# Simulated properties of Na4SrTe2F2, polymorph F2

The nominal charges in Na4SrTe2F2 are Na +1, Sr +2, Te -2 and F -1. A structure search gave the polymorphs and their orderings their names. “The learned potential” is the interatomic potential of that search. PET-MAD and PET-OMat are open learned potentials, and are named wherever they're used. Our DFT code, like VASP, is a plane-wave DFT code. These logs supplement a report on the compound, whose other calculations supply the inputs that aren't derived here.

F2-1, one ordering of polymorph F2, as relaxed in r²SCAN+rVV10 with no U, in fractional coordinates:
Pm; a 13.941, b 4.650, c 19.006, α 90.0, β 103.0, γ 90.0
Na 1a 0.284 0.000 0.993
Na 1a 0.819 0.000 0.506
Na 1b 0.190 0.500 0.056
Na 1a 0.563 0.000 0.753
Na 1b 0.396 0.500 0.755
Na 1b 0.856 0.500 0.625
Na 1b 0.609 0.500 0.877
Na 1b 0.645 0.500 0.504
Na 1b 0.114 0.500 0.361
Na 1a 0.670 0.000 0.021
Na 1a 0.154 0.000 0.499
Na 1a 0.893 0.000 0.749
Na 1b 0.728 0.500 0.751
Na 1b 0.194 0.500 0.625
Na 1b 0.933 0.500 0.871
Na 1b 0.991 0.500 0.502
Na 1b 0.436 0.500 0.363
Na 1a 0.480 0.000 0.500
Na 1b 0.811 0.500 0.016
Na 1a 0.228 0.000 0.751
Na 1b 0.060 0.500 0.748
Na 1b 0.519 0.500 0.627
Na 1b 0.256 0.500 0.873
Na 1b 0.317 0.500 0.499
Sr 1a 0.228 0.000 0.206
Sr 1b 0.775 0.500 0.360
Sr 1a 0.556 0.000 0.203
Sr 1b 0.485 0.500 0.025
Sr 1a 0.890 0.000 0.198
Sr 1a 0.995 0.000 0.020
Te 1b 0.387 0.500 0.182
Te 1a 0.614 0.000 0.382
Te 1a 0.689 0.000 0.625
Te 1a 0.434 0.000 0.882
Te 1b 0.717 0.500 0.182
Te 1a 0.947 0.000 0.378
Te 1a 0.022 0.000 0.624
Te 1a 0.770 0.000 0.876
Te 1b 0.052 0.500 0.176
Te 1a 0.281 0.000 0.380
Te 1a 0.358 0.000 0.629
Te 1a 0.095 0.000 0.871
F 1b 0.645 0.500 0.996
F 1a 0.178 0.000 0.070
F 1b 0.817 0.500 0.496
F 1b 0.562 0.500 0.752
F 1b 0.964 0.500 0.991
F 1a 0.528 0.000 0.071
F 1b 0.153 0.500 0.501
F 1b 0.893 0.500 0.747
F 1b 0.305 0.500 0.993
F 1a 0.844 0.000 0.067
F 1b 0.483 0.500 0.502
F 1b 0.228 0.500 0.750
Na has 5 to 8 Te/F at 2.21–3.77 Å (uncounted ones from 3.12); Sr has 6 to 8 Te/F at 2.40–3.71 Å.
By those neighbours, the Na polyhedra share corners, edges and faces with one another and form a three-dimensional network; the Sr polyhedra share corners, edges and faces with one another and form sheets. All the bonds between cations and anions together form a three-dimensional network.

A calculation below may use another cell or other axes, or relax the structure again.

## Charges and bonding of Na4SrTe2F2 in polymorph F2

Values are for ordering F2-1 (Pm) alone. It stands for 100% of this polymorph's weight at 300 K, which includes any orderings that have no DFT of their own.

Bader's analysis divides space at the surfaces across which the electron density has no gradient, so that each nucleus has a basin. The basins were found in the density of all electrons, rebuilt from the projector-augmented waves, with the weights of Yu and Trinkle in critic2. The smooth valence density was then added up in them, since a grid can't resolve the cusps at the nuclei.

The cell has 54 atoms, and these vectors in Å, which fix the axes x, y and z and all fractional coordinates: a₁ = (0.0000, -4.6501, 0.0000); a₂ = (-13.9412, 0.0000, 0.0159); a₃ = (4.2505, 0.0000, -18.5247). The density is that of r²SCAN+rVV10 in VASP at 600 eV, on a 4×2×1 mesh of k-points, and is tabulated on a grid of 80×240×320 points.

```
       N       E                     dE             d eps       ncg     rms          rms(c)
DAV:   1    -0.648350985578E+03   -0.64835E+03   -0.96377E+00  3224   0.104E+01    0.254E+01
DAV:   2    -0.648327773606E+03    0.23212E-01   -0.91975E-01  3928   0.451E+00    0.159E+01
DAV:   3    -0.648309984192E+03    0.17789E-01   -0.36185E-01  4100   0.311E+00    0.324E+00
DAV:   4    -0.648299004087E+03    0.10980E-01   -0.13439E-01  4024   0.166E+00    0.222E+00
DAV:   5    -0.648296169365E+03    0.28347E-02   -0.10843E-02  4236   0.418E-01    0.346E-01
DAV:   6    -0.648295416675E+03    0.75269E-03   -0.24219E-03  4376   0.244E-01    0.430E-01
DAV:   7    -0.648294995059E+03    0.42162E-03   -0.50139E-04  3808   0.720E-02    0.141E-01
DAV:   8    -0.648294777957E+03    0.21710E-03   -0.20158E-04  3520   0.809E-02    0.507E-02
DAV:   9    -0.648294741359E+03    0.36598E-04   -0.55297E-05  2968   0.314E-02    0.293E-02
DAV:  10    -0.648294656758E+03    0.84601E-04   -0.21150E-05  2408   0.253E-02    0.185E-02
DAV:  11    -0.648294685296E+03   -0.28538E-04   -0.11415E-05  1928   0.155E-02    0.441E-03
DAV:  12    -0.648294683820E+03    0.14757E-05   -0.43633E-06  1888   0.137E-02
   1 F= -.64829468E+03 E0= -.64829468E+03  d E =-.321585E-37
```

This is critic2's table, with the atoms in order of atomic number. Volumes are in bohr³, each of 0.14818 Å³. The last column has the valence electrons in each basin, and the columns cp, ncp and mult, which label the sites, aren't used. Nor are Pop and Lap, the sums of the whole density and its Laplacian, which the cusps spoil.

```
* Integrated atomic properties
# Integrable properties 1 to 4
# Id   cp   ncp   Name  Z   mult     Volume            Pop             Lap          electrons
  1    1    1      F    9   --   1.10339520E+02  9.96631560E+00 -1.18931926E+00  7.90524313E+00
  2    2    2      F    9   --   1.11150367E+02  9.90175928E+00 -2.53914779E+00  7.90597869E+00
  3    3    3      F    9   --   1.11363690E+02  1.00042202E+01 -3.86202685E-01  7.91781877E+00
  4    4    4      F    9   --   1.14931519E+02  1.00075862E+01  5.68830593E-01  7.92382521E+00
  5    5    5      F    9   --   1.09486234E+02  9.92277097E+00  1.83620031E-01  7.89901067E+00
  6    6    6      F    9   --   1.11393420E+02  9.95177462E+00  8.76963678E-01  7.89663052E+00
  7    7    7      F    9   --   1.16643964E+02  9.91836600E+00  8.45771170E-01  7.92561855E+00
  8    8    8      F    9   --   1.12167977E+02  9.94866835E+00  1.04031590E+00  7.92245602E+00
  9    9    9      F    9   --   1.12186906E+02  9.92689064E+00  3.80087373E+00  7.90842633E+00
  10   10   10     F    9   --   1.12561896E+02  9.87667444E+00 -2.50990727E-01  7.90139736E+00
  11   11   11     F    9   --   1.16222034E+02  9.92857871E+00  9.83912841E-01  7.92536858E+00
  12   12   12     F    9   --   1.14003213E+02  9.95936181E+00  6.67928333E-01  7.92350653E+00
  13   13   13     Na   11  --   6.42799810E+01  1.01639933E+01  6.11301859E-02  6.13987292E+00
  14   14   14     Na   11  --   6.14411328E+01  1.02083157E+01 -6.36358192E-01  6.16188000E+00
  15   15   15     Na   11  --   6.33706415E+01  1.01801672E+01 -3.26051778E-01  6.13385131E+00
  16   16   16     Na   11  --   6.32466040E+01  1.06798126E+01 -2.76631323E+00  6.15518119E+00
  17   17   17     Na   11  --   6.32698454E+01  1.01919340E+01 -3.27975661E-01  6.15441225E+00
  18   18   18     Na   11  --   6.27606071E+01  1.02119174E+01 -1.24651092E-01  6.15760538E+00
  19   19   19     Na   11  --   6.24179664E+01  1.01600536E+01  4.08202414E-01  6.15340088E+00
  20   20   20     Na   11  --   6.19527628E+01  1.03395856E+01 -3.04519472E-01  6.15835127E+00
  21   21   21     Na   11  --   7.12501961E+01  1.01019239E+01  3.57865799E-01  6.14884281E+00
  22   22   22     Na   11  --   6.27640631E+01  1.02451555E+01 -8.40893566E-01  6.12032113E+00
  23   23   23     Na   11  --   6.23679334E+01  1.02211726E+01 -3.30698968E-01  6.15589811E+00
  24   24   24     Na   11  --   6.19315043E+01  1.01826272E+01 -7.91807767E-01  6.15819389E+00
  25   25   25     Na   11  --   6.26252972E+01  1.01747783E+01 -4.69681825E-01  6.15739039E+00
  26   26   26     Na   11  --   6.25339998E+01  1.01613327E+01 -2.81244257E-01  6.15529812E+00
  27   27   27     Na   11  --   6.08584505E+01  1.02901338E+01  6.43133903E-02  6.15609834E+00
  28   28   28     Na   11  --   6.20491492E+01  1.02405535E+01  1.14230750E-02  6.15748871E+00
  29   29   29     Na   11  --   7.04345879E+01  1.01809029E+01  1.24845006E+00  6.14978465E+00
  30   30   30     Na   11  --   6.21847774E+01  1.04828095E+01 -5.26818630E+00  6.15598109E+00
  31   31   31     Na   11  --   6.27677058E+01  1.01230204E+01 -1.82778591E-01  6.12194702E+00
  32   32   32     Na   11  --   6.27616391E+01  1.02308421E+01  3.94418186E-01  6.15652497E+00
  33   33   33     Na   11  --   6.21439636E+01  1.01673181E+01 -1.25876009E-01  6.15820720E+00
  34   34   34     Na   11  --   6.27250643E+01  1.01180409E+01  3.81251704E-02  6.15536357E+00
  35   35   35     Na   11  --   6.17558203E+01  1.00934025E+01 -8.54345212E-02  6.15515335E+00
  36   36   36     Na   11  --   6.19500219E+01  1.01576215E+01 -6.50561038E-01  6.15726049E+00
  37   37   37     Sr   38  --   1.36635006E+02  4.34622681E+01  9.59796697E-01  8.50488182E+00
  38   38   38     Sr   38  --   1.34201711E+02  3.65420247E+01  6.86433438E-01  8.52980708E+00
  39   39   39     Sr   38  --   1.34175714E+02  3.58424768E+01 -6.40329571E-01  8.50604522E+00
  40   40   40     Sr   38  --   1.24611342E+02  3.57864204E+01  9.86654003E-01  8.38812925E+00
  41   41   41     Sr   38  --   1.36131077E+02  3.55087327E+01  3.20577666E-01  8.49572096E+00
  42   42   42     Sr   38  --   1.23402257E+02  3.55163238E+01 -3.85750405E-01  8.39020371E+00
  43   43   43     Te   52  --   3.68392870E+02  6.31484837E+01 -9.26635664E+00  7.48091884E+00
  44   44   44     Te   52  --   3.68569901E+02  5.23397701E+01  7.78227696E-01  7.53636584E+00
  45   45   45     Te   52  --   3.71734110E+02  5.47341494E+01  1.45008598E+00  7.60622450E+00
  46   46   46     Te   52  --   3.73545697E+02  7.09630239E+01 -2.25310663E+00  7.56406492E+00
  47   47   47     Te   52  --   3.54741084E+02  5.94721602E+01  5.35232324E-01  7.46384652E+00
  48   48   48     Te   52  --   3.73776077E+02  5.33899775E+01 -7.37602536E-01  7.53982035E+00
  49   49   49     Te   52  --   3.71193867E+02  5.19864972E+01  1.81107378E+00  7.60519287E+00
  50   50   50     Te   52  --   3.68645435E+02  5.23008388E+01  2.92409924E+00  7.57288674E+00
  51   51   51     Te   52  --   3.63542278E+02  5.19982820E+01  2.20594019E+00  7.48375925E+00
  52   52   52     Te   52  --   3.85717016E+02  5.21375559E+01 -3.31725712E-01  7.57021118E+00
  53   53   53     Te   52  --   3.73035925E+02  5.28275781E+01  3.49265948E+00  7.60515844E+00
  54   54   54     Te   52  --   3.71787178E+02  5.35832992E+01  3.79063917E+00  7.56716782E+00
------------------------------------------------------------------------------------------------
  Sum                            8.10213300E+03  1.25616024E+03  2.09832152E-12  3.83999995E+02
```

critic2 took 15.8 s, reading the grids included, with 16 threads (AMD EPYC).

The basins hold 384.000 of the cell's 384 valence electrons, and fill 1200.61 of its 1200.61 Å³. An atom's charge is the valence count that the calculation gives it, less the electrons N in its basin. Its radius is that of a sphere of the basin's volume.

| Site | Atoms | Fractional position | Valence | N | Charge (e) | Volume (Å³) | Radius (Å) |
| --- | --- | --- | --- | --- | --- | --- | --- |
| Na1 | 1 | 0.000 0.284 0.993 | 7 | 6.140 | +0.860 | 9.53 | 1.32 |
| Na2 | 1 | 0.000 0.819 0.506 | 7 | 6.162 | +0.838 | 9.10 | 1.30 |
| Na3 | 1 | 0.500 0.190 0.056 | 7 | 6.134 | +0.866 | 9.39 | 1.31 |
| Na4 | 1 | 0.000 0.563 0.753 | 7 | 6.155 | +0.845 | 9.37 | 1.31 |
| Na5 | 1 | 0.500 0.396 0.755 | 7 | 6.154 | +0.846 | 9.38 | 1.31 |
| Na6 | 1 | 0.500 0.856 0.625 | 7 | 6.158 | +0.842 | 9.30 | 1.30 |
| Na7 | 1 | 0.500 0.609 0.877 | 7 | 6.153 | +0.847 | 9.25 | 1.30 |
| Na8 | 1 | 0.500 0.645 0.504 | 7 | 6.158 | +0.842 | 9.18 | 1.30 |
| Na9 | 1 | 0.500 0.114 0.361 | 7 | 6.149 | +0.851 | 10.56 | 1.36 |
| Na10 | 1 | 0.000 0.670 0.021 | 7 | 6.120 | +0.880 | 9.30 | 1.30 |
| Na11 | 1 | 0.000 0.154 0.499 | 7 | 6.156 | +0.844 | 9.24 | 1.30 |
| Na12 | 1 | 0.000 0.893 0.749 | 7 | 6.158 | +0.842 | 9.18 | 1.30 |
| Na13 | 1 | 0.500 0.728 0.751 | 7 | 6.157 | +0.843 | 9.28 | 1.30 |
| Na14 | 1 | 0.500 0.194 0.625 | 7 | 6.155 | +0.845 | 9.27 | 1.30 |
| Na15 | 1 | 0.500 0.933 0.871 | 7 | 6.156 | +0.844 | 9.02 | 1.29 |
| Na16 | 1 | 0.500 0.991 0.502 | 7 | 6.157 | +0.843 | 9.19 | 1.30 |
| Na17 | 1 | 0.500 0.436 0.363 | 7 | 6.150 | +0.850 | 10.44 | 1.36 |
| Na18 | 1 | 0.000 0.480 0.500 | 7 | 6.156 | +0.844 | 9.21 | 1.30 |
| Na19 | 1 | 0.500 0.811 0.016 | 7 | 6.122 | +0.878 | 9.30 | 1.30 |
| Na20 | 1 | 0.000 0.228 0.751 | 7 | 6.157 | +0.843 | 9.30 | 1.30 |
| Na21 | 1 | 0.500 0.060 0.748 | 7 | 6.158 | +0.842 | 9.21 | 1.30 |
| Na22 | 1 | 0.500 0.519 0.627 | 7 | 6.155 | +0.845 | 9.29 | 1.30 |
| Na23 | 1 | 0.500 0.256 0.873 | 7 | 6.155 | +0.845 | 9.15 | 1.30 |
| Na24 | 1 | 0.500 0.317 0.499 | 7 | 6.157 | +0.843 | 9.18 | 1.30 |
| Sr1 | 1 | 0.000 0.228 0.206 | 10 | 8.505 | +1.495 | 20.25 | 1.69 |
| Sr2 | 1 | 0.500 0.775 0.360 | 10 | 8.530 | +1.470 | 19.89 | 1.68 |
| Sr3 | 1 | 0.000 0.556 0.203 | 10 | 8.506 | +1.494 | 19.88 | 1.68 |
| Sr4 | 1 | 0.500 0.485 0.025 | 10 | 8.388 | +1.612 | 18.47 | 1.64 |
| Sr5 | 1 | 0.000 0.890 0.198 | 10 | 8.496 | +1.504 | 20.17 | 1.69 |
| Sr6 | 1 | 0.000 0.995 0.020 | 10 | 8.390 | +1.610 | 18.29 | 1.63 |
| Te1 | 1 | 0.500 0.387 0.182 | 6 | 7.481 | -1.481 | 54.59 | 2.35 |
| Te2 | 1 | 0.000 0.614 0.382 | 6 | 7.536 | -1.536 | 54.62 | 2.35 |
| Te3 | 1 | 0.000 0.689 0.625 | 6 | 7.606 | -1.606 | 55.09 | 2.36 |
| Te4 | 1 | 0.000 0.434 0.882 | 6 | 7.564 | -1.564 | 55.35 | 2.36 |
| Te5 | 1 | 0.500 0.717 0.182 | 6 | 7.464 | -1.464 | 52.57 | 2.32 |
| Te6 | 1 | 0.000 0.947 0.378 | 6 | 7.540 | -1.540 | 55.39 | 2.36 |
| Te7 | 1 | 0.000 0.022 0.624 | 6 | 7.605 | -1.605 | 55.01 | 2.36 |
| Te8 | 1 | 0.000 0.770 0.876 | 6 | 7.573 | -1.573 | 54.63 | 2.35 |
| Te9 | 1 | 0.500 0.052 0.176 | 6 | 7.484 | -1.484 | 53.87 | 2.34 |
| Te10 | 1 | 0.000 0.281 0.380 | 6 | 7.570 | -1.570 | 57.16 | 2.39 |
| Te11 | 1 | 0.000 0.358 0.629 | 6 | 7.605 | -1.605 | 55.28 | 2.36 |
| Te12 | 1 | 0.000 0.095 0.871 | 6 | 7.567 | -1.567 | 55.09 | 2.36 |
| F1 | 1 | 0.500 0.645 0.996 | 7 | 7.905 | -0.905 | 16.35 | 1.57 |
| F2 | 1 | 0.000 0.178 0.070 | 7 | 7.906 | -0.906 | 16.47 | 1.58 |
| F3 | 1 | 0.500 0.817 0.496 | 7 | 7.918 | -0.918 | 16.50 | 1.58 |
| F4 | 1 | 0.500 0.562 0.752 | 7 | 7.924 | -0.924 | 17.03 | 1.60 |
| F5 | 1 | 0.500 0.964 0.991 | 7 | 7.899 | -0.899 | 16.22 | 1.57 |
| F6 | 1 | 0.000 0.528 0.071 | 7 | 7.897 | -0.897 | 16.51 | 1.58 |
| F7 | 1 | 0.500 0.153 0.501 | 7 | 7.926 | -0.926 | 17.28 | 1.60 |
| F8 | 1 | 0.500 0.893 0.747 | 7 | 7.923 | -0.923 | 16.62 | 1.58 |
| F9 | 1 | 0.500 0.305 0.993 | 7 | 7.908 | -0.908 | 16.62 | 1.58 |
| F10 | 1 | 0.000 0.844 0.067 | 7 | 7.901 | -0.901 | 16.68 | 1.59 |
| F11 | 1 | 0.500 0.483 0.502 | 7 | 7.925 | -0.925 | 17.22 | 1.60 |
| F12 | 1 | 0.500 0.228 0.750 | 7 | 7.923 | -0.923 | 16.89 | 1.59 |

For an error bar the charges were found again in r²SCAN with lighter settings: 500 eV, a 3×1×1 mesh, a grid of 64×192×270 points and no rVV10.

```
* Integrated atomic properties
# Integrable properties 1 to 4
# Id   cp   ncp   Name  Z   mult     Volume            Pop             Lap          electrons
  1    1    1      F    9   --   1.10588385E+02  1.01299852E+01  9.65828916E-01  7.90593648E+00
  2    2    2      F    9   --   1.11319014E+02  1.00502034E+01 -2.92828491E+00  7.90624738E+00
  3    3    3      F    9   --   1.11699536E+02  1.01195629E+01 -4.88960026E-01  7.91858691E+00
  4    4    4      F    9   --   1.15212385E+02  1.01148024E+01 -2.67139039E-01  7.92392862E+00
  5    5    5      F    9   --   1.09379579E+02  9.91565985E+00  7.14031206E-01  7.89859896E+00
  6    6    6      F    9   --   1.11424050E+02  9.90355313E+00  4.25688670E+00  7.89733737E+00
  7    7    7      F    9   --   1.17016899E+02  9.97948677E+00  5.19335500E-02  7.92652817E+00
  8    8    8      F    9   --   1.12442479E+02  9.91171853E+00  7.96107864E-01  7.92266894E+00
  9    9    9      F    9   --   1.12281816E+02  9.92152921E+00  2.41070855E+00  7.90810127E+00
  10   10   10     F    9   --   1.12963101E+02  1.03292544E+01  1.40663195E+00  7.90325524E+00
  11   11   11     F    9   --   1.16588784E+02  9.90135726E+00  1.63151081E+00  7.92626031E+00
  12   12   12     F    9   --   1.14224459E+02  9.91485838E+00  6.08150822E-01  7.92327316E+00
  13   13   13     Na   11  --   6.44012870E+01  1.01501943E+01 -4.56603997E-01  6.13894258E+00
  14   14   14     Na   11  --   6.15066504E+01  1.01187263E+01 -6.01458774E+00  6.16052374E+00
  15   15   15     Na   11  --   6.36771188E+01  1.01093904E+01 -6.55893823E-01  6.13336902E+00
  16   16   16     Na   11  --   6.33057100E+01  1.02580344E+01 -7.22469373E+00  6.15379172E+00
  17   17   17     Na   11  --   6.33136812E+01  1.08042709E+01  3.22214098E-01  6.15331878E+00
  18   18   18     Na   11  --   6.27966990E+01  1.01971069E+01 -3.66051123E-02  6.15555704E+00
  19   19   19     Na   11  --   6.24786985E+01  1.05202781E+01 -4.87120726E-01  6.15135706E+00
  20   20   20     Na   11  --   6.20259825E+01  1.09919413E+01  3.99043378E-02  6.15743079E+00
  21   21   21     Na   11  --   7.12563645E+01  1.02909626E+01 -4.55796878E-02  6.14630664E+00
  22   22   22     Na   11  --   6.27867853E+01  1.01256411E+01 -1.79207333E+00  6.11943905E+00
  23   23   23     Na   11  --   6.24214980E+01  1.01993519E+01 -9.55493743E-01  6.15459736E+00
  24   24   24     Na   11  --   6.19908024E+01  1.01598841E+01 -1.23200372E+00  6.15692435E+00
  25   25   25     Na   11  --   6.26810916E+01  1.03708889E+01 -1.07298519E-01  6.15630592E+00
  26   26   26     Na   11  --   6.25827509E+01  1.04922178E+01  4.55351067E-01  6.15336555E+00
  27   27   27     Na   11  --   6.09804705E+01  1.05848546E+01  1.84749547E-01  6.15487025E+00
  28   28   28     Na   11  --   6.21174596E+01  1.01069244E+01  1.69128451E-01  6.15645945E+00
  29   29   29     Na   11  --   7.04380084E+01  1.03118598E+01  1.10956437E-01  6.14727005E+00
  30   30   30     Na   11  --   6.22325994E+01  1.09361764E+01  3.06148762E+01  6.15467827E+00
  31   31   31     Na   11  --   6.27977295E+01  1.00577692E+01 -4.65471742E-01  6.12120975E+00
  32   32   32     Na   11  --   6.28227490E+01  1.02622828E+01  4.83588964E+00  6.15517637E+00
  33   33   33     Na   11  --   6.21970484E+01  1.01475661E+01 -2.14434820E-01  6.15719984E+00
  34   34   34     Na   11  --   6.27768851E+01  1.02066809E+01  1.99514845E-01  6.15352798E+00
  35   35   35     Na   11  --   6.18683415E+01  1.02627023E+01  1.14464281E-02  6.15387066E+00
  36   36   36     Na   11  --   6.20110543E+01  1.02688153E+01 -3.17678384E-01  6.15611019E+00
  37   37   37     Sr   38  --   1.36750042E+02  3.95343786E+01  4.36187573E-01  8.50234618E+00
  38   38   38     Sr   38  --   1.34267640E+02  3.53105662E+01  2.83278363E-01  8.52770604E+00
  39   39   39     Sr   38  --   1.34193942E+02  4.15435993E+01  3.91035894E+00  8.50253968E+00
  40   40   40     Sr   38  --   1.24623280E+02  3.64165412E+01 -1.11070042E+00  8.38563456E+00
  41   41   41     Sr   38  --   1.36178616E+02  3.56811105E+01 -8.21188574E-01  8.49212605E+00
  42   42   42     Sr   38  --   1.23431180E+02  3.80691666E+01 -1.55168436E+00  8.38817884E+00
  43   43   43     Te   52  --   3.68306159E+02  5.37825363E+01 -1.33070278E-01  7.48490958E+00
  44   44   44     Te   52  --   3.68193797E+02  2.06782773E+02 -8.86846524E+01  7.53830928E+00
  45   45   45     Te   52  --   3.71293233E+02  5.45094680E+01  1.19257454E+01  7.61006438E+00
  46   46   46     Te   52  --   3.73135745E+02  5.69357090E+01  7.82004016E-01  7.56821334E+00
  47   47   47     Te   52  --   3.54298169E+02  5.46875329E+01 -3.03907898E-01  7.46663306E+00
  48   48   48     Te   52  --   3.73407499E+02  6.77303573E+01  2.90044793E+01  7.54193388E+00
  49   49   49     Te   52  --   3.70718085E+02  5.20536277E+01 -3.90919836E-01  7.60871828E+00
  50   50   50     Te   52  --   3.68140104E+02  5.24087569E+01 -9.82350295E-01  7.57732576E+00
  51   51   51     Te   52  --   3.63278113E+02  5.26043157E+01  1.06521952E+00  7.48762514E+00
  52   52   52     Te   52  --   3.85464526E+02  5.47407408E+01  2.60720513E+01  7.57545537E+00
  53   53   53     Te   52  --   3.72572731E+02  5.29514179E+01 -5.76966144E+00  7.60907710E+00
  54   54   54     Te   52  --   3.71272185E+02  5.68929902E+01  1.72912687E-01  7.57086597E+00
------------------------------------------------------------------------------------------------
  Sum                            8.10213300E+03  1.41076208E+03  5.21222510E-11  3.83999988E+02
```

critic2 took 7.6 s, reading the grids included, with 16 threads (Intel(R) Xeon(R) Processor).

Then they were found with those settings in the hybrid HSE06.

```
       N       E                     dE             d eps       ncg     rms          rms(c)
DAV:   1    -0.268532568783E+03   -0.26853E+03   -0.29941E+00   968   0.720E+00    0.623E+00
DAV:   2    -0.268579511243E+03   -0.46942E-01   -0.38241E-01  1248   0.201E+00    0.138E+01
DAV:   3    -0.268580859230E+03   -0.13480E-02   -0.17095E-02  1264   0.504E-01    0.118E+01
DAV:   4    -0.268579946555E+03    0.91267E-03   -0.17842E-03   680   0.242E-01    0.902E+00
DAV:   5    -0.268579498223E+03    0.44833E-03   -0.11688E-03   608   0.157E-01    0.691E+00
DAV:   6    -0.268579329318E+03    0.16890E-03   -0.76838E-04   560   0.124E-01    0.525E+00
DAV:   7    -0.268579260559E+03    0.68759E-04   -0.55024E-04   528   0.934E-02    0.401E+00
DAV:   8    -0.268579240463E+03    0.20096E-04   -0.35120E-04   528   0.765E-02    0.305E+00
DAV:   9    -0.268579240347E+03    0.11609E-06   -0.26139E-04   504   0.570E-02    0.233E+00
DAV:  10    -0.268579247803E+03   -0.74565E-05   -0.17393E-04   504   0.473E-02    0.179E+00
DAV:  11    -0.268579256258E+03   -0.84546E-05   -0.12111E-04   480   0.371E-02    0.137E+00
DAV:  12    -0.268579263921E+03   -0.76630E-05   -0.80389E-05   480   0.315E-02    0.105E+00
DAV:  13    -0.268579270298E+03   -0.63779E-05   -0.55440E-05   480   0.253E-02    0.815E-01
DAV:  14    -0.268579275157E+03   -0.48584E-05   -0.37606E-05   480   0.218E-02
   1 F= -.26857928E+03 E0= -.26857928E+03  d E =-.435267E-13
```

```
* Integrated atomic properties
# Integrable properties 1 to 4
# Id   cp   ncp   Name  Z   mult     Volume            Pop             Lap          electrons
  1    1    1      F    9   --   1.10291852E+02  1.01331451E+01  6.53770634E-01  7.90914077E+00
  2    2    2      F    9   --   1.11043156E+02  1.00545596E+01 -2.68820826E+00  7.91068308E+00
  3    3    3      F    9   --   1.11250124E+02  1.01226448E+01 -4.87639619E-01  7.92136464E+00
  4    4    4      F    9   --   1.14639470E+02  1.01154847E+01 -3.69326519E-01  7.92467230E+00
  5    5    5      F    9   --   1.09177473E+02  9.92114281E+00  5.91428666E-01  7.90411100E+00
  6    6    6      F    9   --   1.11322055E+02  9.91043981E+00  4.31593671E+00  7.90416328E+00
  7    7    7      F    9   --   1.16465768E+02  9.98077332E+00 -7.29913907E-03  7.92766083E+00
  8    8    8      F    9   --   1.11900102E+02  9.91256636E+00  7.72046796E-01  7.92338127E+00
  9    9    9      F    9   --   1.11907274E+02  9.92436912E+00  2.23461025E+00  7.91109038E+00
  10   10   10     F    9   --   1.12768389E+02  1.03347050E+01  1.31710981E+00  7.90873186E+00
  11   11   11     F    9   --   1.16040512E+02  9.90263669E+00  1.43028293E+00  7.92734150E+00
  12   12   12     F    9   --   1.13667079E+02  9.91569524E+00  6.01259925E-01  7.92402108E+00
  13   13   13     Na   11  --   6.46947929E+01  1.01521328E+01 -7.03366689E-02  6.14096406E+00
  14   14   14     Na   11  --   6.17428153E+01  1.01233805E+01 -5.94741722E+00  6.16490582E+00
  15   15   15     Na   11  --   6.39100963E+01  1.01106590E+01 -6.01678607E-01  6.13465710E+00
  16   16   16     Na   11  --   6.35486080E+01  1.02620943E+01 -3.29211638E+00  6.15772279E+00
  17   17   17     Na   11  --   6.35637392E+01  1.08083370E+01  2.59374660E-01  6.15727223E+00
  18   18   18     Na   11  --   6.30461731E+01  1.02011998E+01  5.51102823E-02  6.15953284E+00
  19   19   19     Na   11  --   6.27039211E+01  1.05241279E+01 -3.91892122E-01  6.15511301E+00
  20   20   20     Na   11  --   6.22765585E+01  1.09964652E+01  4.72759930E-02  6.16165993E+00
  21   21   21     Na   11  --   7.16733459E+01  1.02971810E+01 -3.15842723E-02  6.15230970E+00
  22   22   22     Na   11  --   6.29928279E+01  1.01262693E+01 -2.48943829E+00  6.12008159E+00
  23   23   23     Na   11  --   6.26669120E+01  1.02035219E+01 -6.37839931E-01  6.15860113E+00
  24   24   24     Na   11  --   6.22287289E+01  1.01641622E+01 -1.11568796E+00  6.16103350E+00
  25   25   25     Na   11  --   6.29295915E+01  1.03752143E+01 -1.66974748E-01  6.16045449E+00
  26   26   26     Na   11  --   6.28254384E+01  1.04961582E+01  6.34040984E-01  6.15721620E+00
  27   27   27     Na   11  --   6.11948508E+01  1.05888768E+01  2.11527148E-01  6.15875986E+00
  28   28   28     Na   11  --   6.23755452E+01  1.01114785E+01  1.64433481E-01  6.16075191E+00
  29   29   29     Na   11  --   7.08381825E+01  1.03180708E+01  3.56310569E-01  6.15322686E+00
  30   30   30     Na   11  --   6.24756921E+01  1.09403389E+01  3.09444573E+01  6.15865551E+00
  31   31   31     Na   11  --   6.30135524E+01  1.00585257E+01 -4.03074258E-01  6.12199822E+00
  32   32   32     Na   11  --   6.30663720E+01  1.02664516E+01  5.70770082E+00  6.15918199E+00
  33   33   33     Na   11  --   6.24402631E+01  1.01519580E+01 -2.35111817E-01  6.16139427E+00
  34   34   34     Na   11  --   6.30277727E+01  1.02107183E+01  1.95769063E-01  6.15749243E+00
  35   35   35     Na   11  --   6.20810061E+01  1.02665344E+01  8.87697648E-02  6.15757989E+00
  36   36   36     Na   11  --   6.22529061E+01  1.02729822E+01 -4.03087536E-01  6.16019198E+00
  37   37   37     Sr   38  --   1.37055267E+02  3.95379655E+01  5.06925671E-01  8.50605895E+00
  38   38   38     Sr   38  --   1.34551087E+02  3.53147553E+01  3.75055886E-01  8.53172019E+00
  39   39   39     Sr   38  --   1.34469871E+02  4.15474123E+01  5.68701235E+00  8.50631763E+00
  40   40   40     Sr   38  --   1.24438472E+02  3.64088169E+01 -1.07386092E+00  8.37819030E+00
  41   41   41     Sr   38  --   1.36459038E+02  3.56847212E+01 -5.61601896E-01  8.49572341E+00
  42   42   42     Sr   38  --   1.23232574E+02  3.80608565E+01 -1.27394252E+00  8.38016156E+00
  43   43   43     Te   52  --   3.68175235E+02  5.37752847E+01 -1.94323861E-01  7.47786098E+00
  44   44   44     Te   52  --   3.67790129E+02  2.06772776E+02 -9.10117341E+01  7.52745613E+00
  45   45   45     Te   52  --   3.71110367E+02  5.44961241E+01  6.81754597E+00  7.59718217E+00
  46   46   46     Te   52  --   3.73174425E+02  5.69263565E+01  1.47359765E+00  7.55956659E+00
  47   47   47     Te   52  --   3.54152597E+02  5.46805820E+01 -6.30589665E-01  7.45918643E+00
  48   48   48     Te   52  --   3.73042737E+02  6.77203989E+01  2.97219411E+01  7.53148501E+00
  49   49   49     Te   52  --   3.70554913E+02  5.20404872E+01  1.15835080E-01  7.59596708E+00
  50   50   50     Te   52  --   3.68073972E+02  5.23969290E+01 -8.28189050E-01  7.56609771E+00
  51   51   51     Te   52  --   3.63126129E+02  5.25970638E+01  1.06802403E+00  7.48056551E+00
  52   52   52     Te   52  --   3.84978170E+02  5.47270083E+01  2.58804559E+01  7.56240551E+00
  53   53   53     Te   52  --   3.72429688E+02  5.29379338E+01 -6.67043950E+00  7.59653467E+00
  54   54   54     Te   52  --   3.71275381E+02  5.68818732E+01 -6.44214556E-01  7.56038864E+00
------------------------------------------------------------------------------------------------
  Sum                            8.10213300E+03  1.41076235E+03 -7.11704029E-11  3.83999988E+02
```

The error bar is the root of the sum of the squares of the two changes in each element's mean. It covers the settings and the choice between these two functionals, and not the choice of how to divide space.

| Element | First run (e) | Lighter settings (e) | HSE06 (e) | ± |
| --- | --- | --- | --- | --- |
| Na | +0.849 | +0.850 | +0.846 | 0.004 |
| Sr | +1.531 | +1.534 | +1.534 | 0.003 |
| Te | -1.550 | -1.553 | -1.543 | 0.011 |
| F | -0.913 | -0.913 | -0.916 | 0.003 |

Hirshfeld's rule divides space otherwise. It shares the density at each point among the atoms in proportion to their free, neutral densities, and usually gives smaller charges. Here it was applied to the smooth valence density of the first run.

```
* Integrated atomic properties
# Integrable properties 1 to 4
# Id   cp   ncp   Name  Z   mult     Volume            Pop             Lap          electrons
  1    1    1      F    9   --   6.61086952E+01  9.38079259E+00 -2.20574833E+00  7.31952651E+00
  2    2    2      F    9   --   6.51660708E+01  9.29284806E+00 -2.33760227E+00  7.29692641E+00
  3    3    3      F    9   --   6.59702597E+01  9.38777328E+00 -2.30100638E+00  7.30144275E+00
  4    4    4      F    9   --   6.79491322E+01  9.41402385E+00 -2.13685466E+00  7.33049415E+00
  5    5    5      F    9   --   6.39391009E+01  9.32046864E+00 -2.34653388E+00  7.29612788E+00
  6    6    6      F    9   --   6.39390879E+01  9.33518170E+00 -2.44872441E+00  7.27953085E+00
  7    7    7      F    9   --   6.87733168E+01  9.32891031E+00 -2.11173164E+00  7.33638952E+00
  8    8    8      F    9   --   6.70840253E+01  9.35548712E+00 -2.13774182E+00  7.32951590E+00
  9    9    9      F    9   --   6.60760548E+01  9.33977766E+00 -2.19351693E+00  7.32119892E+00
  10   10   10     F    9   --   6.56936489E+01  9.26832370E+00 -2.36392215E+00  7.29269754E+00
  11   11   11     F    9   --   6.86560660E+01  9.33883217E+00 -2.11505648E+00  7.33584515E+00
  12   12   12     F    9   --   6.76362583E+01  9.36559039E+00 -2.13719988E+00  7.32997157E+00
  13   13   13     Na   11  --   1.22511666E+02  1.07789670E+01  1.30607131E+00  6.74169429E+00
  14   14   14     Na   11  --   1.17379810E+02  1.08599581E+01  1.04007774E+00  6.79300091E+00
  15   15   15     Na   11  --   1.19290202E+02  1.07925555E+01  1.27836057E+00  6.73394545E+00
  16   16   16     Na   11  --   1.24275239E+02  1.13295291E+01  1.16428305E+00  6.78601880E+00
  17   17   17     Na   11  --   1.24347111E+02  1.08421381E+01  1.16734366E+00  6.78573380E+00
  18   18   18     Na   11  --   1.21722267E+02  1.08614805E+01  1.15044436E+00  6.78790863E+00
  19   19   19     Na   11  --   1.24283743E+02  1.08147182E+01  1.16976039E+00  6.78960354E+00
  20   20   20     Na   11  --   1.20748732E+02  1.09936536E+01  1.10222995E+00  6.79175376E+00
  21   21   21     Na   11  --   1.48724437E+02  1.07593432E+01  8.52736500E-01  6.78449842E+00
  22   22   22     Na   11  --   1.20062032E+02  1.08745860E+01  1.46558687E+00  6.73904294E+00
  23   23   23     Na   11  --   1.23990519E+02  1.08790664E+01  1.16956554E+00  6.79357901E+00
  24   24   24     Na   11  --   1.20532619E+02  1.08373520E+01  1.15067725E+00  6.79275001E+00
  25   25   25     Na   11  --   1.22279246E+02  1.08267532E+01  1.16203662E+00  6.79000397E+00
  26   26   26     Na   11  --   1.22687760E+02  1.08136769E+01  1.16953483E+00  6.78831013E+00
  27   27   27     Na   11  --   1.19850879E+02  1.09478891E+01  1.10199922E+00  6.79385968E+00
  28   28   28     Na   11  --   1.21281828E+02  1.08945547E+01  1.10403491E+00  6.79116321E+00
  29   29   29     Na   11  --   1.46115151E+02  1.08394820E+01  8.57062068E-01  6.78623302E+00
  30   30   30     Na   11  --   1.23482515E+02  1.11409865E+01  1.16788832E+00  6.79377451E+00
  31   31   31     Na   11  --   1.19351080E+02  1.07509483E+01  1.43839807E+00  6.73888755E+00
  32   32   32     Na   11  --   1.22754265E+02  1.08819430E+01  1.16109070E+00  6.78826269E+00
  33   33   33     Na   11  --   1.21331072E+02  1.08202754E+01  1.15627990E+00  6.79111391E+00
  34   34   34     Na   11  --   1.23017696E+02  1.07702661E+01  1.16450962E+00  6.78811985E+00
  35   35   35     Na   11  --   1.22772767E+02  1.07486159E+01  1.17306476E+00  6.79153078E+00
  36   36   36     Na   11  --   1.22776003E+02  1.08166786E+01  1.18137603E+00  6.79632249E+00
  37   37   37     Sr   38  --   2.60506163E+02  4.46972568E+01  2.06682476E+00  9.68674957E+00
  38   38   38     Sr   38  --   2.45373877E+02  3.77756165E+01  2.08311452E+00  9.71087107E+00
  39   39   39     Sr   38  --   2.51928090E+02  3.70762649E+01  2.03157268E+00  9.68661483E+00
  40   40   40     Sr   38  --   2.30709017E+02  3.70352990E+01  3.69493382E+00  9.61208597E+00
  41   41   41     Sr   38  --   2.57752454E+02  3.67397074E+01  2.08128706E+00  9.67584765E+00
  42   42   42     Sr   38  --   2.27857248E+02  3.67681850E+01  3.75379882E+00  9.61781044E+00
  43   43   43     Te   52  --   2.34284206E+02  6.18725587E+01 -1.49275756E+00  6.26656017E+00
  44   44   44     Te   52  --   2.37860461E+02  5.10344141E+01 -1.43115995E+00  6.29109978E+00
  45   45   45     Te   52  --   2.39190680E+02  5.33734009E+01 -1.34134574E+00  6.30369811E+00
  46   46   46     Te   52  --   2.38768079E+02  6.96158813E+01 -1.43993502E+00  6.27310039E+00
  47   47   47     Te   52  --   2.28352951E+02  5.81898353E+01 -1.51045040E+00  6.24399030E+00
  48   48   48     Te   52  --   2.40055241E+02  5.20843317E+01 -1.44110749E+00  6.29295880E+00
  49   49   49     Te   52  --   2.38984732E+02  5.06265251E+01 -1.33567222E+00  6.30354380E+00
  50   50   50     Te   52  --   2.38810242E+02  5.09700055E+01 -1.31986267E+00  6.29869553E+00
  51   51   51     Te   52  --   2.32490192E+02  5.07037839E+01 -1.49875918E+00  6.24983172E+00
  52   52   52     Te   52  --   2.48155708E+02  5.08640484E+01 -1.27515579E+00  6.35211569E+00
  53   53   53     Te   52  --   2.39711517E+02  5.14678542E+01 -1.33645200E+00  6.30348159E+00
  54   54   54     Te   52  --   2.38781785E+02  5.22618487E+01 -1.30764709E+00  6.30416080E+00
------------------------------------------------------------------------------------------------
  Sum                            8.10213300E+03  1.25616024E+03 -6.74428380E-09  3.83999995E+02
```

critic2 took 41.5 s, reading the grids included, with 16 threads (AMD EPYC).

| Element | Valence | Mean N | Hirshfeld charge (e) | Bader charge (e) |
| --- | --- | --- | --- | --- |
| Na | 7 | 6.782 | +0.218 | +0.849 |
| Sr | 10 | 9.665 | +0.335 | +1.531 |
| Te | 6 | 6.290 | -0.290 | -1.550 |
| F | 7 | 7.314 | -0.314 | -0.913 |

The nominal charges are oxidation states that were assumed with the composition, and not calculated, so they need not be this structure's. Against them the mean Bader charges are Na +0.85 for +1 (85%), Sr +1.53 for +2 (77%), Te -1.55 for -2 (77%) and F -0.91 for -1 (91%).

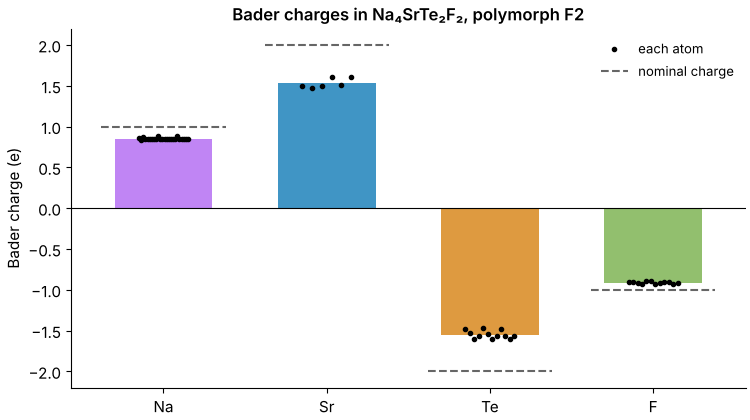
The Bader charge of each atom (dots) and each element's mean (bars), with the assumed nominal charges (dashed).

Neighbours are pairs with no third atom in the sphere that they span, and within 1.2 times either atom's nearest distance, with each distance scaled by the two covalent radii. A contact with under a fifth of the density of the densest one between the same elements is left out, as is one whose line dips twice. Along each pair's straight line the density of all electrons was interpolated, and its least value found. That lies close to the bond critical point of an unbent bond. It is low where closed shells touch, and higher where electrons are shared. Its place divides the distance into two radii.

| Pair | Distance (Å) | In the cell | Least density (e/Å³) | First radius (Å) | Second radius (Å) |
| --- | --- | --- | --- | --- | --- |
| Sr6–F5 | 2.405 | 2 | 0.265 | 1.27 | 1.13 |
| Sr4–F1 | 2.407 | 1 | 0.266 | 1.28 | 1.13 |
| Sr5–F10 | 2.425 | 1 | 0.256 | 1.29 | 1.14 |
| Sr3–F6 | 2.444 | 1 | 0.243 | 1.30 | 1.15 |
| Sr4–F9 | 2.449 | 1 | 0.240 | 1.30 | 1.15 |
| Sr6–F10 | 2.466 | 1 | 0.230 | 1.31 | 1.16 |
| Sr4–F6 | 2.511 | 2 | 0.204 | 1.33 | 1.18 |
| Sr2–F3 | 2.513 | 1 | 0.208 | 1.33 | 1.18 |
| Sr6–F2 | 2.517 | 1 | 0.203 | 1.33 | 1.18 |
| Sr1–F2 | 2.537 | 1 | 0.196 | 1.34 | 1.19 |
| Na3–F9 | 2.210 | 1 | 0.167 | 1.02 | 1.19 |
| Na7–F1 | 2.211 | 1 | 0.167 | 1.02 | 1.19 |
| Na15–F5 | 2.218 | 1 | 0.162 | 1.02 | 1.20 |
| Na23–F9 | 2.219 | 1 | 0.162 | 1.02 | 1.20 |
| Na8–F11 | 2.258 | 1 | 0.148 | 1.04 | 1.22 |
| Na16–F7 | 2.259 | 1 | 0.148 | 1.04 | 1.22 |
| Na19–F1 | 2.259 | 1 | 0.147 | 1.04 | 1.22 |
| Na6–F8 | 2.263 | 1 | 0.147 | 1.04 | 1.22 |
| Na23–F12 | 2.284 | 1 | 0.139 | 1.05 | 1.23 |
| Na15–F8 | 2.292 | 1 | 0.135 | 1.05 | 1.24 |
| Na19–F5 | 2.296 | 1 | 0.134 | 1.06 | 1.24 |
| Na24–F11 | 2.298 | 1 | 0.133 | 1.06 | 1.24 |
| Na24–F7 | 2.302 | 1 | 0.132 | 1.06 | 1.24 |
| Na1–F2 | 2.303 | 1 | 0.130 | 1.06 | 1.24 |
| Na14–F7 | 2.306 | 1 | 0.132 | 1.06 | 1.25 |
| Na7–F4 | 2.308 | 1 | 0.130 | 1.06 | 1.25 |
| Na14–F12 | 2.310 | 1 | 0.129 | 1.06 | 1.25 |
| Na13–F8 | 2.317 | 1 | 0.127 | 1.07 | 1.25 |
| Na5–F4 | 2.320 | 1 | 0.126 | 1.07 | 1.25 |
| Na22–F11 | 2.320 | 1 | 0.127 | 1.07 | 1.25 |
| Na21–F8 | 2.321 | 1 | 0.126 | 1.07 | 1.25 |
| Na4–F4 | 2.325 | 2 | 0.125 | 1.07 | 1.26 |
| Na12–F8 | 2.325 | 2 | 0.125 | 1.07 | 1.26 |
| Na18–F11 | 2.325 | 2 | 0.125 | 1.07 | 1.26 |
| Na20–F12 | 2.325 | 2 | 0.125 | 1.07 | 1.26 |
| Na11–F7 | 2.326 | 2 | 0.125 | 1.07 | 1.26 |
| Na13–F4 | 2.326 | 1 | 0.125 | 1.07 | 1.26 |
| Na22–F4 | 2.328 | 1 | 0.123 | 1.07 | 1.26 |
| Na5–F12 | 2.330 | 1 | 0.123 | 1.07 | 1.26 |
| Na21–F12 | 2.330 | 1 | 0.123 | 1.07 | 1.26 |
| Na2–F3 | 2.332 | 2 | 0.122 | 1.07 | 1.26 |
| Na1–F9 | 2.343 | 2 | 0.119 | 1.08 | 1.27 |
| Na3–F2 | 2.349 | 2 | 0.117 | 1.08 | 1.27 |
| Na10–F6 | 2.377 | 1 | 0.107 | 1.09 | 1.28 |
| Na10–F1 | 2.383 | 2 | 0.107 | 1.10 | 1.29 |
| Na10–F10 | 2.384 | 1 | 0.104 | 1.10 | 1.29 |
| Na6–F3 | 2.389 | 1 | 0.105 | 1.10 | 1.29 |
| Na16–F3 | 2.408 | 1 | 0.101 | 1.11 | 1.30 |
| Na8–F3 | 2.423 | 1 | 0.097 | 1.11 | 1.31 |
| Na19–F10 | 2.521 | 2 | 0.075 | 1.13 | 1.39 |
| Na17–F11 | 2.573 | 1 | 0.067 | 1.16 | 1.42 |
| Na9–F7 | 2.601 | 1 | 0.062 | 1.17 | 1.43 |
| Sr1–Te10 | 3.222 | 1 | 0.158 | 1.45 | 1.77 |
| Sr3–Te1 | 3.273 | 2 | 0.141 | 1.47 | 1.80 |
| Sr2–Te5 | 3.308 | 1 | 0.136 | 1.49 | 1.82 |
| Sr3–Te2 | 3.308 | 1 | 0.135 | 1.49 | 1.82 |
| Sr2–Te6 | 3.309 | 2 | 0.138 | 1.49 | 1.82 |
| Sr2–Te2 | 3.311 | 2 | 0.137 | 1.49 | 1.82 |
| Sr5–Te5 | 3.314 | 2 | 0.131 | 1.49 | 1.82 |
| Sr1–Te1 | 3.315 | 2 | 0.132 | 1.49 | 1.82 |
| Sr3–Te5 | 3.318 | 2 | 0.130 | 1.49 | 1.82 |
| Sr5–Te9 | 3.331 | 2 | 0.128 | 1.50 | 1.83 |
| Sr1–Te9 | 3.338 | 2 | 0.126 | 1.50 | 1.84 |
| Sr5–Te6 | 3.341 | 1 | 0.128 | 1.50 | 1.84 |
| Sr6–Te12 | 3.425 | 1 | 0.113 | 1.51 | 1.92 |
| Sr4–Te4 | 3.527 | 2 | 0.094 | 1.55 | 1.98 |
| Sr4–Te1 | 3.549 | 1 | 0.089 | 1.56 | 1.99 |
| Sr6–Te8 | 3.661 | 1 | 0.075 | 1.61 | 2.05 |
| Sr6–Te9 | 3.713 | 2 | 0.066 | 1.63 | 2.08 |
| Sr4–Te5 | 3.879 | 1 | 0.047 | 1.67 | 2.21 |
| Na1–Te12 | 3.095 | 1 | 0.088 | 1.15 | 1.95 |
| Na11–Te10 | 3.155 | 1 | 0.079 | 1.17 | 1.99 |
| Na18–Te10 | 3.171 | 1 | 0.077 | 1.17 | 2.00 |
| Na2–Te7 | 3.191 | 1 | 0.076 | 1.18 | 2.01 |
| Na24–Te10 | 3.194 | 2 | 0.074 | 1.18 | 2.01 |
| Na3–Te1 | 3.208 | 1 | 0.070 | 1.19 | 2.02 |
| Na2–Te3 | 3.210 | 1 | 0.073 | 1.19 | 2.02 |
| Na12–Te12 | 3.222 | 1 | 0.070 | 1.19 | 2.03 |
| Na23–Te12 | 3.229 | 2 | 0.070 | 1.19 | 2.03 |
| Na20–Te11 | 3.234 | 1 | 0.070 | 1.20 | 2.04 |
| Na7–Te8 | 3.235 | 2 | 0.068 | 1.20 | 2.04 |
| Na16–Te7 | 3.239 | 2 | 0.069 | 1.20 | 2.04 |
| Na8–Te3 | 3.241 | 2 | 0.069 | 1.20 | 2.04 |
| Na15–Te12 | 3.242 | 2 | 0.067 | 1.20 | 2.04 |
| Na9–Te10 | 3.243 | 2 | 0.066 | 1.20 | 2.04 |
| Na18–Te2 | 3.244 | 1 | 0.064 | 1.20 | 2.04 |
| Na8–Te2 | 3.245 | 2 | 0.067 | 1.20 | 2.04 |
| Na17–Te10 | 3.246 | 2 | 0.066 | 1.20 | 2.04 |
| Na22–Te11 | 3.247 | 2 | 0.067 | 1.20 | 2.05 |
| Na14–Te11 | 3.250 | 2 | 0.067 | 1.20 | 2.05 |
| Na20–Te12 | 3.253 | 1 | 0.067 | 1.20 | 2.05 |
| Na12–Te8 | 3.255 | 1 | 0.068 | 1.20 | 2.05 |
| Na12–Te3 | 3.256 | 1 | 0.066 | 1.20 | 2.05 |
| Na21–Te12 | 3.258 | 2 | 0.067 | 1.21 | 2.05 |
| Na11–Te6 | 3.261 | 1 | 0.062 | 1.21 | 2.05 |
| Na21–Te7 | 3.266 | 2 | 0.065 | 1.21 | 2.06 |
| Na15–Te8 | 3.268 | 2 | 0.065 | 1.21 | 2.06 |
| Na16–Te6 | 3.269 | 2 | 0.064 | 1.21 | 2.06 |
| Na4–Te11 | 3.273 | 1 | 0.065 | 1.21 | 2.06 |
| Na2–Te2 | 3.275 | 1 | 0.066 | 1.21 | 2.06 |
| Na18–Te11 | 3.280 | 1 | 0.063 | 1.21 | 2.07 |
| Na1–Te4 | 3.283 | 1 | 0.066 | 1.21 | 2.07 |
| Na4–Te8 | 3.283 | 1 | 0.065 | 1.21 | 2.07 |
| Na13–Te8 | 3.284 | 2 | 0.065 | 1.22 | 2.07 |
| Na13–Te3 | 3.287 | 2 | 0.063 | 1.22 | 2.07 |
| Na3–Te9 | 3.289 | 1 | 0.064 | 1.22 | 2.07 |
| Na6–Te3 | 3.291 | 2 | 0.064 | 1.22 | 2.07 |
| Na6–Te7 | 3.292 | 2 | 0.064 | 1.22 | 2.07 |
| Na5–Te11 | 3.297 | 2 | 0.063 | 1.22 | 2.08 |
| Na12–Te7 | 3.300 | 1 | 0.062 | 1.22 | 2.08 |
| Na5–Te4 | 3.301 | 2 | 0.061 | 1.22 | 2.08 |
| Na4–Te3 | 3.305 | 1 | 0.060 | 1.22 | 2.08 |
| Na20–Te7 | 3.305 | 1 | 0.061 | 1.22 | 2.08 |
| Na11–Te11 | 3.312 | 1 | 0.060 | 1.23 | 2.09 |
| Na11–Te7 | 3.313 | 1 | 0.060 | 1.23 | 2.09 |
| Na22–Te3 | 3.318 | 2 | 0.059 | 1.23 | 2.09 |
| Na18–Te3 | 3.322 | 1 | 0.059 | 1.23 | 2.09 |
| Na2–Te6 | 3.324 | 1 | 0.061 | 1.23 | 2.09 |
| Na14–Te7 | 3.326 | 2 | 0.059 | 1.23 | 2.10 |
| Na4–Te4 | 3.341 | 1 | 0.057 | 1.24 | 2.10 |
| Na20–Te4 | 3.348 | 1 | 0.058 | 1.24 | 2.11 |
| Na17–Te1 | 3.352 | 1 | 0.052 | 1.24 | 2.11 |
| Na24–Te11 | 3.352 | 2 | 0.057 | 1.24 | 2.11 |
| Na9–Te6 | 3.362 | 2 | 0.051 | 1.24 | 2.12 |
| Na10–Te8 | 3.362 | 1 | 0.055 | 1.24 | 2.12 |
| Na17–Te2 | 3.366 | 2 | 0.050 | 1.25 | 2.12 |
| Na23–Te4 | 3.370 | 2 | 0.055 | 1.25 | 2.12 |
| Na7–Te4 | 3.389 | 2 | 0.052 | 1.25 | 2.14 |
| Na9–Te9 | 3.424 | 1 | 0.046 | 1.27 | 2.16 |
| Na19–Te8 | 3.483 | 2 | 0.045 | 1.25 | 2.23 |
| Na10–Te4 | 3.735 | 1 | 0.029 | 1.34 | 2.39 |
| Sr2–Sr3 | 4.420 | 2 | 0.036 | 2.21 | 2.21 |
| Sr2–Sr5 | 4.450 | 2 | 0.036 | 2.31 | 2.14 |
| Na1–Na3 | 3.047 | 2 | 0.030 | 1.52 | 1.52 |
| Na10–Na19 | 3.060 | 2 | 0.024 | 1.53 | 1.53 |
| Na2–Na6 | 3.204 | 2 | 0.027 | 1.63 | 1.57 |
| Na21–Na23 | 3.204 | 1 | 0.030 | 1.57 | 1.63 |
| Na13–Na7 | 3.209 | 1 | 0.029 | 1.60 | 1.60 |
| Na1–Na23 | 3.213 | 2 | 0.032 | 1.57 | 1.64 |
| Na22–Na8 | 3.226 | 1 | 0.031 | 1.58 | 1.65 |
| Na13–Na15 | 3.231 | 1 | 0.030 | 1.58 | 1.65 |
| Na15–Na21 | 3.238 | 1 | 0.031 | 1.62 | 1.62 |
| Na12–Na15 | 3.241 | 2 | 0.031 | 1.62 | 1.62 |
| Na18–Na24 | 3.243 | 2 | 0.030 | 1.62 | 1.62 |
| Na11–Na24 | 3.248 | 2 | 0.030 | 1.62 | 1.62 |
| Na20–Na23 | 3.254 | 2 | 0.030 | 1.59 | 1.66 |
| Na4–Na7 | 3.266 | 2 | 0.029 | 1.63 | 1.63 |
| Na12–Na13 | 3.270 | 2 | 0.030 | 1.64 | 1.64 |
| Na13–Na4 | 3.285 | 2 | 0.030 | 1.64 | 1.64 |
| Na22–Na5 | 3.285 | 1 | 0.030 | 1.64 | 1.64 |
| Na20–Na5 | 3.288 | 2 | 0.029 | 1.64 | 1.64 |
| Na6–Na8 | 3.300 | 1 | 0.026 | 1.65 | 1.65 |
| Na16–Na6 | 3.316 | 1 | 0.026 | 1.66 | 1.66 |
| Na16–Na2 | 3.350 | 2 | 0.029 | 1.61 | 1.74 |
| Na2–Na8 | 3.352 | 2 | 0.028 | 1.74 | 1.61 |
| Na17–Na24 | 3.369 | 1 | 0.026 | 1.55 | 1.82 |
| Na24–Na9 | 3.396 | 1 | 0.026 | 1.83 | 1.56 |
| Na17–Na18 | 3.450 | 2 | 0.025 | 1.55 | 1.90 |
| Na11–Na9 | 3.462 | 2 | 0.025 | 1.90 | 1.56 |
| Na9–Sr1 | 4.312 | 2 | 0.026 | 1.51 | 2.80 |
| Na17–Sr1 | 4.327 | 2 | 0.027 | 1.51 | 2.81 |

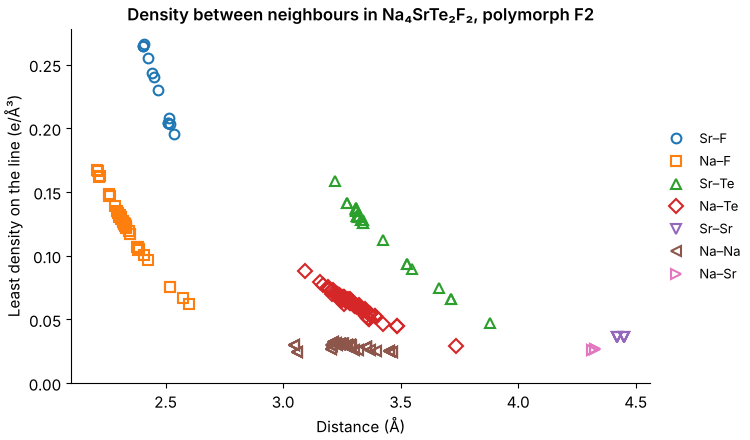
The least electron density on the straight line between each pair of neighbours, against their distance.

This is the density in e/Å³ along the densest contact of each pair of elements, against the share of the way from the first atom to the second.

| Share | Sr–F, 2.41 Å | Na–F, 2.21 Å | Sr–Te, 3.22 Å | Na–Te, 3.09 Å | Sr–Sr, 4.42 Å | Na–Na, 3.21 Å | Na–Sr, 4.33 Å |
| --- | --- | --- | --- | --- | --- | --- | --- |
| 0.15 | 20.3 | 12.8 | 5.57 | 4.65 | 2.54 | 4.05 | 1.09 |
| 0.20 | 5.64 | 5.54 | 2.71 | 1.37 | 0.991 | 1.14 | 0.215 |
| 0.25 | 3.17 | 2.32 | 1.42 | 0.427 | 0.329 | 0.338 | 0.0566 |
| 0.30 | 2.01 | 0.981 | 0.673 | 0.16 | 0.113 | 0.114 | 0.0298 |
| 0.35 | 1.2 | 0.439 | 0.323 | 0.0928 | 0.0535 | 0.0517 | 0.0268 |
| 0.40 | 0.686 | 0.23 | 0.189 | 0.093 | 0.0392 | 0.036 | 0.0281 |
| 0.45 | 0.405 | 0.169 | 0.158 | 0.121 | 0.0364 | 0.0324 | 0.0299 |
| 0.50 | 0.283 | 0.19 | 0.181 | 0.169 | 0.0361 | 0.032 | 0.0315 |
| 0.55 | 0.275 | 0.279 | 0.24 | 0.242 | 0.0364 | 0.0329 | 0.0332 |
| 0.60 | 0.369 | 0.458 | 0.335 | 0.35 | 0.0392 | 0.0368 | 0.038 |
| 0.65 | 0.6 | 0.801 | 0.482 | 0.514 | 0.0536 | 0.0527 | 0.0562 |
| 0.70 | 1.09 | 1.45 | 0.734 | 0.808 | 0.114 | 0.115 | 0.126 |
| 0.75 | 2.06 | 2.66 | 1.36 | 1.6 | 0.329 | 0.339 | 0.367 |
| 0.80 | 3.93 | 4.83 | 3.83 | 4.67 | 0.992 | 1.14 | 1.08 |
| 0.85 | 7.28 | 8.37 | 14.1 | 16.2 | 2.54 | 4.05 | 2.68 |

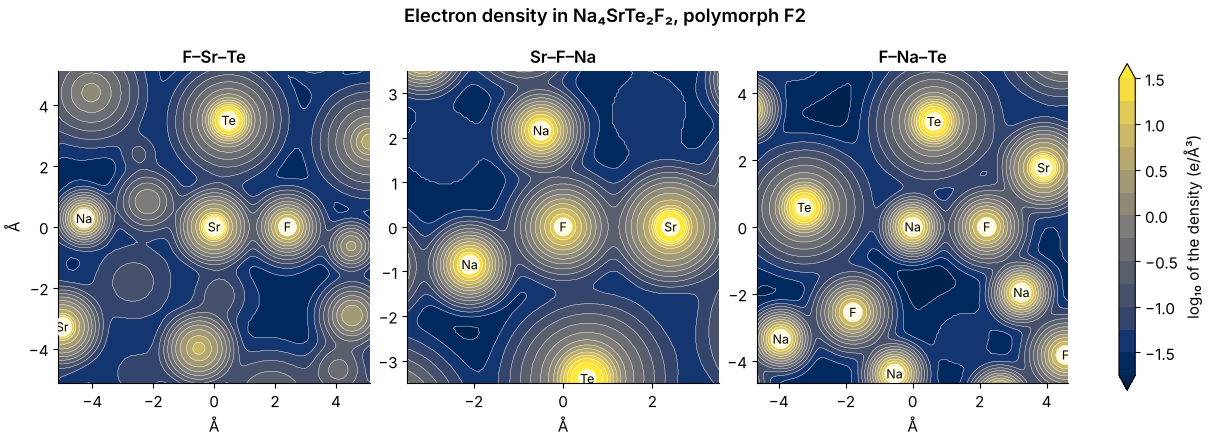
The density of all electrons in planes through F–Sr–Te, Sr–F–Na and F–Na–Te, with contours a quarter of a decade apart. Atoms within 0.35 Å of a plane are labelled.

The electron localisation function, ELF, is near 1 where electrons pair, 0.5 in a uniform gas, and near 0 between closed shells. It was found from the smooth valence orbitals on a grid of 28×84×120 points, so it is only qualitative near a nucleus, and means nothing inside the cores. These are its values along the same lines.

| Share | Sr–F | Na–F | Sr–Te | Na–Te | Sr–Sr | Na–Na | Na–Sr |
| --- | --- | --- | --- | --- | --- | --- | --- |
| 0.25 | 0.88 | 0.30 | 0.86 | 0.24 | 0.56 | 0.23 | 0.02 |
| 0.30 | 0.88 | 0.31 | 0.71 | 0.05 | 0.12 | 0.04 | 0.01 |
| 0.35 | 0.84 | 0.18 | 0.34 | 0.02 | 0.03 | 0.01 | 0.03 |
| 0.40 | 0.64 | 0.05 | 0.11 | 0.12 | 0.03 | 0.01 | 0.06 |
| 0.45 | 0.28 | 0.01 | 0.14 | 0.49 | 0.05 | 0.02 | 0.06 |
| 0.50 | 0.07 | 0.08 | 0.41 | 0.76 | 0.06 | 0.02 | 0.06 |
| 0.55 | 0.10 | 0.33 | 0.73 | 0.84 | 0.05 | 0.02 | 0.04 |
| 0.60 | 0.28 | 0.61 | 0.84 | 0.86 | 0.03 | 0.01 | 0.03 |
| 0.65 | 0.56 | 0.77 | 0.87 | 0.87 | 0.03 | 0.01 | 0.03 |
| 0.70 | 0.78 | 0.82 | 0.87 | 0.86 | 0.12 | 0.04 | 0.16 |
| 0.75 | 0.83 | 0.84 | 0.84 | 0.83 | 0.57 | 0.23 | 0.61 |

| Pair | Mean ELF where the density is least |
| --- | --- |
| Sr–F | 0.06 |
| Na–F | 0.01 |
| Sr–Te | 0.11 |
| Na–Te | 0.03 |
| Sr–Sr | 0.06 |
| Na–Na | 0.02 |
| Na–Sr | 0.03 |

Its maxima above 0.6 that lie over 0.45 Å from every nucleus mark bonding pairs, lone pairs, or the closed outer shell of an anion or a cation. One this close to a heavy atom can lie inside its core. In a void with almost no density the function is unreliable. Those over 0.5 Å beyond the nearest atom's covalent radius aren't listed. This is the highest beside each site.

| Nearest site | ELF | Fractional position | Distance (Å) | Next nearest | Its distance (Å) |
| --- | --- | --- | --- | --- | --- |
| Sr6 | 0.90 | 0.000 0.952 0.992 | 0.70 | F10 | 2.31 |
| Sr4 | 0.89 | 0.500 0.536 0.042 | 0.71 | F1 | 1.91 |
| Sr3 | 0.89 | 0.000 0.536 0.167 | 0.68 | F6 | 1.79 |
| Sr1 | 0.89 | 0.929 0.190 0.217 | 0.69 | Te9 | 2.76 |
| Sr2 | 0.89 | 0.500 0.810 0.392 | 0.68 | F3 | 1.97 |
| Sr5 | 0.89 | 0.929 0.869 0.167 | 0.69 | F10 | 1.88 |
| Te2 | 0.88 | 0.000 0.560 0.417 | 1.12 | Na18 | 2.14 |
| Te6 | 0.88 | 0.964 0.024 0.408 | 1.10 | Na11 | 2.21 |
| Te5 | 0.88 | 0.607 0.750 0.142 | 1.09 | Sr5 | 2.71 |
| Te12 | 0.87 | 0.179 0.048 0.842 | 1.13 | Na15 | 2.34 |
| Te1 | 0.87 | 0.536 0.310 0.150 | 1.13 | Na3 | 2.16 |
| Te10 | 0.87 | 0.036 0.274 0.325 | 1.05 | Sr1 | 2.21 |
| Te9 | 0.87 | 0.679 0.000 0.158 | 1.10 | Sr5 | 2.38 |
| Te8 | 0.87 | 0.107 0.738 0.917 | 1.09 | Na10 | 2.44 |
| Te4 | 0.87 | 0.179 0.476 0.917 | 1.14 | Sr4 | 2.52 |
| Te3 | 0.87 | 0.143 0.631 0.592 | 1.13 | Na8 | 2.40 |
| Te7 | 0.87 | 0.143 0.060 0.667 | 1.09 | Na21 | 2.26 |
| Te11 | 0.87 | 0.107 0.393 0.592 | 1.07 | Na18 | 2.38 |
| F1 | 0.84 | 0.500 0.643 0.967 | 0.56 | Na7 | 1.66 |
| F2 | 0.84 | 0.000 0.202 0.050 | 0.56 | Na1 | 1.74 |
| F9 | 0.84 | 0.464 0.286 0.967 | 0.53 | Na23 | 1.74 |
| F10 | 0.84 | 0.964 0.810 0.050 | 0.54 | Na10 | 1.91 |
| F5 | 0.84 | 0.500 0.952 0.958 | 0.60 | Na15 | 1.62 |
| F6 | 0.84 | 0.000 0.548 0.100 | 0.55 | Sr3 | 1.93 |
| F7 | 0.84 | 0.500 0.179 0.483 | 0.54 | Na24 | 1.89 |
| F3 | 0.84 | 0.607 0.821 0.508 | 0.55 | Na2 | 1.83 |
| F8 | 0.84 | 0.500 0.917 0.775 | 0.55 | Na15 | 1.79 |
| F11 | 0.84 | 0.500 0.524 0.508 | 0.56 | Na8 | 1.72 |
| F12 | 0.84 | 0.536 0.202 0.767 | 0.55 | Na21 | 1.94 |
| F4 | 0.84 | 0.464 0.524 0.742 | 0.55 | Na5 | 1.86 |

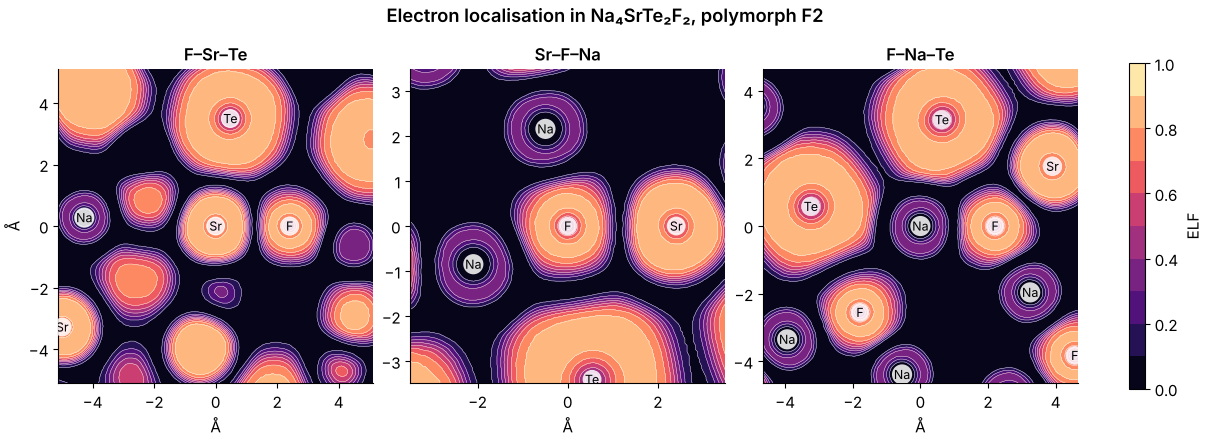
The electron localisation function of the valence electrons in planes through F–Sr–Te, Sr–F–Na and F–Na–Te. Atoms within 0.35 Å of a plane are labelled, and values inside their cores mean nothing. Any specks or ragged edges where the density is low are numerical noise.

VASP averages an electron's electrostatic energy in the smooth density over a small sphere round each nucleus. Between atoms of one element, a lower energy tends to bind the core electrons more tightly. It isn't a core level, which also feels exchange and correlation, and the true shape of the atom's own shells inside its sphere. So calculated core levels can split by more or less. These are VASP's values in eV, with the atoms in order of atomic number.

```
 average (electrostatic) potential at core
       1-119.5188       2-119.9784       3-119.8827       4-119.4326       5-119.8045
       6-119.9696       7-119.2130       8-119.4223       9-119.6929      10-119.8163
      11-119.2243      12-119.4480      13 -51.2818      14 -51.0993      15 -51.4443
      16 -50.9520      17 -50.9601      18 -51.0718      19 -50.7144      20 -50.9791
      21 -51.0403      22 -51.1910      23 -50.7972      24 -50.8569      25 -50.8939
      26 -50.8911      27 -50.6303      28 -50.9847      29 -51.0074      30 -50.7984
      31 -51.2119      32 -50.9410      33 -50.8912      34 -50.9024      35 -50.7874
      36 -50.7136      37 -62.8333      38 -62.7743      39 -62.7813      40 -62.7222
      41 -62.8587      42 -62.6768      43 -94.9924      44 -94.8272      45 -94.6417
      46 -94.6489      47 -95.0319      48 -94.8281      49 -94.6440      50 -94.4195
      51 -95.0473      52 -94.3829      53 -94.5562      54 -94.5111
```

| Site | Energy at the core (eV) | Below the element's mean (eV) | Madelung potential of the Bader charges (V) | Of the nominal charges (V) |
| --- | --- | --- | --- | --- |
| Na1 | -51.282 | +0.32 | -7.84 | -8.59 |
| Na2 | -51.099 | +0.14 | -6.69 | -7.67 |
| Na3 | -51.444 | +0.48 | -7.73 | -8.25 |
| Na4 | -50.952 | -0.01 | -7.68 | -9.34 |
| Na5 | -50.960 | 0.00 | -7.65 | -9.30 |
| Na6 | -51.072 | +0.11 | -7.12 | -8.45 |
| Na7 | -50.714 | -0.25 | -8.31 | -9.90 |
| Na8 | -50.979 | +0.02 | -7.27 | -8.63 |
| Na9 | -51.040 | +0.08 | -7.44 | -9.29 |
| Na10 | -51.191 | +0.23 | -8.81 | -9.54 |
| Na11 | -50.797 | -0.16 | -7.82 | -9.61 |
| Na12 | -50.857 | -0.10 | -7.64 | -9.20 |
| Na13 | -50.894 | -0.07 | -7.63 | -9.23 |
| Na14 | -50.891 | -0.07 | -7.66 | -9.32 |
| Na15 | -50.630 | -0.33 | -8.34 | -9.85 |
| Na16 | -50.985 | +0.02 | -7.24 | -8.58 |
| Na17 | -51.007 | +0.05 | -7.46 | -9.31 |
| Na18 | -50.798 | -0.16 | -7.84 | -9.64 |
| Na19 | -51.212 | +0.25 | -8.72 | -9.46 |
| Na20 | -50.941 | -0.02 | -7.58 | -9.21 |
| Na21 | -50.891 | -0.07 | -7.63 | -9.23 |
| Na22 | -50.902 | -0.06 | -7.69 | -9.36 |
| Na23 | -50.787 | -0.17 | -7.91 | -9.38 |
| Na24 | -50.714 | -0.25 | -7.89 | -9.79 |
| Sr1 | -62.833 | +0.06 | -11.21 | -14.81 |
| Sr2 | -62.774 | 0.00 | -9.86 | -12.91 |
| Sr3 | -62.781 | +0.01 | -11.03 | -14.23 |
| Sr4 | -62.722 | -0.05 | -12.95 | -15.18 |
| Sr5 | -62.859 | +0.08 | -11.19 | -14.39 |
| Sr6 | -62.677 | -0.10 | -12.96 | -15.23 |
| Te1 | -94.992 | +0.28 | +11.29 | +15.43 |
| Te2 | -94.827 | +0.12 | +12.05 | +15.68 |
| Te3 | -94.642 | -0.07 | +11.75 | +14.28 |
| Te4 | -94.649 | -0.06 | +10.92 | +13.82 |
| Te5 | -95.032 | +0.32 | +11.30 | +15.90 |
| Te6 | -94.828 | +0.12 | +12.00 | +15.56 |
| Te7 | -94.644 | -0.07 | +11.76 | +14.31 |
| Te8 | -94.419 | -0.29 | +10.64 | +13.34 |
| Te9 | -95.047 | +0.34 | +11.24 | +15.34 |
| Te10 | -94.383 | -0.33 | +11.22 | +13.66 |
| Te11 | -94.556 | -0.15 | +11.46 | +13.74 |
| Te12 | -94.511 | -0.20 | +11.05 | +13.94 |
| F1 | -119.519 | -0.10 | +10.05 | +11.68 |
| F2 | -119.978 | +0.36 | +10.99 | +13.24 |
| F3 | -119.883 | +0.27 | +11.91 | +13.97 |
| F4 | -119.433 | -0.18 | +10.96 | +12.01 |
| F5 | -119.805 | +0.19 | +10.55 | +12.62 |
| F6 | -119.970 | +0.35 | +10.49 | +12.99 |
| F7 | -119.213 | -0.40 | +10.79 | +11.70 |
| F8 | -119.422 | -0.19 | +11.10 | +12.32 |
| F9 | -119.693 | +0.08 | +10.86 | +12.75 |
| F10 | -119.816 | +0.20 | +10.14 | +12.26 |
| F11 | -119.224 | -0.39 | +10.78 | +11.69 |
| F12 | -119.448 | -0.17 | +11.08 | +12.18 |

The Madelung potentials are Ewald sums over point charges at the other nuclei. A higher one binds electrons more tightly, but it leaves out the atom's own charge and the shapes of its neighbours, so it need not follow small shifts. Their energy, E = ½ Σ qV, is -5.50 eV per atom with the Bader charges and -8.27 with the nominal ones.

## Elastic constants of Na4SrTe2F2, polymorph F2

The elastic tensor says how hard the crystal is to deform in each way, and so whether it is mechanically stable, how stiff a polycrystal or a film of it would be, and how fast sound travels in it. It is found here by straining the cell a little, relaxing the atoms and reading the stress.

The values are for this polymorph's structure F2-1.

### The set-up

The calculations are in VASP, with the projector augmented-wave method, plane waves up to 600 eV and r²SCAN+rVV10. The cell has 54 atoms, and its k-mesh is 4×2×1, centred on Γ. There is no spin polarisation or spin–orbit coupling. Every distorted cell keeps that mesh and the same Fourier grids, of which the finer is 120×360×480, so that the errors of the grids cancel between cells. VASP calculates one fixed geometry at a time, which is called a point, and a quasi-Newton optimiser outside it moves the atoms between points, with a first guess at the curvatures that it corrects as it goes. The first point of a run starts from rough orbitals in PBE.

These settings move the minimum a little, so the cell was relaxed again, from where an earlier relaxation had ended, and then the atoms alone. The points' volumes were 1200.61, 1176.76, 1196.33, 1195.80, 1196.22, 1196.22, 1196.22, 1196.22 and 1196.22 Å³. The second is a deliberate change, which tests the stress against the energy. A soft crystal's stress depends strongly on where its atoms sit, so the limit on forces is 3 meV/Å, or 6 after eight points. VASP's input for the last of these points was:

```
ENCUT = 600
PREC = Normal
LASPH = True
GGA_COMPAT = False
LMAXMIX = 6
LREAL = False
ISIF = 2
ALGO = Normal
EDIFF = 2.7e-06
NELM = 100
NELMIN = 5
NBANDS = 241
ISMEAR = 0
SIGMA = 0.03
NGXF = 120
NGYF = 360
NGZF = 480
NGX = 30
NGY = 90
NGZ = 120
AMIX = 0.4
AMIX_MAG = 0.6
BMIX_MAG = 0.3
AMIN = 0.1
METAGGA = R2SCAN
LUSE_VDW = True
IVDW_NL = 2
BPARAM = 11.95
CPARAM = 0.0093
```

At the first point the electrons settled in these cycles, whose columns are the step, the energy in eV, its change, the change of the band energy, the number of evaluations, and the residuals of the orbitals and of the density:

```
DAV:   1    -0.648327011604E+03   -0.64833E+03   -0.96178E+00  3224   0.104E+01    0.254E+01
DAV:   2    -0.648303846435E+03    0.23165E-01   -0.91886E-01  3936   0.451E+00    0.159E+01
DAV:   3    -0.648285958686E+03    0.17888E-01   -0.36123E-01  4092   0.311E+00    0.325E+00
DAV:   4    -0.648274910244E+03    0.11048E-01   -0.13428E-01  4000   0.166E+00    0.222E+00
DAV:   5    -0.648272129827E+03    0.27804E-02   -0.10910E-02  4260   0.420E-01    0.346E-01
DAV:   6    -0.648271372252E+03    0.75757E-03   -0.24096E-03  4384   0.244E-01    0.428E-01
DAV:   7    -0.648270947864E+03    0.42439E-03   -0.50769E-04  3864   0.722E-02    0.141E-01
DAV:   8    -0.648270729061E+03    0.21880E-03   -0.21335E-04  4832   0.815E-02    0.485E-02
DAV:   9    -0.648270687382E+03    0.41679E-04   -0.46516E-05  4096   0.277E-02    0.284E-02
DAV:  10    -0.648270631102E+03    0.56280E-04   -0.16358E-05  3640   0.182E-02    0.599E-03
DAV:  11    -0.648270638969E+03   -0.78673E-05   -0.60084E-06  2704   0.821E-03    0.514E-03
DAV:  12    -0.648270636602E+03    0.23673E-05   -0.51870E-07  1968   0.473E-03
```

For each point the next listing has VASP's last cycle, its energy in eV and its stress, and then the largest force. The stress is in kbar, in the order xx, yy, zz, xy, yz, zx, and is positive in compression. Below, stresses are multiplied by −0.1, to be in GPa and positive in tension, and are put in the order xx, yy, zz, yz, xz, xy.

```
point 1
DAV:  12    -0.648270636602E+03    0.23673E-05   -0.51870E-07  1968   0.473E-03
   1 F= -.64827064E+03 E0= -.64827064E+03  d E =-.431024E-37
  in kB      -2.79035    -2.34292    -0.15774     0.00000     0.00000    -0.08610
  largest force 30.1 meV/Å
point 2
DAV:  10    -0.648235022397E+03   -0.17967E-05   -0.86783E-06  2656   0.958E-03
   1 F= -.64823502E+03 E0= -.64823502E+03  d E =-.979667E-15
  in kB       4.55991     5.04510     7.40849     0.00000     0.00000    -0.10034
  largest force 22.6 meV/Å
point 3
DAV:  13    -0.648275974465E+03    0.68879E-06   -0.23427E-07  1752   0.260E-03
   1 F= -.64827597E+03 E0= -.64827597E+03  d E =-.275816E-30
  in kB      -0.48618    -0.53678    -0.67239     0.00000     0.00000     0.00504
  largest force 19.1 meV/Å
point 4
DAV:   9    -0.648276385989E+03   -0.19463E-05   -0.20574E-06  1808   0.762E-03
   1 F= -.64827639E+03 E0= -.64827639E+03  d E =-.131432E-30
  in kB      -0.25513    -0.30945    -0.57567     0.00000     0.00000    -0.01378
  largest force 12.7 meV/Å
point 5
DAV:   8    -0.648276635188E+03    0.19770E-05   -0.85114E-07  1784   0.486E-03
   1 F= -.64827664E+03 E0= -.64827664E+03  d E =-.434923E-30
  in kB      -0.52620    -0.52030    -0.52711     0.00000     0.00000    -0.00539
  largest force 5.4 meV/Å
point 6
DAV:   5    -0.648276634800E+03    0.21207E-06   -0.14182E-07  1584   0.193E-03
   1 F= -.64827663E+03 E0= -.64827663E+03  d E =-.477759E-30
  in kB      -0.53611    -0.52841    -0.52869    -0.00000    -0.00000    -0.00454
  largest force 5.4 meV/Å
point 7
DAV:   6    -0.648276616361E+03   -0.23584E-05   -0.19682E-05  3704   0.119E-02
   1 F= -.64827662E+03 E0= -.64827662E+03  d E =-.309366E-30
  in kB      -0.58263    -0.52396    -0.55222     0.00000    -0.00000     0.03777
  largest force 8.7 meV/Å
point 8
DAV:   6    -0.648276671243E+03    0.23582E-05   -0.10774E-05  2856   0.894E-03
   1 F= -.64827667E+03 E0= -.64827667E+03  d E =-.603536E-30
  in kB      -0.55907    -0.53242    -0.56464     0.00000    -0.00000     0.00336
  largest force 2.1 meV/Å
point 9
DAV:   5    -0.648276668092E+03    0.25850E-06   -0.16241E-07  1536   0.220E-03
   1 F= -.64827667E+03 E0= -.64827667E+03  d E =-.703823E-30
  in kB      -0.54570    -0.51860    -0.55118     0.00000    -0.00000     0.00306
  largest force 1.9 meV/Å
```

The last point's cell, and its atoms' positions in Å and forces in eV/Å, follow. The atoms are in the order 12 F, 24 Na, 6 Sr and 12 Te.

```
  volume of cell :     1196.22
      direct lattice vectors                 reciprocal lattice vectors
    -0.000000000 -4.642772589 -0.000000000     0.000000000 -0.215388538  0.000000000
    13.895016822 -0.000000000 -0.014283415     0.071985309 -0.000000000  0.016597874
    -4.276478170  0.000000000 18.547170580     0.000055437 -0.000000000  0.053929362

 POSITION                                       TOTAL-FORCE (eV/Angst)
 -----------------------------------------------------------------------------------
      4.71093     -2.32139     18.47448        -0.000485      0.000000      0.000173
      2.15645      0.00000      1.28237        -0.000294     -0.000000     -0.000731
      9.22307     -2.32139      9.18682         0.000429     -0.000000     -0.000486
      4.59710     -2.32139     13.94979         0.000420      0.000000      0.000099
      9.17769     -2.32139     18.37043         0.000995     -0.000000     -0.000647
      7.02296      0.00000      1.31255         0.000294      0.000000      0.000010
     -0.02048     -2.32139      9.29039        -0.000404      0.000000      0.000645
      9.22077     -2.32139     13.85235        -0.000206      0.000000      0.001416
     -0.00364     -2.32139     18.41102        -0.000403      0.000000      0.000796
     11.42493      0.00000      1.23656        -0.000437      0.000000      0.000446
      4.56352     -2.32139      9.30116         0.000995     -0.000000     -0.000705
     -0.04138     -2.32139     13.91131        -0.001367      0.000000      0.001194
     -0.28206      0.00000     18.43780         0.000618     -0.000000     -0.000103
      9.22090      0.00000      9.37384         0.000032      0.000000      0.000325
      2.36039     -2.32139      0.98070         0.000912      0.000000      0.001650
      4.60700      0.00000     13.96277        -0.000223     -0.000000     -0.000438
      2.27984     -2.32139     13.99260        -0.000624      0.000000      0.000643
      9.21334     -2.32139     11.58392         0.000771      0.000000      0.000324
      4.71746     -2.32139     16.25832         0.000405     -0.000000     -0.000677
      6.81491     -2.32139      9.33058        -0.000950      0.000000      0.000547
      0.04597     -2.32139      6.67163         0.001536     -0.000000     -0.000551
      9.21658      0.00000      0.36898         0.000250     -0.000000     -0.000168
      0.01322      0.00000      9.24759         0.000187     -0.000000     -0.000008
      9.21085      0.00000     13.88846         0.000176     -0.000000     -0.000536
      6.91357     -2.32139     13.92283        -0.000492     -0.000000     -0.001020
      0.01581     -2.32139     11.59425        -0.000488      0.000000      0.001325
      9.24270     -2.32139     16.14745        -0.000837      0.000000      0.000305
     11.62106     -2.32139      9.30785         0.000089     -0.000000     -0.000402
      4.50306     -2.32139      6.70169         0.000145     -0.000000     -0.000623
      4.52673      0.00000      9.26921        -0.000150      0.000000      0.000266
     11.20395     -2.32139      0.32362        -0.000138     -0.000000     -0.000503
     -0.03879      0.00000     13.92000         0.000100     -0.000000     -0.000407
     -2.36468     -2.32139     13.87815        -0.000528     -0.000000     -0.000382
      4.54254     -2.32139     11.61947        -0.000318     -0.000000     -0.001082
     -0.15222     -2.32139     16.19427         0.000414      0.000000      0.001192
      2.27376     -2.32139      9.24212         0.000330      0.000000      0.000027
      2.28156      0.00000      3.80996        -0.000105     -0.000000     -0.000035
      9.21636     -2.32139      6.67342        -0.000239      0.000000      0.000062
      6.84918      0.00000      3.75281        -0.000015      0.000000      0.000091
      6.64188     -2.32139      0.45703        -0.000034     -0.000000     -0.000033
     11.51461      0.00000      3.66355        -0.000291     -0.000000     -0.000032
     13.72291      0.00000      0.35264        -0.000330      0.000000      0.000523
      4.58711     -2.32139      3.34471         0.000382     -0.000000     -0.000103
      6.89329      0.00000      7.06119         0.000267     -0.000000     -0.000116
      6.89968      0.00000     11.59269         0.000036     -0.000000     -0.000410
      2.26855      0.00000     16.34511        -0.000475     -0.000000     -0.000015
      9.17722     -2.32139      3.36781         0.000172      0.000000      0.000034
     11.54606      0.00000      7.00247         0.000247     -0.000000     -0.000207
     -2.35444      0.00000     11.57654         0.000053      0.000000      0.000027
      6.96426      0.00000     16.24397         0.000043     -0.000000     -0.000209
     -0.04426     -2.32139      3.25799         0.000027     -0.000000     -0.000213
      2.26940      0.00000      7.03729         0.000118     -0.000000     -0.000192
      2.27979      0.00000     11.65884        -0.000049     -0.000000     -0.000174
     -2.39548      0.00000     16.17079        -0.000558     -0.000000     -0.000912
 -----------------------------------------------------------------------------------
    total drift:                                0.019137     -0.000000      0.004610
```

This is the unstrained structure of polymorph F2. Reduced by its symmetry, with the conventional cell in Å and degrees and one atom of each site, it is:

```
Pm; a 13.895, b 4.643, c 19.034, α 90.0, β 103.0, γ 90.0
Na 1a 0.286 0.000 0.994
Na 1a 0.819 0.000 0.506
Na 1b 0.186 0.500 0.053
Na 1a 0.563 0.000 0.753
Na 1b 0.396 0.500 0.755
Na 1b 0.855 0.500 0.625
Na 1b 0.609 0.500 0.877
Na 1b 0.645 0.500 0.504
Na 1b 0.114 0.500 0.360
Na 1a 0.670 0.000 0.020
Na 1a 0.154 0.000 0.499
Na 1a 0.894 0.000 0.750
Na 1b 0.729 0.500 0.751
Na 1b 0.194 0.500 0.625
Na 1b 0.933 0.500 0.871
Na 1b 0.991 0.500 0.503
Na 1b 0.435 0.500 0.362
Na 1a 0.480 0.000 0.500
Na 1b 0.812 0.500 0.018
Na 1a 0.228 0.000 0.751
Na 1b 0.060 0.500 0.748
Na 1b 0.520 0.500 0.627
Na 1b 0.258 0.500 0.873
Na 1b 0.317 0.500 0.499
Sr 1a 0.227 0.000 0.206
Sr 1b 0.774 0.500 0.360
Sr 1a 0.555 0.000 0.203
Sr 1b 0.486 0.500 0.025
Sr 1a 0.890 0.000 0.198
Sr 1a 0.994 0.000 0.020
Te 1b 0.386 0.500 0.181
Te 1a 0.613 0.000 0.381
Te 1a 0.689 0.000 0.626
Te 1a 0.435 0.000 0.882
Te 1b 0.717 0.500 0.182
Te 1a 0.947 0.000 0.378
Te 1a 0.023 0.000 0.624
Te 1a 0.771 0.000 0.876
Te 1b 0.051 0.500 0.176
Te 1a 0.280 0.000 0.380
Te 1a 0.358 0.000 0.629
Te 1a 0.096 0.000 0.872
F 1b 0.646 0.500 0.997
F 1a 0.177 0.000 0.069
F 1b 0.816 0.500 0.496
F 1b 0.562 0.500 0.753
F 1b 0.966 0.500 0.991
F 1a 0.527 0.000 0.071
F 1b 0.153 0.500 0.501
F 1b 0.894 0.500 0.748
F 1b 0.305 0.500 0.993
F 1a 0.843 0.000 0.067
F 1b 0.483 0.500 0.502
F 1b 0.228 0.500 0.750
Na has 5 to 8 Te/F at 2.21–3.79 Å; Sr has 6 to 8 Te/F at 2.40–3.71 Å.
```

Tensors and directions refer to the frame that has x along a and y along b. In it the conventional cell's vectors, in Å, are:

```
a = 13.8950 0.0000 -0.0143
b = 0.0000 4.6428 0.0000
c = -4.2765 0.0000 18.5472
```

### The strained cells

Hooke's law in Voigt's notation is σ = C ε, where the indices 1 to 6 stand for xx, yy, zz, yz, xz and xy, and a shear is the engineering strain, twice the tensor's entry. The symmetry of this cell leaves 13 independent constants. Each strain gives six stresses, and 4 strains fix them all. Each is taken with both signs, and half the difference of the two stresses is used, which cancels the stress at rest and the term of second order. In each run the first point has the atoms carried along by the strain, and the later ones relax them at a fixed cell. The last geometry is calculated again, from its own orbitals, since the stress settles later than the energy. The forces' change between such repeats is their noise, and can take them a little over the limit.

Strain 1 is ε₁ = 1%.

```
point 1
DAV:  14    -0.648248940166E+03   -0.57553E-06   -0.42659E-07  1896   0.278E-03
   1 F= -.64824894E+03 E0= -.64824894E+03  d E =-.251658E-23
  in kB      -7.87400    -2.86885    -2.23483     0.00000     0.00000     0.14527
  largest force 49.4 meV/Å
point 2
DAV:   9    -0.648252767675E+03    0.11847E-05   -0.98371E-07  1980   0.866E-03
   1 F= -.64825277E+03 E0= -.64825277E+03  d E =-.357949E-17
  in kB      -6.79672    -3.29760    -2.34642     0.00000     0.00000     0.21807
  largest force 14.3 meV/Å
point 3
DAV:   8    -0.648252602532E+03   -0.18350E-06   -0.12144E-06  2072   0.606E-03
   1 F= -.64825260E+03 E0= -.64825260E+03  d E =-.391514E-16
  in kB      -6.67284    -3.18479    -2.25558     0.00000     0.00000     0.30672
  largest force 16.5 meV/Å
point 4
DAV:   8    -0.648252984834E+03    0.19653E-05   -0.79012E-07  1888   0.520E-03
   1 F= -.64825298E+03 E0= -.64825298E+03  d E =-.217701E-15
  in kB      -6.74656    -3.21851    -2.28297     0.00000     0.00000     0.25284
  largest force 13.7 meV/Å
point 5
DAV:  14    -0.648253004308E+03    0.33599E-06   -0.11942E-08  1608   0.782E-04
   1 F= -.64825300E+03 E0= -.64825300E+03  d E =-.351909E-15
  in kB      -6.84625    -3.14047    -2.24904     0.00000     0.00000     0.25260
  largest force 9.6 meV/Å
point 6
DAV:  14    -0.648253020368E+03    0.13242E-07   -0.91612E-09  1536   0.411E-04
   1 F= -.64825302E+03 E0= -.64825302E+03  d E =-.493014E-15
  in kB      -6.83052    -3.14855    -2.28241     0.00000     0.00000     0.22950
  largest force 2.9 meV/Å
point 7
DAV:  14    -0.648253074545E+03   -0.27852E-07   -0.76552E-09  1536   0.361E-04
   1 F= -.64825307E+03 E0= -.64825307E+03  d E =-.407489E-15
  in kB      -6.78453    -3.17139    -2.24832     0.00000     0.00000     0.25461
  largest force 3.1 meV/Å
point 8
DAV:  14    -0.648253058530E+03   -0.12558E-07   -0.53668E-09  1536   0.366E-04
   1 F= -.64825306E+03 E0= -.64825306E+03  d E =-.452478E-15
  in kB      -6.80471    -3.15972    -2.27074     0.00000     0.00000     0.24014
  largest force 1.7 meV/Å
point 9
DAV:  14    -0.648253058276E+03    0.58208E-10   -0.35501E-10  1524   0.812E-05
   1 F= -.64825306E+03 E0= -.64825306E+03  d E =-.452850E-15
  in kB      -6.80489    -3.15987    -2.27088     0.00000     0.00000     0.24013
  largest force 1.7 meV/Å
```

The last point's cell, positions and forces are:

```
  volume of cell :     1208.18
      direct lattice vectors                 reciprocal lattice vectors
    -0.000000000 -4.642772600  0.000000000     0.000000000 -0.215388537  0.000000000
    14.033967000 -0.000000000 -0.014283400     0.071272583  0.000000000  0.016597874
    -4.319243000  0.000000000 18.547170600     0.000054888  0.000000000  0.053929362

 POSITION                                       TOTAL-FORCE (eV/Angst)
 -----------------------------------------------------------------------------------
      4.74245     -2.32139     18.47447         0.000059      0.000000      0.000077
      2.17608      0.00000      1.28291         0.000000     -0.000000     -0.000024
      9.31864     -2.32139      9.19194         0.000008     -0.000000      0.000052
      4.63937     -2.32139     13.94928         0.000026      0.000000      0.000027
      9.24269     -2.32139     18.36885         0.000532     -0.000000      0.000109
      7.10047      0.00000      1.31267        -0.000231     -0.000000      0.000046
     -0.01967     -2.32139      9.28944        -0.000027     -0.000000     -0.000083
      9.31224     -2.32139     13.85413         0.000126     -0.000000      0.000186
      0.00427     -2.32139     18.40928        -0.000127      0.000000     -0.000101
     11.54693      0.00000      1.23755        -0.000186     -0.000000     -0.000030
      4.61232     -2.32139      9.29723        -0.000034     -0.000000      0.000059
     -0.04516     -2.32139     13.91053        -0.000043     -0.000000      0.000051
     -0.28768      0.00000     18.44085        -0.001429      0.000000     -0.000892
      9.31537      0.00000      9.38496         0.000054      0.000000      0.000012
      2.39868     -2.32139      0.97272         0.000040      0.000000     -0.000102
      4.65029      0.00000     13.96364         0.000076     -0.000000      0.000113
      2.29985     -2.32139     13.99202        -0.000218     -0.000000     -0.000329
      9.30615     -2.32139     11.58450         0.000115      0.000000      0.000697
      4.75530     -2.32139     16.25709        -0.000499      0.000000      0.000075
      6.88024     -2.32139      9.33053         0.000303      0.000000      0.000190
      0.04923     -2.32139      6.67210         0.000400      0.000000     -0.000062
      9.30686      0.00000      0.41717         0.000016      0.000000     -0.000082
      0.01283      0.00000      9.24346         0.000009     -0.000000     -0.000066
      9.30229      0.00000     13.89035         0.000011     -0.000000      0.000124
      6.98219     -2.32139     13.92163         0.000206     -0.000000      0.000629
      0.01924     -2.32139     11.59418         0.000166      0.000000     -0.000497
      9.33411     -2.32139     16.14815         0.000478      0.000000      0.000173
     11.74396     -2.32139      9.30960        -0.000008     -0.000000      0.000038
      4.55118     -2.32139      6.70315         0.000335      0.000000      0.000040
      4.57595      0.00000      9.25936         0.000187      0.000000      0.000043
     11.30112     -2.32139      0.26410        -0.000243     -0.000000      0.000156
     -0.04030      0.00000     13.91774        -0.000349      0.000000     -0.000452
     -2.39057     -2.32139     13.88030        -0.000128      0.000000     -0.000135
      4.58527     -2.32139     11.61869         0.000443     -0.000000      0.000168
     -0.15663     -2.32139     16.19198         0.000195     -0.000000     -0.000703
      2.29943     -2.32139      9.24200        -0.000122     -0.000000      0.000052
      2.31348      0.00000      3.80649        -0.000059      0.000000      0.000105
      9.31284     -2.32139      6.68024        -0.000004      0.000000      0.000016
      6.92335      0.00000      3.75153         0.000015     -0.000000      0.000065
      6.70640     -2.32139      0.44297        -0.000100     -0.000000      0.000118
     11.63531      0.00000      3.66077        -0.000100      0.000000      0.000138
     13.85639      0.00000      0.36977         0.000300      0.000000     -0.000077
      4.64136     -2.32139      3.34130        -0.000015      0.000000      0.000007
      6.97466      0.00000      7.06326        -0.000022     -0.000000     -0.000056
      6.96925      0.00000     11.59377         0.000013      0.000000      0.000050
      2.27923      0.00000     16.34009        -0.000114      0.000000      0.000029
      9.27469     -2.32139      3.37083        -0.000073      0.000000      0.000007
     11.65677      0.00000      7.00543        -0.000035      0.000000      0.000016
     -2.37770      0.00000     11.57985         0.000006      0.000000      0.000107
      7.02507      0.00000     16.24328         0.000005      0.000000     -0.000058
     -0.03306     -2.32139      3.26165        -0.000008     -0.000000      0.000036
      2.29506      0.00000      7.03882         0.000014      0.000000     -0.000015
      2.30296      0.00000     11.65722         0.000040      0.000000      0.000004
     -2.42507      0.00000     16.18034        -0.000009      0.000000     -0.000049
 -----------------------------------------------------------------------------------
    total drift:                                0.013766     -0.000000      0.000424
```

Strain 1 reversed is ε₁ = −1%.

```
point 1
DAV:  12    -0.648247401716E+03    0.16048E-05   -0.58467E-07  1968   0.494E-03
   1 F= -.64824740E+03 E0= -.64824740E+03  d E =-.144496E-13
  in kB       7.33586     1.99476     1.22457     0.00000     0.00000    -0.16980
  largest force 55.5 meV/Å
point 2
DAV:   8    -0.648251368968E+03    0.17502E-05   -0.54781E-06  2720   0.123E-02
   1 F= -.64825137E+03 E0= -.64825137E+03  d E =-.326321E-11
  in kB       5.77094     2.28729     1.23079     0.00000     0.00000    -0.30922
  largest force 25.3 meV/Å
point 3
DAV:  10    -0.648251077646E+03    0.26629E-06   -0.15806E-06  1880   0.569E-03
   1 F= -.64825108E+03 E0= -.64825108E+03  d E =-.505231E-35
  in kB       5.76589     2.38166     1.13390     0.00000     0.00000    -0.42799
  largest force 21.3 meV/Å
point 4
DAV:   7    -0.648251846919E+03   -0.22040E-05   -0.87998E-06  2864   0.104E-02
   1 F= -.64825185E+03 E0= -.64825185E+03  d E =-.114898E-35
  in kB       5.89220     2.34459     1.24778     0.00000     0.00000    -0.34296
  largest force 9.8 meV/Å
point 5
DAV:  14    -0.648251874551E+03   -0.97207E-08   -0.24733E-08  1600   0.114E-03
   1 F= -.64825187E+03 E0= -.64825187E+03  d E =-.199585E-35
  in kB       6.07791     2.32751     1.27142     0.00000     0.00000    -0.33600
  largest force 15.0 meV/Å
point 6
DAV:  14    -0.648251996835E+03    0.96625E-08   -0.70349E-09  1560   0.440E-04
   1 F= -.64825200E+03 E0= -.64825200E+03  d E =-.102136E-35
  in kB       6.06589     2.32751     1.26122     0.00000     0.00000    -0.34495
  largest force 6.8 meV/Å
point 7
DAV:  14    -0.648252024250E+03   -0.48021E-08   -0.69950E-09  1536   0.455E-04
   1 F= -.64825202E+03 E0= -.64825202E+03  d E =-.208332E-35
  in kB       6.04536     2.33164     1.28417     0.00000     0.00000    -0.34702
  largest force 8.0 meV/Å
point 8
DAV:  14    -0.648251980527E+03   -0.20082E-08   -0.78458E-09  1560   0.335E-04
   1 F= -.64825198E+03 E0= -.64825198E+03  d E =-.279231E-35
  in kB       6.03135     2.34437     1.24367     0.00000     0.00000    -0.37776
  largest force 7.4 meV/Å
point 9
DAV:  14    -0.648251999693E+03    0.30486E-08   -0.75171E-09  1536   0.351E-04
   1 F= -.64825200E+03 E0= -.64825200E+03  d E =-.203717E-35
  in kB       6.05273     2.32957     1.24801     0.00000     0.00000    -0.36856
  largest force 4.9 meV/Å
point 10
DAV:  14    -0.648251999737E+03   -0.28958E-08   -0.32970E-10  1536   0.783E-05
   1 F= -.64825200E+03 E0= -.64825200E+03  d E =-.203877E-35
  in kB       6.05266     2.32954     1.24793     0.00000     0.00000    -0.36859
  largest force 4.9 meV/Å
```

The last point's cell, positions and forces are:

```
  volume of cell :     1184.26
      direct lattice vectors                 reciprocal lattice vectors
     0.000000000 -4.642772600  0.000000000     0.000000000 -0.215388537  0.000000000
    13.756066600  0.000000000 -0.014283400     0.072712433  0.000000000  0.016597874
    -4.233713400 -0.000000000 18.547170600     0.000055997  0.000000000  0.053929362

 POSITION                                       TOTAL-FORCE (eV/Angst)
 -----------------------------------------------------------------------------------
      4.67194     -2.32139     18.47345         0.001131      0.000000      0.000020
      2.13267      0.00000      1.28154        -0.000114     -0.000000     -0.000691
      9.13342     -2.32139      9.18263         0.000034      0.000000     -0.000308
      4.55775     -2.32139     13.94972         0.000140      0.000000     -0.000048
      9.10645     -2.32139     18.37154         0.001218     -0.000000     -0.000221
      6.93796      0.00000      1.31599        -0.000514     -0.000000     -0.000195
     -0.02206     -2.32139      9.29273        -0.000151     -0.000000      0.000346
      9.13681     -2.32139     13.84959         0.000227      0.000000      0.000045
     -0.01055     -2.32139     18.41383        -0.000778      0.000000      0.000137
     11.29401      0.00000      1.23472        -0.001355     -0.000000     -0.000362
      4.51650     -2.32139      9.30207        -0.000042      0.000000     -0.000092
     -0.03041     -2.32139     13.91374         0.000611     -0.000000     -0.000040
     -0.27292      0.00000     18.44196         0.000490      0.000000     -0.001572
      9.13263      0.00000      9.36717        -0.000439      0.000000      0.000437
      2.31932     -2.32139      0.98023         0.000889     -0.000000      0.001853
      4.56490      0.00000     13.96243         0.000182     -0.000000      0.000000
      2.26634     -2.32139     13.99607        -0.001170      0.000000      0.000726
      9.13287     -2.32139     11.58234        -0.000611     -0.000000      0.000765
      4.67683     -2.32139     16.25911         0.002537     -0.000000     -0.001051
      6.75367     -2.32139      9.33165        -0.000196      0.000000      0.000081
      0.03371     -2.32139      6.66806         0.000539      0.000000      0.000431
      9.11359      0.00000      0.31799        -0.001440      0.000000      0.000309
      0.00849      0.00000      9.25394         0.000096     -0.000000     -0.000247
      9.12719      0.00000     13.88194        -0.000257     -0.000000      0.000264
      6.85108     -2.32139     13.92016        -0.000635      0.000000     -0.001280
      0.01615     -2.32139     11.59521        -0.001509     -0.000000      0.001068
      9.15571     -2.32139     16.14595         0.004050      0.000000     -0.000919
     11.50094     -2.32139      9.30537        -0.000804     -0.000000      0.000473
      4.44792     -2.32139      6.70234         0.001378      0.000000      0.000250
      4.47884      0.00000      9.27350         0.000462     -0.000000     -0.000523
     11.09424     -2.32139      0.38092         0.004449      0.000000      0.002059
     -0.02277      0.00000     13.92052        -0.001984     -0.000000     -0.001093
     -2.33030     -2.32139     13.88123        -0.002179      0.000000      0.003380
      4.50408     -2.32139     11.61956        -0.001034     -0.000000     -0.001129
     -0.14207     -2.32139     16.19851         0.000242     -0.000000     -0.000342
      2.24647     -2.32139      9.24009         0.000020      0.000000     -0.000225
      2.24303      0.00000      3.81173        -0.000390     -0.000000     -0.000241
      9.11930     -2.32139      6.66767        -0.000165     -0.000000     -0.000360
      6.76831      0.00000      3.75875        -0.000347     -0.000000      0.000039
      6.57422     -2.32139      0.47694        -0.000104     -0.000000      0.000392
     11.38746      0.00000      3.66451        -0.000247     -0.000000     -0.000073
     13.58156      0.00000      0.33476        -0.000638     -0.000000     -0.000618
      4.52689     -2.32139      3.34913        -0.000163     -0.000000     -0.000249
      6.81347      0.00000      7.06137        -0.000227     -0.000000     -0.000107
      6.83582      0.00000     11.59041        -0.000145     -0.000000     -0.000061
      2.25939      0.00000     16.35246        -0.000251     -0.000000     -0.000191
      9.07295     -2.32139      3.36597        -0.000218     -0.000000     -0.000379
     11.43459      0.00000      6.99857         0.000086     -0.000000     -0.000104
     -2.32422      0.00000     11.57475        -0.000189     -0.000000     -0.000035
      6.90347      0.00000     16.24079        -0.000076     -0.000000      0.000205
     -0.06169     -2.32139      3.25247        -0.000044     -0.000000     -0.000090
      2.23956      0.00000      7.03501        -0.000067     -0.000000     -0.000129
      2.26129      0.00000     11.65935        -0.000214     -0.000000     -0.000149
     -2.36188      0.00000     16.16373        -0.000084     -0.000000     -0.000156
 -----------------------------------------------------------------------------------
    total drift:                                0.002867     -0.000000     -0.006539
```

Strain 2 is ε₂ = 1%.

```
point 1
DAV:  12    -0.648249754163E+03    0.22433E-05   -0.78866E-07  1984   0.623E-03
   1 F= -.64824975E+03 E0= -.64824975E+03  d E =-.885522E-36
  in kB      -2.90060    -7.73789    -2.14015     0.00000     0.00000    -0.00616
  largest force 53.9 meV/Å
point 2
DAV:   7    -0.648251354954E+03    0.21520E-05   -0.22431E-05  3752   0.169E-02
   1 F= -.64825135E+03 E0= -.64825135E+03  d E =-.183303E-30
  in kB      -3.24281    -7.20581    -2.09852     0.00000     0.00000    -0.09635
  largest force 14.7 meV/Å
point 3
DAV:  10    -0.648250484620E+03    0.26155E-05   -0.15215E-06  1872   0.615E-03
   1 F= -.64825048E+03 E0= -.64825048E+03  d E =-.225236E-29
  in kB      -3.28231    -7.06508    -2.23978     0.00000     0.00000    -0.24272
  largest force 26.0 meV/Å
point 4
DAV:   7    -0.648251602549E+03   -0.19959E-05   -0.19194E-05  3348   0.135E-02
   1 F= -.64825160E+03 E0= -.64825160E+03  d E =-.506102E-29
  in kB      -3.24118    -7.25186    -2.15651     0.00000     0.00000    -0.11604
  largest force 9.1 meV/Å
point 5
DAV:  14    -0.648251574862E+03    0.41575E-07   -0.78255E-09  1632   0.445E-04
   1 F= -.64825157E+03 E0= -.64825157E+03  d E =-.429727E-27
  in kB      -3.16321    -7.26713    -2.11151     0.00000     0.00000    -0.11744
  largest force 7.1 meV/Å
point 6
DAV:  14    -0.648251645897E+03    0.72177E-08   -0.79786E-09  1536   0.392E-04
   1 F= -.64825165E+03 E0= -.64825165E+03  d E =-.224111E-26
  in kB      -3.16666    -7.24789    -2.10815     0.00000     0.00000    -0.09759
  largest force 3.8 meV/Å
point 7
DAV:  14    -0.648251641784E+03    0.33106E-08   -0.83420E-09  1536   0.468E-04
   1 F= -.64825164E+03 E0= -.64825164E+03  d E =-.721674E-26
  in kB      -3.16900    -7.23467    -2.10966     0.00000     0.00000    -0.10938
  largest force 3.9 meV/Å
point 8
DAV:  14    -0.648251658669E+03   -0.14406E-08   -0.58166E-09  1536   0.297E-04
   1 F= -.64825166E+03 E0= -.64825166E+03  d E =-.599160E-26
  in kB      -3.17253    -7.23905    -2.10487     0.00000     0.00000    -0.10040
  largest force 1.3 meV/Å
point 9
DAV:  14    -0.648251658649E+03    0.69995E-08   -0.32772E-10  1524   0.949E-05
   1 F= -.64825166E+03 E0= -.64825166E+03  d E =-.631899E-26
  in kB      -3.17297    -7.23954    -2.10528     0.00000     0.00000    -0.10040
  largest force 1.3 meV/Å
```

The last point's cell, positions and forces are:

```
  volume of cell :     1208.18
      direct lattice vectors                 reciprocal lattice vectors
    -0.000000000 -4.689200300  0.000000000     0.000000000 -0.213255979  0.000000000
    13.895016800  0.000000000 -0.014283400     0.071985309  0.000000000  0.016597874
    -4.276478200 -0.000000000 18.547170600     0.000055437  0.000000000  0.053929362

 POSITION                                       TOTAL-FORCE (eV/Angst)
 -----------------------------------------------------------------------------------
      4.70810     -2.34460     18.46965         0.000036     -0.000000     -0.000168
      2.14810      0.00000      1.27973         0.000029     -0.000000      0.000223
      9.22448     -2.34460      9.18826        -0.000043      0.000000     -0.000058
      4.59969     -2.34460     13.94930        -0.000021     -0.000000     -0.000070
      9.17703     -2.34460     18.37502        -0.000404     -0.000000     -0.000113
      7.01667      0.00000      1.31142        -0.000091      0.000000      0.000036
     -0.01712     -2.34460      9.29109         0.000044     -0.000000      0.000009
      9.22371     -2.34460     13.85138        -0.000212     -0.000000     -0.000223
     -0.00307     -2.34460     18.41292        -0.000003      0.000000      0.000113
     11.41934      0.00000      1.23662        -0.000031      0.000000     -0.000083
      4.56483     -2.34460      9.30041         0.000026     -0.000000     -0.000110
     -0.03833     -2.34460     13.91369        -0.000025     -0.000000      0.000026
     -0.28134      0.00000     18.43846         0.000141     -0.000000      0.000470
      9.22238      0.00000      9.37158         0.000297      0.000000      0.000024
      2.35658     -2.34460      0.98302        -0.000939      0.000000     -0.000907
      4.60900      0.00000     13.96219         0.000296     -0.000000      0.000039
      2.28272     -2.34460     13.99712        -0.000299     -0.000000      0.000508
      9.21591     -2.34460     11.58227         0.000133      0.000000      0.000083
      4.72508     -2.34460     16.25565        -0.000105      0.000000     -0.000088
      6.81594     -2.34460      9.32933         0.000021     -0.000000     -0.000117
      0.04772     -2.34460      6.67252        -0.000127     -0.000000      0.000042
      9.20099      0.00000      0.32925        -0.000146      0.000000      0.000311
      0.01565      0.00000      9.25037         0.000122     -0.000000     -0.000017
      9.21684      0.00000     13.88383         0.000208      0.000000      0.000123
      6.91653     -2.34460     13.91815        -0.000015     -0.000000      0.000092
      0.02186     -2.34460     11.59625         0.000277      0.000000      0.000040
      9.24204     -2.34460     16.14821         0.000625      0.000000      0.000240
     11.62433     -2.34460      9.30971        -0.000151      0.000000      0.000297
      4.50284     -2.34460      6.70504         0.000006     -0.000000     -0.000111
      4.53166      0.00000      9.27251         0.000072      0.000000      0.000144
     11.19754     -2.34460      0.36249        -0.000051     -0.000000     -0.000134
     -0.03631      0.00000     13.92029        -0.000010      0.000000      0.000040
     -2.36218     -2.34460     13.87852         0.000069      0.000000     -0.000175
      4.53982     -2.34460     11.61929         0.000077     -0.000000     -0.000041
     -0.15102     -2.34460     16.19755         0.000133     -0.000000     -0.000109
      2.27602     -2.34460      9.23679         0.000465     -0.000000     -0.000001
      2.27546      0.00000      3.80337        -0.000126     -0.000000     -0.000060
      9.21725     -2.34460      6.67676         0.000004      0.000000      0.000024
      6.84702      0.00000      3.75022        -0.000058      0.000000      0.000035
      6.64174     -2.34460      0.46892         0.000021      0.000000      0.000016
     11.50918      0.00000      3.66243        -0.000099     -0.000000      0.000044
     13.71323      0.00000      0.33476         0.000002      0.000000     -0.000238
      4.58489     -2.34460      3.35144        -0.000033      0.000000      0.000008
      6.90082      0.00000      7.06227        -0.000057      0.000000      0.000025
      6.90157      0.00000     11.59137         0.000046      0.000000      0.000030
      2.27195      0.00000     16.35038         0.000077      0.000000     -0.000039
      9.17302     -2.34460      3.36852         0.000024     -0.000000      0.000095
     11.54013      0.00000      7.00481         0.000030      0.000000     -0.000031
     -2.35095      0.00000     11.57612        -0.000048      0.000000     -0.000024
      6.96738      0.00000     16.23975        -0.000068      0.000000     -0.000135
     -0.05079     -2.34460      3.26035        -0.000082     -0.000000     -0.000007
      2.27101      0.00000      7.03796        -0.000004     -0.000000     -0.000034
      2.28225      0.00000     11.66098        -0.000030      0.000000     -0.000040
     -2.39373      0.00000     16.16588        -0.000006     -0.000000     -0.000006
 -----------------------------------------------------------------------------------
    total drift:                                0.009396     -0.000000      0.025465
```

Strain 2 reversed is ε₂ = −1%.

```
point 1
DAV:  12    -0.648247827492E+03    0.12137E-05   -0.56342E-07  1944   0.427E-03
   1 F= -.64824783E+03 E0= -.64824783E+03  d E =-.365760E-30
  in kB       1.96154     7.21446     1.10687     0.00000     0.00000     0.01647
  largest force 59.6 meV/Å
point 2
DAV:   8    -0.648249471446E+03   -0.10862E-05   -0.76485E-06  2776   0.168E-02
   1 F= -.64824947E+03 E0= -.64824947E+03  d E =-.385703E-27
  in kB       2.32599     6.46346     1.16667     0.00000     0.00000     0.13434
  largest force 21.4 meV/Å
point 3
DAV:   8    -0.648249785489E+03    0.22878E-06   -0.92230E-07  1968   0.609E-03
   1 F= -.64824979E+03 E0= -.64824979E+03  d E =-.232913E-26
  in kB       2.20659     6.55252     1.18912     0.00000     0.00000     0.15789
  largest force 15.5 meV/Å
point 4
DAV:   7    -0.648249877538E+03    0.60242E-06   -0.74093E-07  1816   0.439E-03
   1 F= -.64824988E+03 E0= -.64824988E+03  d E =-.611641E-26
  in kB       2.28095     6.67147     1.18446     0.00000     0.00000     0.13321
  largest force 6.3 meV/Å
point 5
DAV:  14    -0.648249909732E+03   -0.87603E-08   -0.98513E-09  1560   0.532E-04
   1 F= -.64824991E+03 E0= -.64824991E+03  d E =-.516388E-30
  in kB       2.28242     6.69267     1.20773     0.00000     0.00000     0.13081
  largest force 5.1 meV/Å
point 6
DAV:  14    -0.648249910252E+03    0.10332E-08   -0.59801E-09  1536   0.337E-04
   1 F= -.64824991E+03 E0= -.64824991E+03  d E =-.542513E-30
  in kB       2.27682     6.67032     1.20117     0.00000     0.00000     0.12098
  largest force 1.2 meV/Å
point 7
DAV:  14    -0.648249910140E+03    0.56025E-09   -0.30767E-10  1536   0.797E-05
   1 F= -.64824991E+03 E0= -.64824991E+03  d E =-.552140E-30
  in kB       2.27686     6.67036     1.20123     0.00000     0.00000     0.12097
  largest force 1.2 meV/Å
```

The last point's cell, positions and forces are:

```
  volume of cell :     1184.26
      direct lattice vectors                 reciprocal lattice vectors
    -0.000000000 -4.596344900 -0.000000000     0.000000000 -0.217564178  0.000000000
    13.895016800 -0.000000000 -0.014283400     0.071985309 -0.000000000  0.016597874
    -4.276478200  0.000000000 18.547170600     0.000055437 -0.000000000  0.053929362

 POSITION                                       TOTAL-FORCE (eV/Angst)
 -----------------------------------------------------------------------------------
      4.70835     -2.29817     18.47840         0.000090      0.000000     -0.000354
      2.16314      0.00000      1.28566         0.001023     -0.000000      0.000605
      9.22410     -2.29817      9.18410         0.000090     -0.000000     -0.000462
      4.59531     -2.29817     13.94977        -0.000042     -0.000000      0.000141
      9.17470     -2.29817     18.36547        -0.000612     -0.000000     -0.001017
      7.02406      0.00000      1.31557        -0.000293     -0.000000      0.000210
     -0.02026     -2.29817      9.29048         0.000078     -0.000000      0.000281
      9.21979     -2.29817     13.85317        -0.000104      0.000000      0.000155
     -0.00592     -2.29817     18.41000        -0.000464     -0.000000      0.000017
     11.42627      0.00000      1.23497         0.000256     -0.000000     -0.000441
      4.56516     -2.29817      9.30262         0.000337     -0.000000      0.000462
     -0.04348     -2.29817     13.90996        -0.000238      0.000000     -0.000006
     -0.28442      0.00000     18.43670         0.000673     -0.000000     -0.000279
      9.22128      0.00000      9.37520        -0.000098      0.000000      0.000422
      2.36584     -2.29817      0.98335        -0.000135     -0.000000     -0.000506
      4.60595      0.00000     13.96315        -0.000153      0.000000     -0.000367
      2.27827     -2.29817     13.98801        -0.000356     -0.000000      0.000659
      9.21312     -2.29817     11.58546        -0.000134     -0.000000     -0.000356
      4.70862     -2.29817     16.26051        -0.000561      0.000000     -0.000004
      6.81602     -2.29817      9.33248        -0.000353      0.000000     -0.000183
      0.04486     -2.29817      6.66845         0.000434      0.000000     -0.000365
      9.21694      0.00000      0.40414         0.000656      0.000000      0.000191
      0.01641      0.00000      9.24662        -0.000055     -0.000000      0.000034
      9.20855      0.00000     13.89207         0.000098      0.000000     -0.000152
      6.91249     -2.29817     13.92706        -0.000384      0.000000     -0.000242
      0.01143     -2.29817     11.59339         0.000144     -0.000000      0.000498
      9.24268     -2.29817     16.14755         0.000082     -0.000000     -0.000506
     11.62071     -2.29817      9.30415         0.000076      0.000000      0.000717
      4.50370     -2.29817      6.69797        -0.000331     -0.000000      0.000399
      4.52677      0.00000      9.26845        -0.000087     -0.000000     -0.000127
     11.20512     -2.29817      0.28242         0.000752      0.000000      0.000333
     -0.04158      0.00000     13.91999         0.000140     -0.000000      0.000063
     -2.36607     -2.29817     13.87765        -0.000304      0.000000      0.000053
      4.54722     -2.29817     11.61974        -0.000551     -0.000000     -0.000264
     -0.15366     -2.29817     16.19262        -0.000162     -0.000000      0.000436
      2.27575     -2.29817      9.24727        -0.000082     -0.000000     -0.000169
      2.28557      0.00000      3.81756         0.000103      0.000000      0.000203
      9.21740     -2.29817      6.66946         0.000057      0.000000     -0.000346
      6.84952      0.00000      3.75754        -0.000235      0.000000      0.000160
      6.63797     -2.29817      0.44709        -0.000331      0.000000     -0.000279
     11.51707      0.00000      3.66226         0.000050     -0.000000     -0.000034
     13.72965      0.00000      0.37127         0.001061     -0.000000      0.000238
      4.58779     -2.29817      3.33915        -0.000057      0.000000     -0.000305
      6.88788      0.00000      7.06058        -0.000215      0.000000     -0.000074
      6.90058      0.00000     11.59360        -0.000049      0.000000      0.000150
      2.26423      0.00000     16.34074        -0.000006      0.000000     -0.000185
      9.17868     -2.29817      3.36649        -0.000334      0.000000     -0.000024
     11.55453      0.00000      6.99850         0.000199      0.000000     -0.000009
     -2.35552      0.00000     11.57580         0.000046      0.000000      0.000298
      6.95979      0.00000     16.24606         0.000007      0.000000     -0.000242
     -0.03946     -2.29817      3.25565         0.000206      0.000000      0.000069
      2.27074      0.00000      7.03711         0.000082      0.000000     -0.000096
      2.27961      0.00000     11.65727         0.000012      0.000000      0.000065
     -2.39779      0.00000     16.17548        -0.000023      0.000000      0.000534
 -----------------------------------------------------------------------------------
    total drift:                                0.009470     -0.000000      0.004830
```

Strain 3 is ε₃ = 1%, ε₄ = 1.5%.

```
point 1
DAV:  12    -0.648230857366E+03    0.11027E-05   -0.47914E-07  1968   0.477E-03
   1 F= -.64823086E+03 E0= -.64823086E+03  d E =-.143440E-26
  in kB      -2.23368    -2.06627    -8.08883     0.02702    -3.02759     0.03462
  largest force 62.9 meV/Å
point 2
DAV:  13    -0.648236290869E+03    0.19631E-07   -0.46773E-07  1760   0.396E-03
   1 F= -.64823629E+03 E0= -.64823629E+03  d E =-.661489E-25
  in kB      -2.24499    -2.14350    -6.63492     0.08964    -2.43505     0.43844
  largest force 66.8 meV/Å
point 3
DAV:  11    -0.648237522740E+03   -0.43404E-06   -0.14732E-06  1856   0.674E-03
   1 F= -.64823752E+03 E0= -.64823752E+03  d E =-.866128E-24
  in kB      -2.17881    -2.16214    -7.01057     0.10507    -2.38773     0.19830
  largest force 27.0 meV/Å
point 4
DAV:   8    -0.648238106605E+03    0.58433E-07   -0.13711E-06  1960   0.586E-03
   1 F= -.64823811E+03 E0= -.64823811E+03  d E =-.301503E-23
  in kB      -2.27920    -2.20992    -7.21645     0.09142    -2.54747     0.21790
  largest force 19.4 meV/Å
point 5
DAV:  14    -0.648238431249E+03    0.22540E-06   -0.34005E-08  1640   0.168E-03
   1 F= -.64823843E+03 E0= -.64823843E+03  d E =-.389287E-23
  in kB      -2.19351    -2.19676    -7.01102     0.08789    -2.53513     0.28514
  largest force 15.6 meV/Å
point 6
DAV:  14    -0.648238644870E+03    0.34583E-07   -0.18941E-08  1600   0.849E-04
   1 F= -.64823864E+03 E0= -.64823864E+03  d E =-.204198E-23
  in kB      -2.18350    -2.19094    -6.98610     0.09725    -2.47270     0.28174
  largest force 7.5 meV/Å
point 7
DAV:  14    -0.648238566918E+03   -0.27037E-07   -0.11659E-08  1560   0.511E-04
   1 F= -.64823857E+03 E0= -.64823857E+03  d E =-.235105E-23
  in kB      -2.18696    -2.18583    -7.03231     0.09841    -2.47071     0.23429
  largest force 10.5 meV/Å
point 8
DAV:  14    -0.648238676148E+03   -0.86002E-08   -0.11331E-08  1536   0.451E-04
   1 F= -.64823868E+03 E0= -.64823868E+03  d E =-.259962E-23
  in kB      -2.18874    -2.18678    -7.01155     0.09573    -2.48385     0.26919
  largest force 2.2 meV/Å
point 9
DAV:  14    -0.648238676266E+03   -0.20373E-09   -0.26105E-10  1536   0.731E-05
   1 F= -.64823868E+03 E0= -.64823868E+03  d E =-.260318E-23
  in kB      -2.18870    -2.18674    -7.01148     0.09572    -2.48384     0.26924
  largest force 2.1 meV/Å
```

The last point's cell, positions and forces are:

```
  volume of cell :     1208.12
      direct lattice vectors                 reciprocal lattice vectors
     0.000000000 -4.642772600 -0.034820800     0.000000000 -0.215400534  0.001599509
    13.895016800 -0.000107100 -0.014426200     0.071985309 -0.000123258  0.016434454
    -4.276478200  0.139103800 18.732642300     0.000055437 -0.000400488  0.053398382

 POSITION                                       TOTAL-FORCE (eV/Angst)
 -----------------------------------------------------------------------------------
      4.70297     -2.20651     18.65031         0.000065      0.000304      0.000082
      2.16329     -4.62559      1.26029        -0.000098     -0.000280     -0.000336
      9.22455     -2.24503      9.24640        -0.000045      0.000260      0.000265
      4.59258     -2.22309     14.07888         0.000045      0.000030     -0.000002
      9.16967     -2.20439     18.53179         0.000235     -0.000181      0.000202
      7.02599      0.00943      1.33364         0.000191      0.000014     -0.000145
     -0.01655     -2.24027      9.38029         0.000080      0.000141     -0.000083
      9.21541     -2.22662     13.97388        -0.000118     -0.000087      0.000244
     -0.01133     -2.20004     18.57495         0.000187     -0.000203     -0.000296
     11.43394     -4.60932      1.21473        -0.000019     -0.000191     -0.000031
      4.56413     -2.24077      9.38876         0.000073      0.000223     -0.000178
     -0.04291     -2.22278     14.03505        -0.000051      0.000087      0.000019
     -0.30897      0.13177     18.58325         0.001001     -0.000349      0.000398
      9.22093     -4.56686      9.43072        -0.000247      0.000590     -0.000149
      2.39187     -2.31419      1.02248         0.000017     -0.001610     -0.001410
      4.60189      0.09949     14.10912        -0.000748     -0.001174     -0.000478
      2.27776     -2.22181     14.11353        -0.000421      0.000310      0.000166
      9.21162     -2.23675     11.68725         0.000190      0.000550      0.000890
      4.70421     -2.22004     16.41645        -0.000267     -0.001227      0.000058
      6.81731     -2.24100      9.40314         0.000084      0.000117     -0.000285
      0.04631     -2.25011      6.71519        -0.000161      0.000683      0.000062
      9.21421     -0.02024      0.38548         0.001025     -0.000638     -0.000216
      0.01751     -4.56299      9.30792        -0.000240      0.000358      0.000272
      9.20421      0.09700     14.02812        -0.000234     -0.001002      0.000477
      6.90962     -2.22676     14.04919         0.000333     -0.000721      0.000579
      0.01607     -2.22640     11.69725        -0.000648      0.000145      0.000420
      9.23931     -2.21890     16.29577         0.001115     -0.001090      0.000015
     11.62318     -2.23897      9.37795        -0.000528      0.001078      0.000132
      4.50686     -2.25109      6.74617        -0.000078      0.001298     -0.000204
      4.53020     -4.56319      9.32948        -0.000383      0.000369     -0.000421
     11.20280     -2.34296      0.29503        -0.000232      0.000451     -0.000364
     -0.04091      0.09986     14.05538        -0.000566      0.000024      0.000132
     -2.36760     -2.22747     13.99162        -0.000280      0.000194      0.000592
      4.54199     -2.22833     11.72061         0.000046      0.000841      0.000220
     -0.15329     -2.21481     16.33996         0.000157     -0.000275     -0.000628
      2.27644     -2.24147      9.31173         0.000300      0.000273      0.000173
      2.28475      0.02773      3.85285         0.000098      0.000191     -0.000076
      9.22085     -2.24869      6.72293         0.000016     -0.000022      0.000008
      6.85901     -4.61246      3.75245         0.000027      0.000190      0.000034
      6.63227     -2.31492      0.44978         0.000150     -0.000109     -0.000011
     11.52306     -4.60609      3.65346         0.000014      0.000108      0.000079
     13.73153     -0.02288      0.34795        -0.000171      0.000382      0.000014
      4.59394     -2.28704      3.36422        -0.000357     -0.000043     -0.000311
      6.89267     -4.57000      7.08812         0.000031     -0.000004      0.000126
      6.90039      0.08686     11.70688         0.000090      0.000029      0.000050
      2.26064      0.11578     16.51653         0.000065      0.000008     -0.000045
      9.18505     -2.28310      3.39652         0.000076      0.000001     -0.000183
     11.55461     -4.56983      7.02562        -0.000001      0.000025      0.000070
     -2.35798     -4.55515     11.65188         0.000034      0.000079      0.000022
      6.95588      0.09884     16.40865         0.000056     -0.000046      0.000024
     -0.03383     -2.28599      3.26104        -0.000065      0.000028      0.000090
      2.27195     -4.56633      7.06672         0.000022     -0.000071      0.000118
      2.27995     -4.54980     11.74382         0.000016      0.000029      0.000015
     -2.40456      0.09566     16.31647         0.000122     -0.000089     -0.000200
 -----------------------------------------------------------------------------------
    total drift:                                0.045371      0.002363      0.055516
```

Strain 3 reversed is ε₃ = −1%, ε₄ = −1.5%.

```
point 1
DAV:  12    -0.648227878077E+03    0.21331E-05   -0.77708E-07  1992   0.665E-03
   1 F= -.64822788E+03 E0= -.64822788E+03  d E =-.227368E-22
  in kB       1.27557     1.22649     7.91610    -0.02994     3.21699    -0.02696
  largest force 63.3 meV/Å
point 2
DAV:  11    -0.648234514324E+03    0.23336E-05   -0.81960E-07  1832   0.702E-03
   1 F= -.64823451E+03 E0= -.64823451E+03  d E =-.665559E-34
  in kB       1.32837     1.17566     6.47097    -0.06543     2.49047    -0.35538
  largest force 24.8 meV/Å
point 3
DAV:   9    -0.648235375306E+03   -0.24466E-05   -0.31437E-06  2544   0.177E-02
   1 F= -.64823538E+03 E0= -.64823538E+03  d E =-.142045E-32
  in kB       1.24442     1.17385     6.62211    -0.08854     2.49112    -0.27179
  largest force 21.0 meV/Å
point 4
DAV:   7    -0.648235535617E+03    0.17380E-05   -0.29540E-06  2176   0.690E-03
   1 F= -.64823554E+03 E0= -.64823554E+03  d E =-.551072E-32
  in kB       1.26631     1.15924     6.68363    -0.08076     2.57017    -0.29359
  largest force 11.9 meV/Å
point 5
DAV:  14    -0.648235532215E+03    0.22213E-07   -0.16144E-08  1592   0.762E-04
   1 F= -.64823553E+03 E0= -.64823553E+03  d E =-.707910E-31
  in kB       1.28541     1.19378     6.65477    -0.08006     2.58837    -0.32331
  largest force 12.1 meV/Å
point 6
DAV:  14    -0.648235664485E+03   -0.13591E-07   -0.70334E-09  1544   0.413E-04
   1 F= -.64823566E+03 E0= -.64823566E+03  d E =-.177243E-30
  in kB       1.31617     1.18202     6.62350    -0.07946     2.55863    -0.32882
  largest force 6.1 meV/Å
point 7
DAV:  14    -0.648235693489E+03    0.32669E-08   -0.82709E-09  1536   0.362E-04
   1 F= -.64823569E+03 E0= -.64823569E+03  d E =-.219948E-30
  in kB       1.32145     1.19297     6.61061    -0.08296     2.55795    -0.32433
  largest force 7.0 meV/Å
point 8
DAV:  14    -0.648235687989E+03   -0.19863E-07   -0.68432E-09  1536   0.319E-04
   1 F= -.64823569E+03 E0= -.64823569E+03  d E =-.308286E-30
  in kB       1.32970     1.18179     6.60772    -0.08214     2.56241    -0.33425
  largest force 2.1 meV/Å
point 9
DAV:  14    -0.648235687908E+03   -0.37107E-09   -0.32027E-10  1536   0.933E-05
   1 F= -.64823569E+03 E0= -.64823569E+03  d E =-.321183E-30
  in kB       1.32919     1.18128     6.60725    -0.08216     2.56240    -0.33425
  largest force 2.0 meV/Å
```

The last point's cell, positions and forces are:

```
  volume of cell :     1184.19
      direct lattice vectors                 reciprocal lattice vectors
    -0.000000000 -4.642772600  0.034820800    -0.000000000 -0.215400776 -0.001631824
    13.895016800  0.000107100 -0.014140600     0.071985309  0.000125749  0.016766482
    -4.276478200 -0.139103800 18.361698900     0.000055437  0.000408579  0.054477198

 POSITION                                       TOTAL-FORCE (eV/Angst)
 -----------------------------------------------------------------------------------
      4.71394     -2.43963     18.30518        -0.000249      0.000044      0.000073
      2.14200     -0.02022      1.26045        -0.000033     -0.000108     -0.000042
      9.22275     -2.39749      9.12842        -0.000045      0.000191     -0.000127
      4.60041     -2.41797     13.82326         0.000160     -0.000096      0.000109
      9.19570     -2.43941     18.21075         0.000502      0.000064     -0.000315
      7.01347     -0.01238      1.29383        -0.000226      0.000059      0.000179
     -0.01829     -2.40232      9.20047         0.000207      0.000264      0.000062
      9.22817     -2.41217     13.73328         0.000241      0.000046     -0.000092
      0.00407     -2.44124     18.24594        -0.000639     -0.000175     -0.000110
     11.41138     -0.03699      1.22704         0.000126     -0.000176      0.000062
      4.56664     -2.40154      9.21217         0.000156      0.000216      0.000083
     -0.03715     -2.41808     13.78697         0.000140     -0.000060      0.000087
     -0.25320     -4.77400     18.33407        -0.000271      0.000378      0.000148
      9.22050     -0.07521      9.29279         0.000194     -0.000047      0.000260
      2.31338     -2.32848      0.90010         0.000556     -0.001717      0.000935
      4.60831     -4.74076     13.85622         0.000007      0.000334     -0.000014
      2.28258     -2.41812     13.86665        -0.000031      0.000041      0.000087
      9.21812     -2.40010     11.48399        -0.000063      0.000059     -0.000433
      4.71825     -2.42149     16.10785         0.000116      0.000383     -0.000218
      6.81561     -2.40077      9.26246        -0.000037      0.000095     -0.000013
      0.04471     -2.39302      6.62535         0.000050     -0.000551      0.000033
      9.21252     -4.63075      0.40731         0.000085      0.000029     -0.000198
      0.01894     -0.07993      9.15501        -0.000413     -0.000032     -0.000080
      9.22079     -4.73478     13.78817        -0.000635      0.000059     -0.000127
      6.91734     -2.41280     13.80033        -0.000148      0.000036     -0.000277
      0.02113     -2.41458     11.49327        -0.000017      0.000093     -0.000381
      9.25116     -2.42368     16.00259        -0.000067      0.000240      0.000060
     11.62504     -2.40263      9.23311        -0.000246     -0.000475     -0.000091
      4.50109     -2.39216      6.65322         0.000041     -0.000437      0.000497
      4.53079     -0.07904      9.17260        -0.000097     -0.000013     -0.000065
     11.20213     -2.30514      0.33930        -0.000065     -0.000175      0.000306
     -0.03284     -4.74132     13.81715         0.000200      0.000373      0.000024
     -2.35726     -2.40983     13.75849         0.000409     -0.000473      0.000161
      4.54183     -2.41283     11.51656        -0.000320     -0.000045     -0.000322
     -0.14580     -2.42672     16.04940        -0.000283      0.000384      0.000208
      2.27723     -2.40152      9.15690         0.000068      0.000022     -0.000041
      2.27444     -0.03057      3.75810        -0.000037     -0.000083      0.000032
      9.21276     -2.39573      6.62734         0.000035      0.000173      0.000062
      6.83301     -0.03281      3.72149        -0.000012     -0.000069     -0.000051
      6.64743     -2.33088      0.46856        -0.000008      0.000181     -0.000003
     11.50261     -0.03874      3.64067         0.000043     -0.000009     -0.000059
     13.70659     -4.62127      0.39518         0.000076     -0.000258     -0.000045
      4.57554     -2.35927      3.31945         0.000143      0.000151      0.000076
      6.89597     -0.07479      7.00154         0.000055      0.000129     -0.000148
      6.90021     -4.72733     11.51768         0.000066      0.000072     -0.000103
      2.27442     -4.75882     16.20834        -0.000031      0.000170      0.000066
      9.16452     -2.36196      3.34265         0.000017      0.000167      0.000267
     11.53923     -0.07512      6.94686         0.000057      0.000102     -0.000174
     -2.34709     -4.72795     11.50109         0.000046      0.000041     -0.000002
      6.97069     -4.74034     16.12005         0.000117      0.000010     -0.000020
     -0.05926     -2.35866      3.25608        -0.000063      0.000128     -0.000074
      2.27049     -0.07830      6.96626         0.000043      0.000150     -0.000180
      2.28303     -0.09154     11.53675         0.000020      0.000116     -0.000031
     -2.38455     -4.73513     16.06108         0.000058     -0.000002     -0.000039
 -----------------------------------------------------------------------------------
    total drift:                                0.014344     -0.000599     -0.004524
```

Strain 4 is ε₅ = 1.5%, ε₆ = 1.5%.

```
point 1
DAV:  13    -0.648232594359E+03    0.13365E-05   -0.62866E-07  1920   0.395E-03
   1 F= -.64823259E+03 E0= -.64823259E+03  d E =-.200808E-34
  in kB      -0.12800    -0.39680    -0.40755    -4.63703     0.04748    -3.26081
  largest force 70.9 meV/Å
point 2
DAV:  13    -0.648237706294E+03    0.85233E-06   -0.55396E-07  1752   0.374E-03
   1 F= -.64823771E+03 E0= -.64823771E+03  d E =-.200934E-31
  in kB      -0.13613    -0.55708     0.18467    -4.34982     0.15043    -2.31399
  largest force 45.4 meV/Å
point 3
DAV:  10    -0.648238028835E+03    0.25745E-05   -0.24486E-06  2152   0.712E-03
   1 F= -.64823803E+03 E0= -.64823803E+03  d E =-.348658E-31
  in kB       0.06798    -0.62941    -0.20386    -4.29460     0.16556    -2.33280
  largest force 34.0 meV/Å
point 4
DAV:   7    -0.648238652172E+03    0.51336E-06   -0.20053E-05  3528   0.151E-02
   1 F= -.64823865E+03 E0= -.64823865E+03  d E =-.601264E-31
  in kB      -0.11876    -0.62974    -0.21355    -4.34998     0.16405    -2.46204
  largest force 13.7 meV/Å
point 5
DAV:  14    -0.648238890653E+03    0.80938E-07   -0.43205E-08  1616   0.110E-03
   1 F= -.64823889E+03 E0= -.64823889E+03  d E =-.208610E-31
  in kB       0.00412    -0.63488    -0.02951    -4.36938     0.17979    -2.44693
  largest force 9.3 meV/Å
point 6
DAV:  14    -0.648239067727E+03    0.12275E-07   -0.14232E-08  1568   0.833E-04
   1 F= -.64823907E+03 E0= -.64823907E+03  d E =-.267033E-31
  in kB       0.01652    -0.61406    -0.04404    -4.34876     0.16203    -2.40167
  largest force 6.9 meV/Å
point 7
DAV:  14    -0.648239022367E+03    0.33673E-07   -0.14293E-08  1552   0.696E-04
   1 F= -.64823902E+03 E0= -.64823902E+03  d E =-.851019E-31
  in kB       0.01229    -0.61241    -0.09326    -4.33428     0.18466    -2.39382
  largest force 7.6 meV/Å
point 8
DAV:  14    -0.648239092999E+03   -0.37820E-07   -0.73478E-09  1536   0.503E-04
   1 F= -.64823909E+03 E0= -.64823909E+03  d E =-.918984E-31
  in kB       0.03072    -0.62296    -0.07122    -4.34638     0.16975    -2.41435
  largest force 4.1 meV/Å
point 9
DAV:  14    -0.648239120759E+03   -0.33542E-08   -0.63916E-09  1536   0.367E-04
   1 F= -.64823912E+03 E0= -.64823912E+03  d E =-.793914E-31
  in kB       0.01576    -0.61210    -0.04933    -4.35093     0.17180    -2.40492
  largest force 3.6 meV/Å
point 10
DAV:  14    -0.648239120778E+03    0.58208E-10   -0.27190E-10  1524   0.805E-05
   1 F= -.64823912E+03 E0= -.64823912E+03  d E =-.831800E-31
  in kB       0.01530    -0.61259    -0.04983    -4.35093     0.17180    -2.40489
  largest force 3.6 meV/Å
```

The last point's cell, positions and forces are:

```
  volume of cell :     1196.09
      direct lattice vectors                 reciprocal lattice vectors
    -0.034820800 -4.642772600 -0.000000000     0.001615595 -0.215400654 -0.000012117
    13.894909700  0.104212600  0.089929200     0.071868910 -0.000539017  0.016058857
    -4.137374400 -0.032073600 18.515097000    -0.000349073  0.000002618  0.053931980

 POSITION                                       TOTAL-FORCE (eV/Angst)
 -----------------------------------------------------------------------------------
      4.80508     -2.28853     18.51267        -0.000273     -0.000275     -0.000274
      2.13637     -4.62561      1.30055         0.000256     -0.000245      0.000077
      9.28834     -2.25259      9.25533        -0.000187      0.000082     -0.000096
      4.67304     -2.28736     13.98499        -0.000127     -0.000032     -0.000115
      9.25928     -2.26032     18.44073        -0.001474     -0.000025      0.000117
      7.00461     -4.58581      1.36751         0.000519     -0.000000     -0.000146
      0.04961     -2.31928      9.28774         0.000017     -0.000032      0.000025
      9.29686     -2.25790     13.91785        -0.000113     -0.000064     -0.000189
      0.09435     -2.32441     18.40378        -0.000030     -0.000013      0.000192
     11.40155     -4.55014      1.32515         0.000014      0.000279     -0.000040
      4.63043     -2.28323      9.33527        -0.000105      0.000045      0.000382
      0.03744     -2.32514     13.90618         0.000142      0.000083     -0.000553
     -0.17392     -0.00341     18.39047         0.001335      0.000483      0.000311
      9.30523      0.06813      9.44229        -0.000488      0.000897      0.000236
      2.36778     -2.30394      1.05591         0.000490     -0.000736     -0.001520
      4.69958      0.03426     14.00238        -0.003116     -0.001107      0.000254
      2.35886     -2.30382     14.01113         0.002206     -0.001078      0.001270
      9.28589     -2.25722     11.65111        -0.000869     -0.000294     -0.000514
      4.80180     -2.27693     16.29563         0.003436      0.000632     -0.000041
      6.88127     -2.26186      9.38347         0.000705      0.000242     -0.000442
      0.11060     -2.30861      6.67642        -0.002456      0.000768      0.000041
      9.21086      0.06734      0.46077        -0.000060     -0.000715      0.002186
      0.06235     -4.64078      9.24965        -0.003520     -0.000108     -0.000431
      9.29853      0.06371     13.95355         0.001168     -0.000443     -0.000141
      6.98999     -2.27508     13.97261        -0.000509      0.000378     -0.001171
      0.09220     -2.31511     11.59237         0.000208      0.000059     -0.000189
      9.31421     -2.26133     16.21519         0.002439      0.000340      0.001392
     11.69185     -2.24171      9.39311         0.001688      0.000438     -0.000982
      4.56821     -2.27883      6.73670        -0.001082      0.001162      0.002658
      4.57469     -4.60637      9.30534        -0.001036      0.000702     -0.000314
     11.15854     -2.24865      0.39995        -0.001101     -0.000612     -0.000165
      0.05885     -0.00326     13.91572         0.002283      0.000883      0.000547
     -2.28611     -2.34781     13.84693         0.001057     -0.000023      0.000023
      4.61291     -2.29229     11.65496        -0.000711     -0.000207     -0.000845
     -0.07669     -2.33455     16.18703         0.001104     -0.000593     -0.000156
      2.34305     -2.29661      9.25637        -0.002895     -0.000277     -0.000975
      2.27785     -4.61762      3.83523        -0.000422      0.000173     -0.000084
      9.27918     -2.25023      6.74330         0.000660      0.000015     -0.000230
      6.85340     -4.58622      3.80779        -0.000395     -0.000176      0.000222
      6.59791     -2.26665      0.50352        -0.001574      0.000343     -0.000563
     11.51310     -4.55542      3.74841        -0.000682     -0.000238     -0.000147
     13.73121      0.09278      0.45296         0.001881     -0.000440      0.000114
      4.60480     -2.27726      3.38966         0.000476      0.000292      0.000470
      6.93892     -4.57012      7.11518         0.000341      0.001207      0.000123
      6.98825      0.05132     11.64473        -0.000198      0.000018     -0.000153
      2.36712      0.01423     16.35904         0.000158     -0.000171     -0.000092
      9.19954     -2.24866      3.43806         0.000514     -0.000045     -0.000110
     11.62659      0.07081      7.08652         0.000075     -0.001336     -0.000185
     -2.26418     -0.02127     11.55268        -0.000167     -0.000026     -0.000310
      7.06105      0.04855     16.29552        -0.000547     -0.000168     -0.000049
     -0.02479     -2.31659      3.26489         0.000247     -0.000024      0.000319
      2.31902     -4.61711      7.05714         0.000392      0.000023      0.000110
      2.33619     -4.62460     11.67504         0.000006     -0.000048     -0.000224
     -2.29627     -0.02757     16.13509         0.000320      0.000005      0.000380
 -----------------------------------------------------------------------------------
    total drift:                                0.006554     -0.003001      0.020813
```

Strain 4 reversed is ε₅ = −1.5%, ε₆ = −1.5%.

```
point 1
DAV:  12    -0.648232525305E+03    0.23728E-05   -0.54950E-07  1976   0.467E-03
   1 F= -.64823253E+03 E0= -.64823253E+03  d E =-.334777E-34
  in kB      -0.59948    -0.37450    -0.52373     4.62771    -0.00306     3.25168
  largest force 70.9 meV/Å
point 2
DAV:  11    -0.648238274016E+03    0.18790E-06   -0.10615E-06  1808   0.758E-03
   1 F= -.64823827E+03 E0= -.64823827E+03  d E =-.881256E-28
  in kB      -0.76543    -0.24501    -0.98910     4.38766    -0.06335     2.24041
  largest force 14.8 meV/Å
point 3
DAV:   7    -0.648238721275E+03    0.47361E-06   -0.16271E-05  3428   0.137E-02
   1 F= -.64823872E+03 E0= -.64823872E+03  d E =-.130818E-27
  in kB      -0.87033    -0.23686    -0.96014     4.34841    -0.08310     2.17211
  largest force 15.9 meV/Å
point 4
DAV:   7    -0.648238835412E+03    0.21743E-05   -0.16098E-06  1888   0.538E-03
   1 F= -.64823884E+03 E0= -.64823884E+03  d E =-.684482E-28
  in kB      -0.87474    -0.20926    -0.96414     4.36689    -0.06091     2.18695
  largest force 8.8 meV/Å
point 5
DAV:  14    -0.648238931840E+03   -0.14377E-06   -0.10619E-08  1560   0.566E-04
   1 F= -.64823893E+03 E0= -.64823893E+03  d E =-.211100E-27
  in kB      -0.84258    -0.19761    -0.95151     4.37958    -0.04981     2.22394
  largest force 7.8 meV/Å
point 6
DAV:  14    -0.648238996943E+03    0.10914E-08   -0.61813E-09  1560   0.317E-04
   1 F= -.64823900E+03 E0= -.64823900E+03  d E =-.301355E-27
  in kB      -0.82876    -0.19809    -0.93818     4.36910    -0.05383     2.22238
  largest force 2.2 meV/Å
point 7
DAV:  14    -0.648238996968E+03    0.65484E-09   -0.28812E-10  1536   0.684E-05
   1 F= -.64823900E+03 E0= -.64823900E+03  d E =-.430421E-27
  in kB      -0.82925    -0.19865    -0.93872     4.36910    -0.05384     2.22240
  largest force 2.2 meV/Å
```

The last point's cell, positions and forces are:

```
  volume of cell :     1196.09
      direct lattice vectors                 reciprocal lattice vectors
     0.034820800 -4.642772600 -0.000000000    -0.001615595 -0.215400654 -0.000012117
    13.895123900 -0.104212600 -0.118496000     0.072117906  0.000540884  0.017138759
    -4.415582000  0.032073600 18.579244200     0.000459959  0.000003450  0.053932811

 POSITION                                       TOTAL-FORCE (eV/Angst)
 -----------------------------------------------------------------------------------
      4.61486     -2.35834     18.43957        -0.000089      0.000097     -0.000004
      2.13727     -0.01740      1.26127         0.000390      0.000027      0.000262
      9.16105     -2.39000      9.11950        -0.000147     -0.000020     -0.000049
      4.52346     -2.35495     13.91645         0.000244      0.000111      0.000039
      9.10686     -2.38899     18.29907        -0.001672     -0.000059     -0.000319
      6.99292     -0.05709      1.26061        -0.000029      0.000089     -0.000020
     -0.08668     -2.32207      9.29364         0.000017      0.000109      0.000371
      9.14899     -2.38840     13.78439         0.000329     -0.000170      0.000191
     -0.09918     -2.31771     18.41751        -0.000040     -0.000175      0.000250
     11.40789     -0.09221      1.14883         0.000172      0.000243     -0.000446
      4.49263     -2.35499      9.26540         0.000265      0.000159     -0.000397
     -0.11163     -2.31778     13.91837         0.000223     -0.000058      0.000351
     -0.35484     -4.63848     18.49112         0.001032     -0.000646      0.000266
      9.17438     -4.71165      9.30912         0.000592     -0.000509      0.000197
      2.35057     -2.33801      0.88896        -0.000505     -0.001130     -0.000502
      4.54565     -4.67626     13.92899        -0.000060      0.000144     -0.000139
      2.20853     -2.33438     13.98015         0.000320      0.000204     -0.000780
      9.14657     -2.38827     11.51503         0.000557     -0.000152      0.000529
      4.63570     -2.36590     16.22385        -0.000807     -0.000943      0.000264
      6.74527     -2.37678      9.27641        -0.000003      0.000023      0.000152
     -0.02090     -2.33374      6.66271        -0.000169      0.000170      0.002146
      9.21679     -0.07118      0.27912         0.000904     -0.001088     -0.000183
     -0.07011     -0.00127      9.24611         0.000063      0.000354     -0.000187
      9.15547     -4.70988     13.82090        -0.001500      0.000994      0.000349
      6.83944     -2.37113     13.86842        -0.000180     -0.000327      0.000065
     -0.05078     -2.32854     11.59771        -0.000003     -0.000387     -0.000413
      9.17726     -2.39164     16.07619        -0.000553     -0.001058      0.001001
     11.55824     -2.40173      9.22474         0.000493      0.000184     -0.000396
      4.43286     -2.34615      6.66651         0.000831      0.000725     -0.000758
      4.47225     -4.67572      9.23222        -0.000733      0.000437      0.000178
     11.24421     -2.40885      0.25277         0.000995      0.000201     -0.000238
     -0.09051     -4.63945     13.92618        -0.000239      0.000790      0.000545
     -2.43272     -2.29872     13.90219         0.000383     -0.000245     -0.000795
      4.47136     -2.34780     11.58446        -0.000364     -0.000275     -0.000657
     -0.22619     -2.30668     16.20388        -0.000127      0.000959      0.000001
      2.20179     -2.33920      9.22101        -0.001884      0.000073      0.000049
      2.24369     -0.02467      3.78073         0.000034      0.000070      0.000327
      9.15261     -2.39036      6.60690         0.000211     -0.000023     -0.000084
      6.80158     -0.05496      3.70136         0.000385      0.000100     -0.000012
      6.68462     -2.37693      0.41287         0.000404      0.000092     -0.000366
     11.47451     -0.08716      3.57982         0.000505      0.000104     -0.000102
     13.74480     -4.74239      0.25250        -0.000804      0.000124      0.000133
      4.56185     -2.36452      3.29928         0.000175      0.000043     -0.000488
      6.81237     -0.06913      7.00926        -0.000151     -0.000166     -0.000103
      6.84701     -4.69351     11.53974         0.000033      0.000017      0.000133
      2.20954     -4.65730     16.33263         0.000221      0.000015      0.000048
      9.14767     -2.39227      3.30002         0.000229     -0.000002      0.000221
     11.49942     -4.71144      6.91906         0.000086      0.000260     -0.000178
     -2.40381     -4.62317     11.60020         0.000143      0.000123      0.000200
      6.86856     -0.05321     16.19255         0.000080      0.000019      0.000203
     -0.07214     -2.32502      3.25011        -0.000108      0.000065     -0.000064
      2.18219     -0.01855      7.01385         0.000037      0.000163     -0.000305
      2.22678     -4.65886     11.64261         0.000045     -0.000002      0.000064
     -2.45577     -4.61826     16.20395        -0.000228      0.000147     -0.000552
 -----------------------------------------------------------------------------------
    total drift:                                0.001366      0.008843      0.001296
```

### From the stresses to their changes

With a finite basis, VASP's normal stresses carry an offset, which its energies don't, and which falls as one over the volume. It can be read from any strain that changes the volume, provided that both its cells settled and stayed in the same state. Between the two signs, Simpson's rule gives the work per volume as (σ₊ + 4σ₀ + σ₋)·ε/3, and the excess of that over the rise in energy per volume, divided by the change in relative volume, is the offset.

| strain | work (MPa) | rise in energy (MPa) | change in relative volume | offset (GPa) |
| --- | --- | --- | --- | --- |
| 1 | 0.98 | -0.14 | 0.020 | 0.056 |
| 2 | 0.88 | -0.23 | 0.020 | 0.056 |
| 3 | 0.83 | -0.40 | 0.020 | 0.062 |

Their median, 0.056 GPa, times the unstrained volume over the cell's own, is taken off every normal stress from here on. The values span 0.006 GPa. That leaves the unstrained cell with a stress of -0.001 -0.004 -0.001 0.000 0.000 0.000 GPa.

Strain 1. Less the offset, the relaxed stress is 0.625 0.261 0.172 0.000 -0.024 0.000 GPa, and the opposite strain's -0.662 -0.290 -0.181 0.000 0.037 0.000. Half their difference is 0.643 0.275 0.177 0.000 -0.030 0.000 GPa. From the first points, with the atoms clamped, it is 0.761 0.244 0.174 0.000 -0.016 0.000 GPa. The atoms relaxed away from where the strain put them. Taking half the difference between the two signs, the root mean square and the largest shift of each element are, in mÅ: F 9.9 and 23.7; Na 17.1 and 59.0; Sr 12.9 and 17.5; Te 9.6 and 15.5.

Strain 2. Less the offset, the relaxed stress is 0.262 0.669 0.155 0.000 0.010 0.000 GPa, and the opposite strain's -0.284 -0.724 -0.177 0.000 -0.012 0.000. Half their difference is 0.273 0.696 0.166 0.000 0.011 0.000 GPa. From the first points, with the atoms clamped, it is 0.244 0.748 0.163 0.000 0.001 0.000 GPa. The atoms relaxed away from where the strain put them. Taking half the difference between the two signs, the root mean square and the largest shift of each element are, in mÅ: F 3.8 and 8.1; Na 11.9 and 40.2; Sr 10.4 and 20.0; Te 4.9 and 7.9.

Strain 3. Less the offset, the relaxed stress is 0.163 0.163 0.646 0.248 -0.027 -0.010 GPa, and the opposite strain's -0.189 -0.175 -0.717 -0.256 0.033 0.008. Half their difference is 0.176 0.169 0.681 0.252 -0.030 -0.009 GPa. From the first points, with the atoms clamped, it is 0.176 0.165 0.801 0.312 -0.003 -0.003 GPa. The atoms relaxed away from where the strain put them. Taking half the difference between the two signs, the root mean square and the largest shift of each element are, in mÅ: F 17.9 and 28.3; Na 23.7 and 79.2; Sr 19.2 and 29.4; Te 20.4 and 33.5.

Strain 4. Less the offset, the relaxed stress is -0.058 0.005 -0.051 -0.017 0.240 0.435 GPa, and the opposite strain's 0.027 -0.036 0.038 0.005 -0.222 -0.437. Half their difference is -0.042 0.021 -0.044 -0.011 0.231 0.436 GPa. From the first points, with the atoms clamped, it is -0.024 0.001 -0.006 -0.003 0.326 0.463 GPa. The atoms relaxed away from where the strain put them. Taking half the difference between the two signs, the root mean square and the largest shift of each element are, in mÅ: F 20.1 and 44.4; Na 27.1 and 68.4; Sr 20.5 and 30.7; Te 23.8 and 33.8.

### Checks

The energies give a second estimate of each strain's stiffness, ε·Cε/|ε|², which owes nothing to the stresses. It can be much noisier, since the number of plane waves changes in steps with the cell, and so is only a check against gross errors. The sag is the work done on a cell, by the trapezoid rule, less its rise in energy, as a mean over the two signs. It is near zero if the response is linear, and large if the atoms or electrons fell into another state.

| strain | stiffness from the stresses (GPa) | from the energies (GPa) | mean sag (meV/atom) | largest shift of an atom (mÅ) | largest stress that the fit misses (GPa) |
| --- | --- | --- | --- | --- | --- |
| 1 | 64.3 | 64.7 | -0.002 | 61.3 | 0.002 |
| 2 | 69.6 | 69.3 | 0.002 | 42.7 | 0.002 |
| 3 | 32.6 | 32.5 | 0.002 | 100.0 | 0.002 |
| 4 | 22.2 | 22.4 | -0.004 | 76.7 | 0.001 |

To test the k-mesh, strain 1's relaxed cells were calculated again on a 5×2×2 mesh, without relaxing further. Less the offset, the stress came out, in GPa, as:

```
strain 1          0.6171 0.3004 0.1677 0.0000 -0.0259 0.0000
strain 1 reversed -0.6692 -0.2499 -0.1853 0.0000 0.0348 0.0000
```

Divided by the strain's smallest component, 1%, the change in half their difference moves a constant by at most 0.02 GPa.

To test the strain's size, strain 4 was repeated at half of it.

For ε₅ = 0.75%, ε₆ = 0.75%, the points were:

```
point 1
DAV:  13    -0.648265648111E+03    0.22644E-05   -0.47308E-07  1912   0.439E-03
   1 F= -.64826565E+03 E0= -.64826565E+03  d E =-.103861E-32
  in kB      -0.38274    -0.49554    -0.50503    -2.31950     0.02281    -1.63203
  largest force 35.6 meV/Å
point 2
DAV:   8    -0.648266641709E+03   -0.21548E-05   -0.26902E-06  2288   0.899E-03
   1 F= -.64826664E+03 E0= -.64826664E+03  d E =-.362249E-32
  in kB      -0.44369    -0.64397    -0.25538    -2.17412     0.06969    -1.15581
  largest force 27.7 meV/Å
point 3
DAV:   7    -0.648267006521E+03    0.28104E-06   -0.92747E-06  2980   0.986E-03
   1 F= -.64826701E+03 E0= -.64826701E+03  d E =-.101846E-31
  in kB      -0.27204    -0.62324    -0.30992    -2.15693     0.08501    -1.19270
  largest force 10.4 meV/Å
point 4
DAV:   9    -0.648267057477E+03    0.22998E-06   -0.40976E-07  1720   0.377E-03
   1 F= -.64826706E+03 E0= -.64826706E+03  d E =-.827440E-31
  in kB      -0.26778    -0.60338    -0.34361    -2.18773     0.06302    -1.29500
  largest force 10.8 meV/Å
point 5
DAV:  14    -0.648267019604E+03    0.10732E-06   -0.21767E-08  1568   0.842E-04
   1 F= -.64826702E+03 E0= -.64826702E+03  d E =-.235804E-30
  in kB      -0.33935    -0.56262    -0.35870    -2.20089     0.06549    -1.31177
  largest force 7.9 meV/Å
point 6
DAV:  14    -0.648267140539E+03   -0.32407E-07   -0.18767E-08  1560   0.640E-04
   1 F= -.64826714E+03 E0= -.64826714E+03  d E =-.202123E-30
  in kB      -0.31197    -0.59086    -0.33052    -2.18546     0.06799    -1.27805
  largest force 2.9 meV/Å
point 7
DAV:  14    -0.648267115080E+03    0.55035E-07   -0.81513E-09  1536   0.411E-04
   1 F= -.64826712E+03 E0= -.64826712E+03  d E =-.368468E-30
  in kB      -0.30375    -0.59778    -0.35557    -2.18168     0.06577    -1.29680
  largest force 2.4 meV/Å
point 8
DAV:  14    -0.648267114929E+03    0.21319E-08   -0.33536E-10  1536   0.927E-05
   1 F= -.64826711E+03 E0= -.64826711E+03  d E =-.521356E-30
  in kB      -0.30398    -0.59803    -0.35585    -2.18171     0.06579    -1.29682
  largest force 2.4 meV/Å
```

For ε₅ = −0.75%, ε₆ = −0.75%, the points were:

```
point 1
DAV:  14    -0.648265587807E+03    0.65147E-06   -0.45690E-07  1920   0.289E-03
   1 F= -.64826559E+03 E0= -.64826559E+03  d E =-.130544E-32
  in kB      -0.60931    -0.47099    -0.54913     2.31394    -0.00679     1.63192
  largest force 35.4 meV/Å
point 2
DAV:  10    -0.648266522349E+03    0.81822E-06   -0.15576E-06  1864   0.506E-03
   1 F= -.64826652E+03 E0= -.64826652E+03  d E =-.296184E-30
  in kB      -0.73727    -0.41069    -0.77886     2.19895    -0.03446     1.13428
  largest force 16.2 meV/Å
point 3
DAV:   7    -0.648266769782E+03    0.96537E-07   -0.18139E-06  1952   0.622E-03
   1 F= -.64826677E+03 E0= -.64826677E+03  d E =-.365334E-31
  in kB      -0.76691    -0.42340    -0.81324     2.16075    -0.06170     1.10781
  largest force 7.0 meV/Å
point 4
DAV:   6    -0.648266857197E+03   -0.20782E-06   -0.86211E-06  2624   0.803E-03
   1 F= -.64826686E+03 E0= -.64826686E+03  d E =-.324309E-31
  in kB      -0.75826    -0.41255    -0.79712     2.18132    -0.04807     1.14376
  largest force 5.5 meV/Å
point 5
DAV:  14    -0.648266850971E+03    0.17273E-07   -0.94322E-09  1584   0.404E-04
   1 F= -.64826685E+03 E0= -.64826685E+03  d E =-.509258E-31
  in kB      -0.75199    -0.40563    -0.78502     2.18435    -0.05137     1.14265
  largest force 4.7 meV/Å
point 6
DAV:  14    -0.648266874377E+03    0.60827E-08   -0.41923E-09  1536   0.313E-04
   1 F= -.64826687E+03 E0= -.64826687E+03  d E =-.720074E-31
  in kB      -0.74911    -0.40374    -0.78181     2.17988    -0.04111     1.13858
  largest force 2.2 meV/Å
point 7
DAV:  14    -0.648266874403E+03   -0.21610E-08   -0.26597E-10  1536   0.703E-05
   1 F= -.64826687E+03 E0= -.64826687E+03  d E =-.117285E-30
  in kB      -0.74925    -0.40376    -0.78196     2.17989    -0.04109     1.13859
  largest force 2.2 meV/Å
```

Less the offset, the relaxed stress is -0.026 0.004 -0.020 -0.007 0.130 0.218 GPa, and the opposite strain's 0.019 -0.016 0.022 0.004 -0.114 -0.218. Half their difference is -0.022 0.010 -0.021 -0.005 0.122 0.218 GPa. Doubled, that is -0.045 0.019 -0.043 -0.011 0.244 0.436 GPa, against the whole strain's -0.042 0.021 -0.044 -0.011 0.231 0.436. The difference has a part of 0.0006 GPa that is common to the three normal stresses, and at most 0.0122 GPa besides. The first is read as noise in the pressure, which any strain would have, and over a normal strain of 1% it is 0.06 GPa in a constant. The second holds noise as well as any curvature, and over the whole strain's smallest component, 1.5%, it is 0.81 GPa.

### The tensor

A least-squares fit of a tensor with the crystal's symmetry to all these stresses has 7 to spare. It leaves at most 0.19 GPa unexplained in a constant, and a standard deviation of 0.15 GPa. With the atoms relaxed it is, in GPa:

```
    64.3     27.4     17.6      0.0     -2.9      0.0
    27.4     69.6     16.7      0.0      1.3      0.0
    17.6     16.7     68.1      0.0     -3.0      0.0
     0.0      0.0      0.0     16.8      0.0     -0.7
    -2.9      1.3     -3.0      0.0     15.4      0.0
     0.0      0.0      0.0     -0.7      0.0     29.1
```

With the atoms clamped it is:

```
    76.1     24.4     17.5      0.0     -1.6      0.0
    24.4     74.8     16.4      0.0      0.1      0.0
    17.5     16.4     80.1      0.0     -0.4      0.0
     0.0      0.0      0.0     20.8      0.0     -0.2
    -1.6      0.1     -0.4      0.0     21.7      0.0
     0.0      0.0      0.0     -0.2      0.0     30.9
```

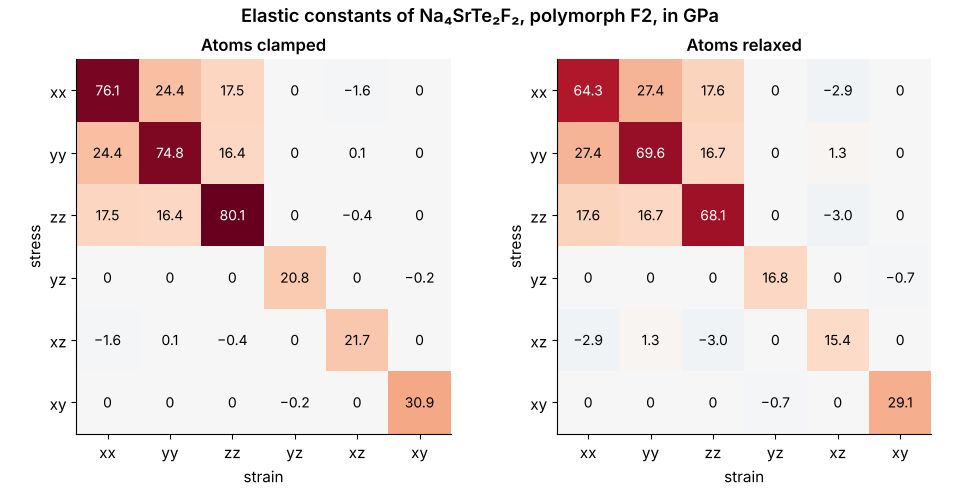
The elastic constants of polymorph F2 in GPa, with the atoms carried along by the strain (left) and after they relax (right). The atoms' own relaxation lowers the six diagonal constants by 6 to 29%.

The error bar of a constant is taken as the root of the summed squares of the fit's scatter, the change with the mesh and the change with the size of the strain, which is √(0.15² + 0.02² + 0.81²) = 0.83 GPa. A constant with an index of 1, 2 or 3 also has the noise in the pressure, which makes √(0.83² + 0.06²) = 0.83 GPa. It covers those alone, as far as the runs here test them. It leaves out the cutoff, the Fourier grids, the limit on forces, the stress left in the unstrained cell, the functional's error and the effect of temperature.

A crystal is mechanically stable if every strain costs energy, which needs all six eigenvalues to be positive in Kelvin's form, where each shear's row and column is multiplied by √2. They are 28.8, 33.6, 40.7, 54.4, 58.2 and 109.1 GPa. It is mechanically stable, since the tensor's least eigenvalue is 28.8 GPa, for a strain in the proportions ε₁ = 0.19, ε₂ = −0.19, ε₃ = 0.07, ε₅ = 1. This tests uniform strains only. The atoms relax within each strained cell's own size and symmetry, so an unstable vibration need not show.

### A polycrystal's moduli

The compliance is the tensor's inverse. In 1/TPa it is:

```
   19.56    -7.00    -3.19     0.00     3.63     0.00
   -7.00    17.84    -2.71     0.00    -3.33     0.00
   -3.19    -2.71    16.29     0.00     2.78     0.00
    0.00     0.00     0.00    59.51     0.00     1.38
    3.63    -3.33     2.78     0.00    66.33     0.00
    0.00     0.00     0.00     1.38     0.00    34.44
```

Voigt's bound gives every grain the same strain. With A = C₁₁ + C₂₂ + C₃₃ = 202.1, B = C₁₂ + C₁₃ + C₂₃ = 61.8 and D = C₄₄ + C₅₅ + C₆₆ = 61.3 GPa, the bulk modulus is (A + 2B)/9 = 36.2 GPa and the shear modulus (A − B + 3D)/15 = 21.6 GPa. Reuss's bound gives every grain the same stress. The same sums of the compliance are A′ = 53.69, B′ = -12.90 and D′ = 160.27 per TPa, so the bulk modulus is 1/(A′ + 2B′) = 35.9 GPa and the shear modulus 15/(4A′ − 4B′ + 3D′) = 20.1 GPa.

Hill's means of the two bounds are K = 36.0 GPa and G = 20.8 GPa. Young's modulus is then 9KG/(3K + G) = 52.4 GPa, and Poisson's ratio (3K − 2G)/(6K + 2G) = 0.257. The universal index of anisotropy comes from the ratios of the bounds, as 5 × 21.616/20.076 + 36.187/35.869 − 6 = 0.39, where an isotropic solid has 0.

Pugh's ratio K/G is 1.73. The larger it is, the more easily the crystal shears for its resistance to compression.

### How it depends on direction

Written with four indices, C_ijkl is the entry of Voigt's matrix, and S_ijkl is that of the compliance above, halved for each of its two pairs of indices that is a shear. Along a unit vector n, Young's modulus is 1/(S_ijkl n_i n_j n_k n_l), and the linear compressibility, by which a pressure shortens that direction, is S_ijkk n_i n_j. The shear modulus and Poisson's ratio also depend on a second direction at right angles, so the table has their ranges. The squares of the three sound speeds are the eigenvalues of C_ijkl n_j n_l over the density. The directions are those of the conventional cell.

| direction | Young's modulus (GPa) | linear compressibility (1/TPa) | shear modulus (GPa) | Poisson's ratio | sound speeds (km/s) |
| --- | --- | --- | --- | --- | --- |
| [1 0 0] | 51.1 | 9.37 | 15.1 to 29.0 | 0.16 to 0.36 | 1.97, 2.72, 4.05 |
| [0 1 0] | 56.1 | 8.12 | 16.8 to 29.1 | 0.12 to 0.42 | 2.06, 2.72, 4.20 |
| [0 0 1] | 61.1 | 9.66 | 16.4 to 17.4 | 0.13 to 0.28 | 2.08, 2.12, 4.18 |
| [1 1 0] | 56.0 | 9.24 | 15.1 to 25.0 | 0.17 to 0.31 | 1.97, 2.53, 4.19 |
| [1 0 1] | 42.7 | 11.43 | 18.1 to 19.6 | 0.21 to 0.30 | 2.19, 2.26, 3.83 |
| [1 0 −1] | 48.3 | 8.35 | 21.8 to 23.7 | 0.15 to 0.45 | 2.44, 2.48, 4.01 |
| [0 1 1] | 57.3 | 9.57 | 16.6 to 18.9 | 0.15 to 0.30 | 2.08, 2.25, 4.14 |
| [1 1 1] | 42.8 | 11.27 | 16.5 to 22.5 | 0.17 to 0.35 | 2.06, 2.44, 3.82 |
| [1 1 −1] | 48.4 | 8.34 | 20.7 to 25.2 | 0.14 to 0.45 | 2.35, 2.57, 4.02 |

Over all directions, given as Cartesian unit vectors, Young's modulus runs from 36.6 GPa along (0.75, 0.00, 0.66) to 69.4 GPa along (-0.67, 0.74, 0.01), and the linear compressibility runs from 8.12 per TPa along (0.00, 1.00, 0.00) to 11.50 per TPa along (0.59, 0.00, 0.81). The shear modulus runs from 15.1 to 29.1 GPa, and Poisson's ratio from 0.12 to 0.47.

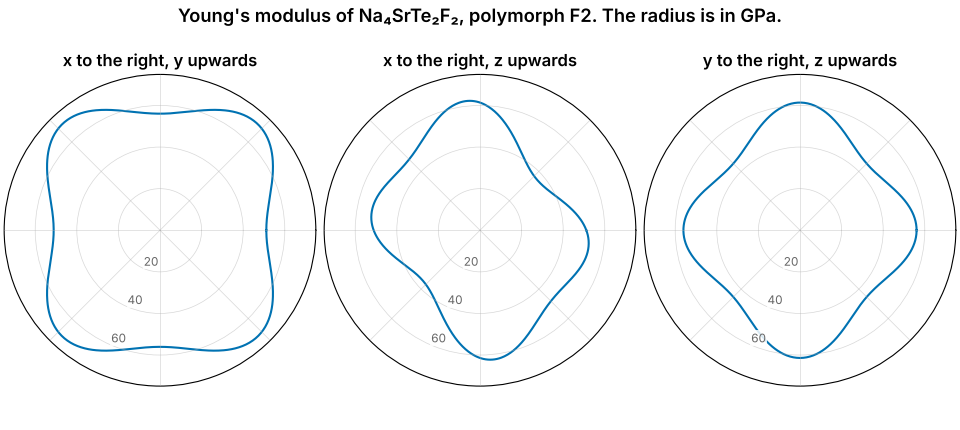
Young's modulus of polymorph F2 along each direction in the three Cartesian planes. An isotropic solid would give three equal circles. Over all directions, in these planes or not, it runs from 36.6 to 69.4 GPa.

### Sound and the Debye temperature

With the standard atomic masses, the cell's 2836.66 u in 1196.22 Å³ make a density ρ of 3.938 g/cm³. In a polycrystal the longitudinal speed is √((K + 4G/3)/ρ) = 4.026 km/s and the transverse √(G/ρ) = 2.301 km/s. With these as v_l and v_t, Debye's mean speed is v = [(2/v_t³ + 1/v_l³)/3]^(−1/3) = 2.557 km/s. Averaging the single crystal's own 1/v³ over directions gives 2.538 km/s instead. With 54 atoms in the cell, Debye's wave number is k_D = (6π² N/V)^(1/3) = 1.3879 per Å, and the Debye temperature is ħ k_D v/k_B = 271 K. It governs the lattice's heat capacity at low temperatures, and ignores the optical branches.

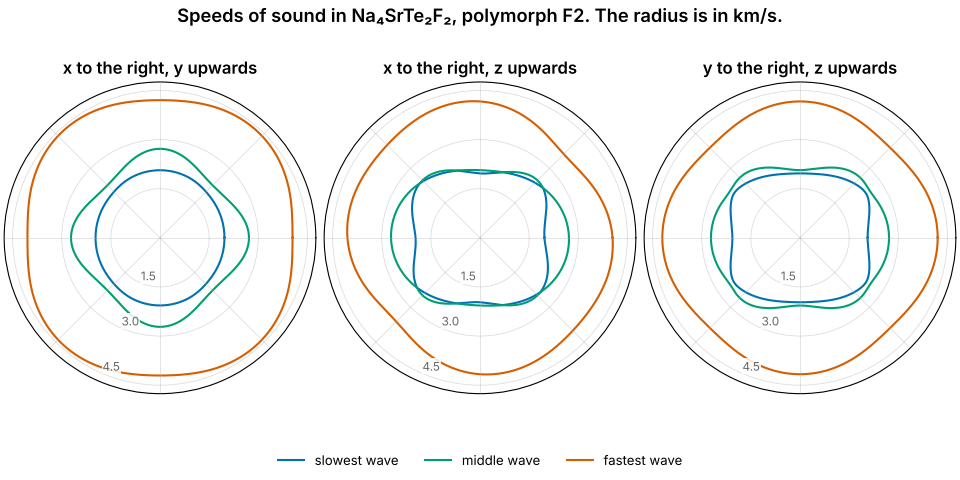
The phase speeds of the three sound waves of polymorph F2 along each direction in the three Cartesian planes. In these planes the slowest falls to 1.97 km/s, and the fastest reaches 4.41 km/s.

For error bars, the working above was repeated on 1,000 tensors. In each, every independent constant was shifted by a Gaussian draw with a standard deviation of 0.83 GPa. The noise in the pressure, 0.06 GPa, was drawn once for all the constants whose indices are both at most 3, and separately for each that has one such index. Half the range that holds the middle 68% of the results gives K = 36.0 ± 0.4 GPa, G = 20.8 ± 0.4 GPa, a Young's modulus of 52.4 ± 0.8 GPa, a Poisson's ratio of 0.257 ± 0.004, a longitudinal speed of 4.03 ± 0.02 km/s, a transverse speed of 2.30 ± 0.02 km/s and a Debye temperature of 271 ± 2 K. These leave out the uncertainty of Hill's mean itself, which the bounds put within ±0.2 GPa for K and ±0.8 GPa for G.

### Films

A film that is held to a substrate has an equal strain e in its plane and no stress on its faces. Its energy per volume is M e², where M is the plane's biaxial modulus, and its strain along the normal is proportional to e. The tensor gives these for the low-index planes:

| plane | biaxial modulus (GPa) | normal strain over e | energy at a misfit of 2% (meV/atom) |
| --- | --- | --- | --- |
| (1 0 0) | 67.2 | -0.80 | 3.7 |
| (0 1 0) | 69.9 | -0.63 | 3.9 |
| (0 0 1) | 85.7 | -0.50 | 4.7 |
| (1 1 0) | 73.3 | -0.58 | 4.1 |
| (1 0 1) | 62.3 | -0.97 | 3.4 |
| (1 0 −1) | 65.2 | -0.75 | 3.6 |
| (0 1 1) | 67.6 | -0.69 | 3.7 |
| (1 1 1) | 70.7 | -0.66 | 3.9 |
| (1 1 −1) | 71.1 | -0.62 | 3.9 |

### How far to trust it

These are the constants of a perfect crystal at 0 K without vibrations. Warming usually softens a crystal, and pores soften a polycrystal much more. No error bar here covers the functional's own error. The cell has no centre of inversion, so a strain may polarise it. These constants are at zero electric field, and the sound speeds leave out the stiffening that such a polarisation would bring.

## Compression and biaxial strain of Na4SrTe2F2, polymorph F2

The elastic constants hold for small strains. These calculations go further, to see how the crystal stiffens under pressure, which of its bonds give way, and what it would cost to hold it to a substrate. They also follow its gap.

The values are for this polymorph's structure F2-1.

### The set-up

The settings and the unstrained structure are those of the elastic constants: VASP with plane waves up to 600 eV and r²SCAN+rVV10, in a cell of 54 atoms with a 4×2×1 k-mesh. There is no spin polarisation or spin–orbit coupling. Normal stresses first have the finite basis's offset taken off, which the strained cells put at 0.056 GPa, with tension positive, times the unstrained volume over the cell's own. The unstrained cell keeps a stress of -0.001 -0.004 -0.001 0.000 0.000 0.000 GPa, with tension positive and in the order xx, yy, zz, yz, xz, xy. All pressures, stresses and energies here are counted from the unstrained cell's. A gap is the least over the k-mesh and the two k-points at which an earlier k-mesh had its band edges, so an edge that moved elsewhere, or to another k-point that was equivalent before the strain, would be missed. The k-points are in the calculated cell's reciprocal vectors. A relaxation starts from a guess in the open learned potential PET-OMat, as far as that stays near the start, and DFT takes it to forces under 10 meV/Å, or 20 after eight points. One that doesn't get there may end by repeating its best geometry. For each point the listings have VASP's last cycle, its energy in eV and its stress, and then the largest force. The stress is in kbar, in the order xx, yy, zz, xy, yz, zx, and is positive in compression, so a tenth of the mean of the first three is a pressure in GPa. The unstrained cell's last point was:

```
DAV:   5    -0.648276668092E+03    0.25850E-06   -0.16241E-07  1536   0.220E-03
   1 F= -.64827667E+03 E0= -.64827667E+03  d E =-.703823E-30
  in kB      -0.54570    -0.51860    -0.55118     0.00000    -0.00000     0.00306
```

The levels, in eV, are:

```
on the mesh  k = 0.0000 0.0000 0.0000  highest filled 2.6529  lowest empty 4.8729
at an edge   k = 0.0000 0.5000 0.0000  highest filled 2.6510  lowest empty 5.3400
at an edge   k = 0.0000 0.0000 0.5000  highest filled 2.6531  lowest empty 4.8730
```

The gap is 4.8729 − 2.6531 = 2.2198 eV.

### Under pressure

At each pressure the cell and the atoms relax to the least enthalpy, E + PV. The cell keeps its atoms and whatever symmetry it has, so a transition that needs a larger or less symmetric one would not show. Space groups are those found within 0.01 Å.

At a target of 0.75 GPa the points were:

```
point 1
DAV:  11    -0.648194025263E+03   -0.19575E-05   -0.36165E-06  2184   0.758E-03
   1 F= -.64819403E+03 E0= -.64819403E+03  d E =-.556466E-37
  in kB       6.42917     6.59156     7.31392     0.00000     0.00000     0.01594
  largest force 57.6 meV/Å
point 2
DAV:   8    -0.648206151272E+03    0.20571E-05   -0.37914E-06  2520   0.159E-02
   1 F= -.64820615E+03 E0= -.64820615E+03  d E =-.278798E-34
  in kB       6.64027     6.80373     7.00498     0.00000     0.00000     0.15067
  largest force 29.6 meV/Å
point 3
DAV:  10    -0.648206409042E+03    0.64203E-06   -0.11324E-05  3216   0.209E-02
   1 F= -.64820641E+03 E0= -.64820641E+03  d E =-.604499E-37
  in kB       7.30145     7.24804     7.36609     0.00000     0.00000     0.10625
  largest force 52.2 meV/Å
point 4
DAV:   9    -0.648212978042E+03    0.26202E-05   -0.63915E-06  2664   0.917E-03
   1 F= -.64821298E+03 E0= -.64821298E+03  d E =-.270107E-11
  in kB       7.14983     7.12614     7.08243     0.00000     0.00000     0.03598
  largest force 31.9 meV/Å
point 5
DAV:  11    -0.648219151562E+03    0.86533E-06   -0.39811E-06  2400   0.832E-03
   1 F= -.64821915E+03 E0= -.64821915E+03  d E =-.627972E-11
  in kB       6.84743     6.85067     6.87661     0.00000     0.00000    -0.03568
  largest force 21.7 meV/Å
point 6
DAV:   7    -0.648221326655E+03    0.12868E-05   -0.49366E-06  2600   0.959E-03
   1 F= -.64822133E+03 E0= -.64822133E+03  d E =-.523952E-11
  in kB       6.68136     6.67697     6.75968     0.00000     0.00000     0.01825
  largest force 12.2 meV/Å
point 7
DAV:   9    -0.648219110543E+03   -0.80592E-06   -0.24910E-06  2032   0.795E-03
   1 F= -.64821911E+03 E0= -.64821911E+03  d E =-.371892E-12
  in kB       7.13579     7.05655     7.19896     0.00000     0.00000     0.05783
  largest force 34.7 meV/Å
point 8
DAV:   9    -0.648218683276E+03    0.64269E-06   -0.21294E-06  2072   0.672E-03
   1 F= -.64821868E+03 E0= -.64821868E+03  d E =-.949021E-12
  in kB       7.08550     7.14481     7.02826     0.00000     0.00000    -0.00607
  largest force 13.9 meV/Å
point 9
DAV:   7    -0.648220485650E+03    0.14190E-05   -0.14100E-06  1960   0.793E-03
   1 F= -.64822049E+03 E0= -.64822049E+03  d E =-.116144E-11
  in kB       6.95100     6.98199     6.96423     0.00000     0.00000     0.01515
  largest force 11.6 meV/Å
```

The last point's cell, positions and forces are:

```
  volume of cell :     1172.24
      direct lattice vectors                 reciprocal lattice vectors
     0.000000000 -4.616174821  0.000000000     0.000000000 -0.216629577  0.000000000
    13.796825352  0.000000000 -0.032465072     0.072520014  0.000000000  0.016817042
    -4.270563911 -0.000000000 18.415923571     0.000127844  0.000000000  0.054330480

 POSITION                                       TOTAL-FORCE (eV/Angst)
 -----------------------------------------------------------------------------------
      4.66162     -2.30809     18.33230         0.001473      0.000000     -0.001746
      2.13001      0.00000      1.26522        -0.001124      0.000000     -0.000582
      9.14632     -2.30809      9.11518        -0.000466     -0.000000     -0.000201
      4.55500     -2.30809     13.83918         0.000802     -0.000000     -0.000250
      9.12151     -2.30809     18.22465        -0.000023      0.000000     -0.000090
      6.95029      0.00000      1.29321         0.002179      0.000000     -0.000646
     -0.03442     -2.30809      9.21115        -0.001306     -0.000000      0.000521
      9.15071     -2.30809     13.73811         0.001374      0.000000     -0.000223
     -0.02897     -2.30809     18.27728        -0.000426     -0.000000      0.002393
     11.31921      0.00000      1.21098        -0.000451      0.000000      0.000009
      4.51947     -2.30809      9.21973        -0.001233     -0.000000     -0.000696
     -0.04771     -2.30809     13.80697        -0.000078     -0.000000      0.000113
     -0.27979      0.00000     18.34131        -0.005033      0.000000      0.002416
      9.14167      0.00000      9.29942         0.000769      0.000000     -0.000388
      2.29402     -2.30809      0.90476        -0.000771      0.000000     -0.001556
      4.56305      0.00000     13.85553         0.001183      0.000000     -0.000912
      2.25513     -2.30809     13.88486         0.002552      0.000000     -0.000331
      9.14758     -2.30809     11.48515         0.000296     -0.000000     -0.000940
      4.67001     -2.30809     16.13097         0.002774     -0.000000      0.000228
      6.75918     -2.30809      9.26229         0.000166     -0.000000     -0.000601
      0.02509     -2.30809      6.61837        -0.003463     -0.000000      0.000725
      9.13783      0.00000      0.33365        -0.001649      0.000000      0.002448
      0.00090      0.00000      9.17865         0.000933      0.000000      0.001721
      9.14315      0.00000     13.77414         0.000634      0.000000      0.000226
      6.85717     -2.30809     13.80953        -0.001237      0.000000      0.001098
      0.00061     -2.30809     11.50622         0.001189     -0.000000      0.001344
      9.17564     -2.30809     16.01419         0.000655     -0.000000     -0.000798
     11.52397     -2.30809      9.21916        -0.000784     -0.000000      0.001175
      4.45446     -2.30809      6.64921        -0.007359      0.000000     -0.008965
      4.48059      0.00000      9.19825         0.001345      0.000000     -0.000944
     11.12808     -2.30809      0.33243         0.003753      0.000000     -0.001819
     -0.04093      0.00000     13.81719         0.001780      0.000000      0.002528
     -2.35198     -2.30809     13.78400        -0.000700      0.000000     -0.000657
      4.50074     -2.30809     11.52679         0.000815     -0.000000      0.000126
     -0.15524     -2.30809     16.07521         0.003327      0.000000      0.000262
      2.24267     -2.30809      9.16372        -0.000976      0.000000      0.001030
      2.24611      0.00000      3.77317        -0.001117      0.000000     -0.000050
      9.13203     -2.30809      6.60831        -0.001208      0.000000     -0.000665
      6.77351      0.00000      3.72658        -0.000532      0.000000      0.000746
      6.59627     -2.30809      0.45222         0.001590     -0.000000     -0.000787
     11.41069      0.00000      3.63102        -0.001153      0.000000      0.000193
     13.61199      0.00000      0.33717         0.001171      0.000000      0.001877
      4.52994     -2.30809      3.30557         0.000549      0.000000      0.001747
      6.82184      0.00000      7.00851         0.000553      0.000000      0.000105
      6.84038      0.00000     11.50277         0.000127      0.000000     -0.000117
      2.24647      0.00000     16.21936         0.001596      0.000000     -0.000121
      9.08762     -2.30809      3.32208         0.000014      0.000000      0.000095
     11.45314      0.00000      6.94054         0.000092      0.000000      0.000252
     -2.34329      0.00000     11.49648         0.000416      0.000000     -0.000605
      6.90777      0.00000     16.11764        -0.001121      0.000000      0.000291
     -0.07168     -2.30809      3.23556        -0.001443      0.000000      0.002128
      2.23734      0.00000      6.97952        -0.000642      0.000000      0.000492
      2.25310      0.00000     11.56575         0.000253      0.000000      0.000222
     -2.38235      0.00000     16.06554        -0.000064      0.000000     -0.001822
 -----------------------------------------------------------------------------------
    total drift:                               -0.006714     -0.000000     -0.010907
```

The levels, in eV, are:

```
on the mesh  k = 0.0000 0.0000 0.0000  highest filled 2.7988  lowest empty 4.9847
at an edge   k = 0.0000 0.5000 0.0000  highest filled 2.7966  lowest empty 5.4602
at an edge   k = 0.0000 0.0000 0.5000  highest filled 2.7989  lowest empty 4.9846
```

The gap is 4.9846 − 2.7989 = 2.1857 eV.

At a target of 2.00 GPa the points were:

```
point 1
DAV:  11    -0.647940747267E+03    0.21974E-06   -0.39090E-06  2272   0.840E-03
   1 F= -.64794075E+03 E0= -.64794075E+03  d E =-.207709E-30
  in kB      17.87588    17.84551    18.71208     0.00000     0.00000    -0.00920
  largest force 63.8 meV/Å
point 2
DAV:  10    -0.647917552184E+03   -0.95379E-06   -0.15169E-06  2072   0.691E-03
   1 F= -.64791755E+03 E0= -.64791755E+03  d E =-.590439E-28
  in kB      19.38966    19.45364    19.58078     0.00000     0.00000     0.08754
  largest force 27.4 meV/Å
point 3
DAV:   7    -0.647917928665E+03   -0.44398E-07   -0.70883E-06  2892   0.985E-03
   1 F= -.64791793E+03 E0= -.64791793E+03  d E =-.317531E-27
  in kB      19.49339    19.55319    19.52659     0.00000     0.00000     0.04177
  largest force 17.5 meV/Å
point 4
DAV:  10    -0.647920137540E+03    0.76900E-06   -0.92842E-07  1792   0.561E-03
   1 F= -.64792014E+03 E0= -.64792014E+03  d E =-.968058E-29
  in kB      19.52241    19.52340    19.47736     0.00000     0.00000    -0.00949
  largest force 24.8 meV/Å
point 5
DAV:   7    -0.647922559829E+03    0.24185E-05   -0.27630E-06  2320   0.777E-03
   1 F= -.64792256E+03 E0= -.64792256E+03  d E =-.539992E-27
  in kB      19.35545    19.35768    19.29091     0.00000     0.00000     0.00277
  largest force 15.2 meV/Å
point 6
DAV:   6    -0.647921882102E+03   -0.11953E-05   -0.10344E-05  2976   0.119E-02
   1 F= -.64792188E+03 E0= -.64792188E+03  d E =-.936385E-28
  in kB      19.43165    19.46921    19.46120     0.00000     0.00000     0.01049
  largest force 12.4 meV/Å
point 7
DAV:   6    -0.647921702112E+03   -0.31900E-06   -0.10922E-05  3176   0.115E-02
   1 F= -.64792170E+03 E0= -.64792170E+03  d E =-.313951E-27
  in kB      19.45030    19.46517    19.45100     0.00000     0.00000    -0.00336
  largest force 7.3 meV/Å
```

The last point's cell, positions and forces are:

```
  volume of cell :     1137.31
      direct lattice vectors                 reciprocal lattice vectors
    -0.000000000 -4.576021757  0.000000000     0.000000000 -0.218530430  0.000000000
    13.661315529  0.000000000 -0.071403638     0.073289421  0.000000000  0.017224728
    -4.280964642 -0.000000000 18.215058352     0.000287297  0.000000000  0.054967153

 POSITION                                       TOTAL-FORCE (eV/Angst)
 -----------------------------------------------------------------------------------
      4.59521     -2.28801     18.10194        -0.001106      0.000000      0.001279
      2.08356      0.00000      1.23610         0.000428      0.000000     -0.000925
      9.02071     -2.28801      8.99262         0.001602     -0.000000      0.000912
      4.48949     -2.28801     13.65768        -0.004285     -0.000000      0.000189
      9.07191     -2.28801     17.99441        -0.003877     -0.000000      0.000575
      6.83254      0.00000      1.24998         0.003987      0.000000      0.001926
     -0.06911     -2.28801      9.09211         0.002104     -0.000000     -0.000514
      9.04108     -2.28801     13.55909        -0.004272      0.000000      0.000363
     -0.06806     -2.28801     18.07703        -0.001647      0.000000     -0.000644
     11.16895      0.00000      1.16971         0.000808      0.000000      0.002018
      4.44618     -2.28801      9.08453         0.001339     -0.000000     -0.000907
     -0.06730     -2.28801     13.65114        -0.003374      0.000000     -0.000823
      4.00927      0.00000      0.03925        -0.001297     -0.000000     -0.000651
      9.01762      0.00000      9.16820         0.000576      0.000000     -0.000201
      2.17471     -2.28801      0.69997         0.000811      0.000000      0.002593
      4.49032      0.00000     13.67664         0.001656      0.000000     -0.000198
      2.21005     -2.28801     13.71143        -0.003192     -0.000000     -0.001080
      9.02928     -2.28801     11.32842         0.000504     -0.000000      0.000585
      4.60843     -2.28801     15.92074         0.000944     -0.000000      0.000332
      6.66943     -2.28801      9.13659        -0.004220     -0.000000     -0.001824
     -0.01294     -2.28801      6.54575         0.006123     -0.000000     -0.003914
      9.03983      0.00000      0.27833         0.000264      0.000000     -0.000448
     -0.03094      0.00000      9.07773        -0.000939      0.000000      0.000164
      9.03201      0.00000     13.59816         0.004065      0.000000      0.002812
      6.76581     -2.28801     13.63021         0.007216      0.000000      0.001376
     -0.03164     -2.28801     11.37209         0.000967      0.000000      0.000479
      9.07112     -2.28801     15.80548         0.004949     -0.000000     -0.000281
     11.37027     -2.28801      9.08332        -0.003234      0.000000      0.000670
      4.36858     -2.28801      6.53913         0.001550      0.000000     -0.000006
      4.40445      0.00000      9.07108        -0.002620     -0.000000     -0.001050
     11.03936     -2.28801      0.34841        -0.000820     -0.000000     -0.001112
     -0.06192      0.00000     13.66991        -0.002079      0.000000     -0.000172
     -2.34458     -2.28801     13.64838         0.003426      0.000000      0.000332
      4.43092     -2.28801     11.36858         0.000301     -0.000000     -0.000558
     -0.16199     -2.28801     15.90045         0.000596      0.000000      0.001935
      2.19104     -2.28801      9.04730        -0.003329      0.000000     -0.000853
      2.18657      0.00000      3.70676         0.000173      0.000000      0.000545
      9.00076     -2.28801      6.49738         0.000680     -0.000000      0.000099
      6.65589      0.00000      3.67263         0.000221     -0.000000     -0.000985
      6.55063     -2.28801      0.42343        -0.000612      0.000000     -0.000049
     11.25670      0.00000      3.58049         0.000281     -0.000000      0.000029
     13.45242      0.00000      0.32014        -0.000159     -0.000000     -0.001413
      4.44155     -2.28801      3.23091        -0.001749      0.000000      0.000383
      6.70839      0.00000      6.91327        -0.000813      0.000000     -0.000086
      6.74302      0.00000     11.35410         0.000224     -0.000000      0.000038
      2.21279      0.00000     16.01819         0.000961      0.000000     -0.000197
      8.95425     -2.28801      3.24006        -0.000835     -0.000000     -0.000291
     11.30814      0.00000      6.84256        -0.000504      0.000000     -0.000392
     -2.34626      0.00000     11.38023        -0.000055      0.000000     -0.000204
      6.82361      0.00000     15.92078         0.000694     -0.000000      0.000249
     -0.12404     -2.28801      3.20508        -0.001621     -0.000000      0.000135
      2.17625      0.00000      6.88593        -0.001045      0.000000     -0.000420
      2.20215      0.00000     11.41879        -0.000092      0.000000     -0.000030
     -2.36856      0.00000     15.92117         0.000323      0.000000      0.000212
 -----------------------------------------------------------------------------------
    total drift:                                0.019902     -0.000000     -0.019443
```

The levels, in eV, are:

```
on the mesh  k = 0.0000 0.0000 0.0000  highest filled 3.0307  lowest empty 5.1590
at an edge   k = 0.0000 0.5000 0.0000  highest filled 3.0277  lowest empty 5.6439
at an edge   k = 0.0000 0.0000 0.5000  highest filled 3.0305  lowest empty 5.1587
```

The gap is 5.1587 − 3.0307 = 2.1280 eV.

At a target of 4.00 GPa the points were:

```
point 1
DAV:  13    -0.647119684037E+03    0.36439E-06   -0.80933E-07  2072   0.547E-03
   1 F= -.64711968E+03 E0= -.64711968E+03  d E =-.683484E-26
  in kB      37.68464    38.02092    38.26582     0.00000     0.00000    -0.26643
  largest force 141.4 meV/Å
point 2
DAV:  10    -0.647074442692E+03   -0.46283E-06   -0.99898E-07  1952   0.703E-03
   1 F= -.64707444E+03 E0= -.64707444E+03  d E =-.525991E-26
  in kB      39.31067    39.39356    39.52157     0.00000     0.00000     0.15041
  largest force 40.8 meV/Å
point 3
DAV:   8    -0.647075202646E+03   -0.17000E-05   -0.14539E-06  1992   0.116E-02
   1 F= -.64707520E+03 E0= -.64707520E+03  d E =-.176207E-28
  in kB      39.24737    39.32145    39.53043     0.00000     0.00000     0.08692
  largest force 37.3 meV/Å
point 4
DAV:   8    -0.647075171615E+03    0.22146E-05   -0.34308E-06  2504   0.800E-03
   1 F= -.64707517E+03 E0= -.64707517E+03  d E =-.194403E-28
  in kB      39.49377    39.49493    39.50956     0.00000     0.00000    -0.02326
  largest force 13.7 meV/Å
point 5
DAV:  10    -0.647083897301E+03    0.92438E-06   -0.57627E-07  1792   0.455E-03
   1 F= -.64708390E+03 E0= -.64708390E+03  d E =-.500995E-28
  in kB      39.44993    39.38636    39.35269     0.00000     0.00000     0.00897
  largest force 15.5 meV/Å
point 6
DAV:   7    -0.647084938292E+03    0.86203E-06   -0.33803E-06  2384   0.778E-03
   1 F= -.64708494E+03 E0= -.64708494E+03  d E =-.281334E-28
  in kB      39.35956    39.39456    39.33705     0.00000     0.00000     0.01501
  largest force 8.8 meV/Å
```

The last point's cell, positions and forces are:

```
  volume of cell :     1092.05
      direct lattice vectors                 reciprocal lattice vectors
     0.000000000 -4.517311574  0.000000000     0.000000000 -0.221370606  0.000000000
    13.480585994  0.000000000 -0.094542661     0.074304232  0.000000000  0.017606759
    -4.256395457 -0.000000000 17.962885734     0.000391080  0.000000000  0.055763011

 POSITION                                       TOTAL-FORCE (eV/Angst)
 -----------------------------------------------------------------------------------
      4.52366     -2.25866     17.82922         0.001446     -0.000000     -0.001111
      2.06152      0.00000      1.21534        -0.002923     -0.000000     -0.000370
      8.87952     -2.25866      8.85179         0.000713      0.000000      0.000554
      4.41681     -2.25866     13.44758         0.001002      0.000000     -0.000144
      8.96805     -2.25866     17.72074        -0.005662      0.000000      0.001266
      6.70692      0.00000      1.21550        -0.008812     -0.000000      0.000108
     -0.09306     -2.25866      8.95176         0.002680     -0.000000     -0.000625
      8.90903     -2.25866     13.34662         0.000956     -0.000000      0.000475
     -0.09573     -2.25866     17.82643         0.005636     -0.000000     -0.000168
     10.99475      0.00000      1.13226        -0.002308      0.000000      0.000141
      4.36204     -2.25866      8.93182         0.000675     -0.000000      0.001251
     -0.08140     -2.25866     13.45636         0.001991     -0.000000      0.000655
      4.00351      0.00000      0.10810         0.002114     -0.000000     -0.000104
      8.88037      0.00000      9.01879         0.001000     -0.000000     -0.000444
      2.11234     -2.25866      0.59782         0.000982     -0.000000      0.003913
      4.41848      0.00000     13.47174        -0.001341     -0.000000     -0.000403
      2.16718     -2.25866     13.51009         0.000099     -0.000000     -0.000640
      8.88926     -2.25866     11.14226        -0.001593     -0.000000     -0.000573
      4.52892     -2.25866     15.67641        -0.000313     -0.000000      0.002037
      6.55909     -2.25866      8.99308        -0.002200      0.000000     -0.001661
     -0.04097     -2.25866      6.44921         0.004493      0.000000      0.005437
      8.91262      0.00000      0.24125         0.001265     -0.000000     -0.000178
     -0.05364      0.00000      8.95733         0.000582     -0.000000     -0.001204
      8.90538      0.00000     13.39021        -0.000516     -0.000000     -0.000291
      6.66706     -2.25866     13.42331        -0.003438      0.000000     -0.000207
     -0.04516     -2.25866     11.21113        -0.002377      0.000000     -0.000323
      8.94356     -2.25866     15.56229         0.003152      0.000000     -0.000832
     11.19341     -2.25866      8.94213         0.002359      0.000000     -0.001456
      4.28309     -2.25866      6.43236        -0.001229      0.000000      0.005371
      4.31844      0.00000      8.93797        -0.000012     -0.000000     -0.003513
     10.90804     -2.25866      0.33563         0.001854      0.000000      0.000335
     -0.08035      0.00000     13.48246         0.000479     -0.000000      0.000065
     -2.32856     -2.25866     13.46093        -0.000638      0.000000      0.000839
      4.35455     -2.25866     11.19469         0.001405     -0.000000     -0.000976
     -0.16870     -2.25866     15.67828        -0.001432     -0.000000     -0.001979
      2.13529     -2.25866      8.91623        -0.002301      0.000000     -0.001542
      2.13737      0.00000      3.65603         0.000603     -0.000000     -0.002844
      8.85559     -2.25866      6.37572         0.001315      0.000000      0.000991
      6.54058      0.00000      3.62201        -0.000762     -0.000000     -0.000799
      6.47459     -2.25866      0.40125        -0.002592     -0.000000      0.000296
     11.08389      0.00000      3.52544        -0.000261     -0.000000      0.000531
     13.26759      0.00000      0.31476         0.000081     -0.000000     -0.000742
      4.35812     -2.25866      3.17220         0.000450     -0.000000     -0.001233
      6.58168      0.00000      6.81136        -0.000007     -0.000000      0.000022
      6.63363      0.00000     11.18081        -0.000518     -0.000000      0.000126
      2.17595      0.00000     15.77683        -0.001427     -0.000000      0.000566
      8.81106     -2.25866      3.15371         0.001010     -0.000000      0.000179
     11.14543      0.00000      6.73519         0.001313     -0.000000     -0.000092
     -2.32996      0.00000     11.22722         0.000126     -0.000000     -0.000121
      6.72180      0.00000     15.68400        -0.000334     -0.000000      0.000236
     -0.15009     -2.25866      3.16698         0.001835     -0.000000     -0.000694
      2.11863      0.00000      6.78808         0.000937     -0.000000     -0.000475
      2.15414      0.00000     11.25080         0.000651     -0.000000     -0.000166
     -2.34281      0.00000     15.71504        -0.000209     -0.000000      0.000514
 -----------------------------------------------------------------------------------
    total drift:                               -0.011272     -0.000000      0.016042
```

The levels, in eV, are:

```
on the mesh  k = 0.0000 0.0000 0.0000  highest filled 3.3418  lowest empty 5.3853
at an edge   k = 0.0000 0.5000 0.0000  highest filled 3.3388  lowest empty 5.8899
at an edge   k = 0.0000 0.0000 0.5000  highest filled 3.3417  lowest empty 5.3851
```

The gap is 5.3851 − 3.3418 = 2.0433 eV.

Together, the points are:

| pressure (GPa) | volume (Å³/atom) | energy (meV/atom) | a, b, c (Å) | space group | gap (eV) | Na–F (Å) | Na–Te (Å) | Sr–F (Å) | Sr–Te (Å) |
| --- | --- | --- | --- | --- | --- | --- | --- | --- | --- |
| 0.000 | 22.152 | 0.00 | 13.8950, 4.6428, 19.0338 | Pm | 2.220 | 2.3338 | 3.2606 | 2.4607 | 3.3502 |
| 0.752 | 21.708 | 1.04 | 13.7969, 4.6162, 18.9046 | Pm | 2.186 | 2.3188 | 3.2408 | 2.4466 | 3.3298 |
| 2.002 | 21.061 | 6.57 | 13.6615, 4.5760, 18.7114 | Pm | 2.128 | 2.2987 | 3.2151 | 2.4237 | 3.3004 |
| 3.996 | 20.223 | 22.07 | 13.4809, 4.5173, 18.4603 | Pm | 2.043 | 2.2696 | 3.1750 | 2.3978 | 3.2613 |

By 4.00 GPa the crystal's lengths have changed by -2.99% on average, and its mean bond lengths by -2.75% for Na–F, -2.63% for Na–Te, -2.56% for Sr–F and -2.65% for Sr–Te. The columns of bonds follow the same pairs of atoms at every pressure, those that at rest are within 1.2 times an atom's nearest distance and under 1 Å longer than the sum of the covalent radii, or else under 1.1 times that sum, counting only a cation's distances to anions.

The Birch–Murnaghan equation of third order is P = (3K/2)(x⁷ − x⁵)[1 + (3/4)(K′ − 4)(x² − 1)], with x = (V₀/V)^(1/3). With V₀ held at 22.152 Å³/atom, a fit to 4 points gives K = 35.1 ± 0.2 GPa and K′ = 4.87 ± 0.13, where the error bars are the standard errors of the fit. It returns the pressures 0.000 0.747 2.005 3.995 GPa, and misses none by more than 0.005. A single crystal under pressure has the same stress everywhere, so K should equal Reuss's bound from the elastic tensor, which is 35.9 GPa.

The parabola through the three points nearest to zero pressure gives the gap a slope of -45.1 ± 2.3 meV/GPa. Against the logarithm of the volume the slope, which is the gap's deformation potential, is +1.59 ± 0.06 eV. The error bar is the largest change as further points join the fit.

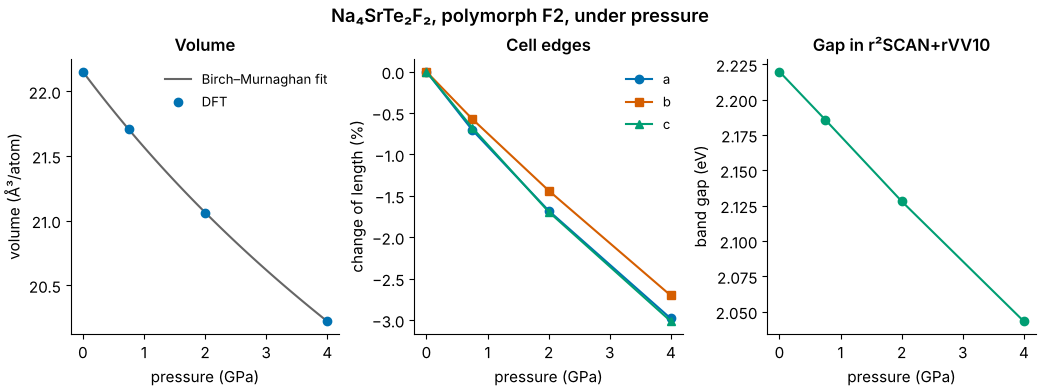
The volume of polymorph F2 against pressure (left), and the change in its cell's edges (middle) and its gap in DFT (right). That is the conventional Pm cell of these runs, whose a, b and c at rest are 13.90, 4.64 and 19.03 Å. At 4.00 GPa the volume is 8.7% smaller than at rest.

### As a strained film

The (0 0 1) planes are the lattice's most widely spaced, with the normal (0.00, 0.00, 1.00), and are the one orientation tried for a film. That plane is stretched or squeezed equally in all directions, as a substrate would hold it, with a positive misfit for a stretch, while the atoms, the thickness and the tilt of the cell's third axis relax. The cell is bulk crystal, with no surface or interface.

At a misfit of -2.0% the points were:

```
point 1
DAV:  13    -0.648003146674E+03    0.64446E-06   -0.10807E-06  1888   0.517E-03
   1 F= -.64800315E+03 E0= -.64800315E+03  d E =-.165152E-17
  in kB      17.31614    18.47673    -1.98643     0.00000     0.00000    -0.01791
  largest force 24.8 meV/Å
point 2
DAV:   8    -0.648005398924E+03   -0.39352E-06   -0.11511E-05  3264   0.141E-02
   1 F= -.64800540E+03 E0= -.64800540E+03  d E =-.342359E-19
  in kB      17.83465    18.99192    -0.48337     0.00000     0.00000    -0.05892
  largest force 18.6 meV/Å
point 3
DAV:   7    -0.648005653110E+03    0.85092E-06   -0.14036E-06  1972   0.576E-03
   1 F= -.64800565E+03 E0= -.64800565E+03  d E =-.564348E-17
  in kB      17.77161    19.24725    -0.34322     0.00000     0.00000    -0.04953
  largest force 13.8 meV/Å
point 4
DAV:   8    -0.648005902647E+03    0.17263E-05   -0.11456E-06  1752   0.578E-03
   1 F= -.64800590E+03 E0= -.64800590E+03  d E =-.648528E-16
  in kB      17.73737    19.12953    -0.55541     0.00000     0.00000    -0.00002
  largest force 7.9 meV/Å
```

The last point's cell, positions and forces are:

```
  volume of cell :     1161.30
      direct lattice vectors                 reciprocal lattice vectors
     0.000000000 -4.549917100  0.000000000     0.000000000 -0.219784224  0.000000000
    13.617106516  0.000000000 -0.012072420     0.073451587  0.000000000  0.016407952
    -4.187904132 -0.000000000 18.747507803     0.000047299  0.000000000  0.053350989

 POSITION                                       TOTAL-FORCE (eV/Angst)
 -----------------------------------------------------------------------------------
      4.62778     -2.27496     18.68968        -0.000104      0.000000      0.001426
      2.14218      0.00000      1.30056         0.000785     -0.000000      0.001623
      9.03919     -2.27496      9.25736        -0.000207      0.000000      0.000290
      4.50583     -2.27496     14.10981         0.000834      0.000000      0.000146
      9.01830     -2.27496     18.55261         0.000351      0.000000     -0.000067
      6.87574      0.00000      1.34678         0.000074     -0.000000      0.000481
     -0.02274     -2.27496      9.41201        -0.001574     -0.000000     -0.001230
      9.03620     -2.27496     14.00052         0.000095      0.000000      0.000963
     -0.03031     -2.27496     18.60442         0.001122     -0.000000     -0.000041
     11.18976      0.00000      1.24961         0.001042     -0.000000      0.000250
      4.47282     -2.27496      9.41933        -0.001346     -0.000000     -0.000416
     -0.02909     -2.27496     14.06281         0.000080      0.000000      0.001090
     -0.30001      0.00000     18.58022        -0.001115     -0.000000      0.006019
      9.03337      0.00000      9.46781         0.001173     -0.000000     -0.000763
      2.33324     -2.27496      1.06442        -0.005653     -0.000000      0.000002
      4.51315      0.00000     14.12747        -0.000435     -0.000000      0.000383
      2.24426     -2.27496     14.14035        -0.001586     -0.000000     -0.001255
      9.03382     -2.27496     11.71911         0.002868      0.000000      0.003117
      4.61880     -2.27496     16.45667        -0.001185      0.000000      0.000524
      6.69476     -2.27496      9.43497         0.001751      0.000000      0.000640
      0.03289     -2.27496      6.73178         0.000933      0.000000      0.001750
      9.03031      0.00000      0.35891        -0.006820     -0.000000     -0.004040
      0.00904      0.00000      9.36290         0.000961     -0.000000      0.001256
      9.02276      0.00000     14.04213         0.001207     -0.000000      0.001421
      6.77059     -2.27496     14.08267         0.001772      0.000000      0.002911
      0.00743     -2.27496     11.72650         0.001670      0.000000     -0.000283
      9.05981     -2.27496     16.32218        -0.002208     -0.000000     -0.002002
     11.37330     -2.27496      9.39928         0.003216     -0.000000      0.002379
      4.41467     -2.27496      6.75941        -0.001867      0.000000     -0.003123
      4.43294      0.00000      9.37403         0.002375     -0.000000     -0.000170
     10.99199     -2.27496      0.36116         0.000694     -0.000000     -0.006835
     -0.02636      0.00000     14.06525        -0.000665     -0.000000     -0.000729
     -2.30830     -2.27496     14.02715        -0.002963      0.000000     -0.006711
      4.46249     -2.27496     11.74777         0.001568      0.000000      0.000663
     -0.13338     -2.27496     16.36776        -0.000105      0.000000      0.001189
      2.22474     -2.27496      9.34408         0.000657      0.000000     -0.001690
      2.22971      0.00000      3.88127         0.000955     -0.000000      0.001614
      9.03260     -2.27496      6.72626         0.001365     -0.000000     -0.000086
      6.71520      0.00000      3.80845        -0.000443     -0.000000      0.000563
      6.49060     -2.27496      0.48170         0.000830      0.000000     -0.001498
     11.29064      0.00000      3.69879         0.000184     -0.000000      0.000244
     13.47443      0.00000      0.34906        -0.001663     -0.000000      0.000312
      4.49091     -2.27496      3.38452        -0.002146     -0.000000     -0.002177
      6.72466      0.00000      7.12638        -0.000449     -0.000000      0.000227
      6.76465      0.00000     11.71665         0.000256     -0.000000     -0.000283
      2.23381      0.00000     16.53468        -0.000854      0.000000      0.000841
      8.99723     -2.27496      3.40975         0.000619     -0.000000      0.000108
     11.34893      0.00000      7.05651        -0.000294     -0.000000      0.000244
     -2.30909      0.00000     11.69237         0.000447     -0.000000      0.000661
      6.82513      0.00000     16.42525         0.001286     -0.000000     -0.000590
     -0.04252     -2.27496      3.25962        -0.000871     -0.000000     -0.000496
      2.21869      0.00000      7.10523         0.000163     -0.000000     -0.000166
      2.23739      0.00000     11.78671         0.000653     -0.000000     -0.000023
     -2.34572      0.00000     16.31678         0.002568     -0.000000      0.001336
 -----------------------------------------------------------------------------------
    total drift:                               -0.018011     -0.000000      0.037468
```

The levels, in eV, are:

```
on the mesh  k = 0.0000 0.5000 0.0000  highest filled 2.9467  lowest empty 5.4983
on the mesh  k = 0.0000 0.0000 0.0000  highest filled 2.9391  lowest empty 4.9864
at an edge   k = 0.0000 0.5000 0.0000  highest filled 2.9468  lowest empty 5.4984
at an edge   k = 0.0000 0.0000 0.5000  highest filled 2.9392  lowest empty 4.9863
```

The gap is 4.9863 − 2.9468 = 2.0395 eV.

At a misfit of +2.0% the points were:

```
point 1
DAV:  14    -0.648000505820E+03    0.40450E-06   -0.45221E-07  1896   0.324E-03
   1 F= -.64800051E+03 E0= -.64800051E+03  d E =-.678971E-17
  in kB     -14.57652   -16.62191     1.01707     0.00000     0.00000    -0.04070
  largest force 89.1 meV/Å
point 2
DAV:   9    -0.648016009743E+03    0.23785E-05   -0.16162E-05  3432   0.190E-02
   1 F= -.64801601E+03 E0= -.64801601E+03  d E =-.122254E-11
  in kB     -15.41099   -16.53980    -0.25928     0.00000     0.00000     0.11302
  largest force 37.9 meV/Å
point 3
DAV:  12    -0.648024003478E+03    0.61037E-06   -0.28633E-07  1760   0.336E-03
   1 F= -.64802400E+03 E0= -.64802400E+03  d E =-.185287E-11
  in kB     -15.73927   -16.47350    -0.46187     0.00000     0.00000     0.16875
  largest force 60.2 meV/Å
point 4
DAV:  11    -0.648030358891E+03    0.74481E-06   -0.18900E-06  2032   0.767E-03
   1 F= -.64803036E+03 E0= -.64803036E+03  d E =-.320231E-12
  in kB     -15.70849   -16.48473    -0.44660     0.00000     0.00000     0.10224
  largest force 62.2 meV/Å
point 5
DAV:  11    -0.648033813772E+03   -0.12273E-05   -0.24422E-05  3256   0.139E-02
   1 F= -.64803381E+03 E0= -.64803381E+03  d E =-.392009E-13
  in kB     -15.35621   -16.67087    -0.57202     0.00000     0.00000    -0.08639
  largest force 65.8 meV/Å
point 6
DAV:  11    -0.648034903840E+03   -0.19126E-06   -0.22115E-06  2000   0.878E-03
   1 F= -.64803490E+03 E0= -.64803490E+03  d E =-.235655E-12
  in kB     -15.51072   -16.53513    -0.68075     0.00000     0.00000    -0.08599
  largest force 42.5 meV/Å
point 7
DAV:   7    -0.648035580525E+03   -0.46313E-06   -0.12178E-05  2904   0.117E-02
   1 F= -.64803558E+03 E0= -.64803558E+03  d E =-.144041E-13
  in kB     -15.65410   -16.41097    -0.35543     0.00000     0.00000     0.08513
  largest force 45.1 meV/Å
point 8
DAV:   7    -0.648036331749E+03    0.23120E-06   -0.39978E-06  2432   0.731E-03
   1 F= -.64803633E+03 E0= -.64803633E+03  d E =-.230769E-13
  in kB     -15.48113   -16.56244    -0.55786     0.00000     0.00000    -0.01452
  largest force 10.8 meV/Å
point 9
DAV:   7    -0.648036407317E+03   -0.10252E-05   -0.74608E-06  2840   0.105E-02
   1 F= -.64803641E+03 E0= -.64803641E+03  d E =-.239996E-13
  in kB     -15.41538   -16.63635    -0.60232     0.00000     0.00000    -0.07500
  largest force 17.1 meV/Å
```

The last point's cell, positions and forces are:

```
  volume of cell :     1232.95
      direct lattice vectors                 reciprocal lattice vectors
     0.000000000 -4.735628100  0.000000000     0.000000000 -0.211165231  0.000000000
    14.172638411 -0.000000000 -0.003930406     0.070563125  0.000000000  0.016705815
    -4.349468198  0.000000000 18.371570880     0.000015096  0.000000000  0.054435501

 POSITION                                       TOTAL-FORCE (eV/Angst)
 -----------------------------------------------------------------------------------
      4.79423     -2.36781     18.28645        -0.000960      0.000000     -0.000814
      2.18699      0.00000      1.27190         0.000623      0.000000     -0.000053
      9.42156     -2.36781      9.13274         0.001946     -0.000000     -0.000333
      4.69127     -2.36781     13.81192         0.001909      0.000000     -0.001385
      9.32219     -2.36781     18.21466         0.017043      0.000000     -0.000507
      7.17955      0.00000      1.29587        -0.002453     -0.000000     -0.000140
     -0.01243     -2.36781      9.18810        -0.000378      0.000000     -0.000426
      9.41502     -2.36781     13.73069        -0.000058     -0.000000     -0.000354
      0.03124     -2.36781     18.24154         0.003641      0.000000     -0.003456
     11.67023      0.00000      1.23709         0.001458      0.000000     -0.000967
      4.66360     -2.36781      9.19909        -0.000734     -0.000000     -0.000126
     -0.03892     -2.36781     13.77981         0.001522      0.000000     -0.000470
     -0.26579      0.00000     18.29581         0.005716      0.000000     -0.007472
      9.42210      0.00000      9.31037        -0.005126      0.000000      0.004940
      2.42035     -2.36781      0.93649        -0.012651     -0.000000      0.005178
      4.69828      0.00000     13.82836        -0.005053      0.000000      0.001725
      2.32763     -2.36781     13.87241         0.004751      0.000000     -0.004861
      9.40848     -2.36781     11.47824        -0.000551      0.000000      0.001023
      4.82957     -2.36781     16.08661         0.003319     -0.000000     -0.002981
      6.94739     -2.36781      9.25573        -0.001090      0.000000     -0.001556
      0.06307     -2.36781      6.62794         0.001805     -0.000000      0.000569
      9.38874      0.00000      0.37680         0.000539      0.000000      0.009240
      0.01486      0.00000      9.15718         0.001480      0.000000     -0.000748
      9.40046      0.00000     13.76624         0.005127      0.000000     -0.002431
      7.06118     -2.36781     13.78606        -0.001462     -0.000000      0.003282
      0.03532     -2.36781     11.48543         0.000363      0.000000     -0.004746
      9.43507     -2.36781     16.00350        -0.001155     -0.000000      0.000775
     11.87954     -2.36781      9.23522        -0.000869     -0.000000      0.000100
      4.59427     -2.36781      6.66387         0.000877      0.000000      0.003279
      4.62949      0.00000      9.17565         0.000727     -0.000000      0.000396
     11.40853     -2.36781      0.28970        -0.010317     -0.000000      0.009650
     -0.02682      0.00000     13.78800        -0.001080      0.000000      0.000681
     -2.40330     -2.36781     13.74220        -0.000049      0.000000      0.001308
      4.62463     -2.36781     11.50909         0.000128     -0.000000     -0.001009
     -0.16253     -2.36781     16.04230         0.004248     -0.000000      0.002335
      2.32524     -2.36781      9.14830        -0.001039     -0.000000     -0.000765
      2.34196      0.00000      3.76287        -0.000155     -0.000000     -0.003904
      9.40998     -2.36781      6.63760        -0.000432     -0.000000     -0.000222
      6.99903      0.00000      3.71812        -0.000970      0.000000     -0.000526
      6.78306     -2.36781      0.44423         0.003586      0.000000      0.000051
     11.74941      0.00000      3.64307        -0.001418      0.000000     -0.001659
     13.97906      0.00000      0.36873        -0.008343      0.000000     -0.002895
      4.69787     -2.36781      3.32852        -0.001498      0.000000     -0.003427
      7.07615      0.00000      7.01803        -0.000162      0.000000     -0.001450
      7.04346      0.00000     11.49263        -0.000597      0.000000      0.000562
      2.30905      0.00000     16.18566        -0.002496      0.000000      0.002789
      9.37060     -2.36781      3.33793        -0.000983      0.000000      0.000974
     11.75239      0.00000      6.96782        -0.000490      0.000000      0.000373
     -2.38728      0.00000     11.47585        -0.000043      0.000000     -0.001166
      7.10603      0.00000     16.09019        -0.001293      0.000000     -0.001268
     -0.02910     -2.36781      3.25311         0.001235      0.000000     -0.003660
      2.32427      0.00000      6.98938        -0.000077     -0.000000     -0.000672
      2.33181      0.00000     11.54922        -0.000026      0.000000     -0.000839
     -2.43865      0.00000     16.03249         0.001964      0.000000      0.008061
 -----------------------------------------------------------------------------------
    total drift:                               -0.006699     -0.000000     -0.004149
```

The levels, in eV, are:

```
on the mesh  k = 0.0000 0.0000 0.0000  highest filled 2.3909  lowest empty 4.7558
at an edge   k = 0.0000 0.5000 0.0000  highest filled 2.3889  lowest empty 5.1811
at an edge   k = 0.0000 0.0000 0.5000  highest filled 2.3907  lowest empty 4.7557
```

The gap is 4.7557 − 2.3909 = 2.3648 eV.

The stress that the unstrained cell keeps does work on any strain, which would favour one sign. So the strain energy is the energy less V₀ σ₀:ε, where ε is the whole strain of the relaxed cell. Together, the points are:

| misfit (%) | energy (meV/atom) | strain energy (meV/atom) | from the elastic tensor (meV/atom) | mean tension in the plane (GPa) | strain along the normal (%) | space group | gap (eV) |
| --- | --- | --- | --- | --- | --- | --- | --- |
| -2.0 | 5.01 | 5.00 | 4.74 | -1.898 | 1.08 | Pm | 2.039 |
| 0.0 | 0.00 | 0.00 | 0.00 | 0.000 | 0.00 | Pm | 2.220 |
| 2.0 | 4.45 | 4.46 | 4.74 | 1.551 | -0.93 | Pm | 2.365 |

The elastic tensor gives this plane a biaxial modulus M of 85.7 GPa, an energy of M e² per volume, and a strain along the normal of -0.50 e. The strain energies depart from that as the response stops being linear.

A strain can split a band edge or change which band it is, so the gap's slope is given for each side, from the unstrained point and the nearest other. For each 1% by which the misfit rises it is +90 meV when squeezed and +72 meV when stretched.

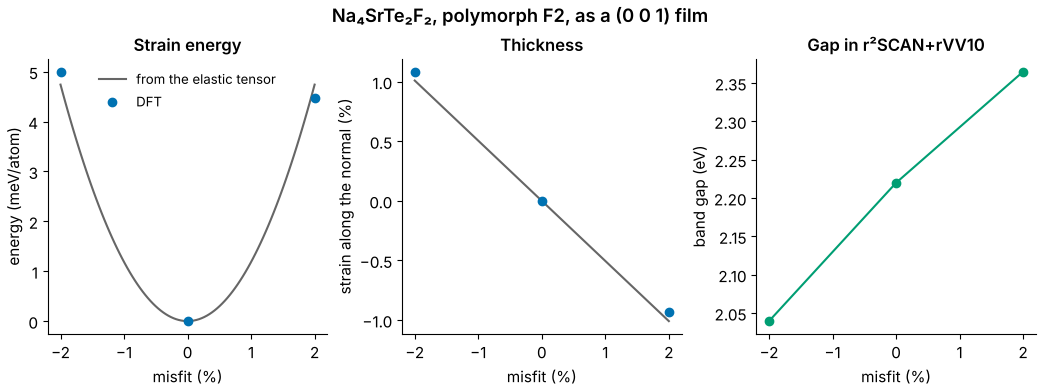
The strain energy of polymorph F2 when its (0 0 1) plane is stretched or squeezed equally in all directions (left), and its strain along the normal (middle) and its gap in DFT (right). The grey lines are what the elastic tensor predicts.

### How far to trust it

The error bars are those of the fits, and leave out the functional's error and the effect of temperature. These runs follow this polymorph alone, in its own cell and symmetry, so they would miss most transitions. These gaps are those of r²SCAN+rVV10, which are usually too small, so their changes mean more than their sizes.

## Ideal strength of Na4SrTe2F2, polymorph F2

The ideal strength is the highest stress that a perfect crystal bears before it gives way. A real one fails at its flaws far sooner, but the ideal strength sets the limit, and shows which bonds go first and whether shear or tension is the easier way to fail.

The values are for this polymorph's structure F2-1.

The settings and the unstrained structure are those of the elastic constants: VASP with plane waves up to 600 eV and r²SCAN+rVV10, in a cell of 54 atoms with a 4×2×1 k-mesh. There is no spin polarisation or spin–orbit coupling. A load is applied in steps, each to the last one's relaxed cell. One strain is imposed, and the other five and the atoms relax until those stresses match the unstrained cell's, to forces under 10 meV/Å, or 20 after eight points. A relaxation starts from a guess in the open learned potential PET-OMat, where that stays near the start. That guess could break a bond too soon, so where the stress falls by over 3% straight after its highest, the step is done again without it. A load ends once its stress has fallen by about 2% from its highest, or after twelve steps, or at a step that doesn't settle. So only the first peak is found, which may be a slip or a change of structure rather than a fracture. The first pull is across the most widely spaced planes. The shear slides the most widely spaced planes along their shortest repeat, in one sense only. The cell keeps whatever symmetry the load leaves it, so a weaker way of failing that breaks that symmetry, or needs a larger cell, would be missed. The numbers of k-points and of points in the Fourier grids stay as they were, so along a stretch the k-mesh gets finer and the grids coarser.

For each point the listings have VASP's last cycle, its energy in eV and its stress, and then the largest force. The stress is in kbar, in the order xx, yy, zz, xy, yz, zx, and is positive in compression. In the tables it is multiplied by −0.1 and resolved on the load. It is the true stress, and the strain is the engineering one. Normal stresses first have the finite basis's offset taken off, which is 0.056 GPa, with tension positive, times the unstrained volume over the cell's own. The unstrained cell keeps a stress of -0.001 -0.004 -0.001 0.000 0.000 0.000 GPa, with tension positive and in the order xx, yy, zz, yz, xz, xy. Indices are the conventional cell's, and Cartesian directions refer to the frame that has x along a and y along b. The unstrained cell's last point was:

```
DAV:   5    -0.648276668092E+03    0.25850E-06   -0.16241E-07  1536   0.220E-03
   1 F= -.64827667E+03 E0= -.64827667E+03  d E =-.703823E-30
  in kB      -0.54570    -0.51860    -0.55118     0.00000    -0.00000     0.00306
```

Gaps are followed on the k-mesh alone, whose points are in the calculated cell's reciprocal vectors, so the true one may be smaller.

The levels, in eV, are:

```
on the mesh  k = 0.0000 0.0000 0.0000  highest filled 2.6529  lowest empty 4.8729
```

The gap is 4.8729 − 2.6529 = 2.2200 eV.

### The pull across (0 0 1)

In Cartesian axes the pull is along (0.00, 0.00, 1.00). Each step adds a strain of 4% to the last cell. Step 4, where the stress falls, started without a guess.

Step 1:

```
point 1
DAV:  13    -0.647952005298E+03   -0.19109E-05   -0.75712E-07  1888   0.463E-03
   1 F= -.64795201E+03 E0= -.64795201E+03  d E =-.370414E-22
  in kB       0.63789     0.67168   -20.79870     0.00000     0.00000    -0.07379
  largest force 40.4 meV/Å
point 2
DAV:  11    -0.647954978034E+03    0.13827E-05   -0.57717E-07  1848   0.445E-03
   1 F= -.64795498E+03 E0= -.64795498E+03  d E =-.311448E-19
  in kB      -0.47098    -0.50272   -21.25438     0.00000     0.00000     0.01113
  largest force 22.0 meV/Å
point 3
DAV:   9    -0.647955144302E+03    0.10435E-05   -0.66169E-07  1744   0.397E-03
   1 F= -.64795514E+03 E0= -.64795514E+03  d E =-.370305E-18
  in kB      -0.66175    -0.63148   -21.25747     0.00000     0.00000    -0.00489
  largest force 17.1 meV/Å
point 4
DAV:   9    -0.647955350046E+03   -0.74199E-06   -0.27378E-07  1680   0.349E-03
   1 F= -.64795535E+03 E0= -.64795535E+03  d E =-.809214E-18
  in kB      -0.53561    -0.50757   -21.20063     0.00000     0.00000    -0.01602
  largest force 5.3 meV/Å
```

The last point's cell, positions and forces are:

```
  volume of cell :     1227.06
      direct lattice vectors                 reciprocal lattice vectors
     0.000000000 -4.611655299  0.000000000     0.000000000 -0.216841879  0.000000000
    13.797685097  0.000000000  0.020770038     0.072452181  0.000000000  0.015774101
    -4.197146180 -0.000000000 19.277954020    -0.000078060  0.000000000  0.051855730

 POSITION                                       TOTAL-FORCE (eV/Angst)
 -----------------------------------------------------------------------------------
      4.70990     -2.30583     19.25672        -0.000084     -0.000000     -0.000077
      2.18022      0.00000      1.32112        -0.000252     -0.000000      0.000166
      9.18838     -2.30583      9.50513         0.000344     -0.000000      0.000399
      4.58445     -2.30583     14.54909         0.000916      0.000000      0.000326
      9.14138     -2.30583     19.10051        -0.000162     -0.000000     -0.000098
      6.99623      0.00000      1.41144        -0.000079     -0.000000      0.000528
      0.01330     -2.30583      9.73440         0.000439      0.000000     -0.001271
      9.16795     -2.30583     14.43060        -0.000035      0.000000      0.000792
      0.00660     -2.30583     19.13382         0.000064     -0.000000      0.000501
     11.37949      0.00000      1.30827        -0.000104     -0.000000      0.000175
      4.55673     -2.30583      9.75569        -0.000125     -0.000000     -0.001039
     -0.01157     -2.30583     14.47504        -0.000229     -0.000000      0.000513
     -0.33179      0.00000     19.02071        -0.000060      0.000000      0.002966
      9.18099      0.00000      9.75381        -0.000394     -0.000000      0.001149
      2.45889     -2.30583      1.20568         0.000898      0.000000      0.002278
      4.59499      0.00000     14.56246        -0.000514      0.000000     -0.000292
      2.29241     -2.30583     14.56193         0.000148      0.000000     -0.000744
      9.16674     -2.30583     12.11156        -0.000676     -0.000000      0.000185
      4.69349     -2.30583     16.96693        -0.001230      0.000000      0.002578
      6.80274     -2.30583      9.71452         0.000001     -0.000000     -0.002789
      0.06568     -2.30583      6.89951         0.001660     -0.000000     -0.005011
      9.15331      0.00000      0.40810         0.001352     -0.000000     -0.001181
      0.03817      0.00000      9.62730         0.000998      0.000000     -0.003578
      9.15770      0.00000     14.46364         0.000126      0.000000      0.000071
      6.87602     -2.30583     14.51997         0.000614      0.000000     -0.000038
      0.03983     -2.30583     12.06822        -0.000592      0.000000      0.001112
      9.19175     -2.30583     16.81796        -0.001013      0.000000      0.000138
     11.56158     -2.30583      9.70640         0.001318     -0.000000      0.001143
      4.50756     -2.30583      6.93842         0.000072     -0.000000     -0.000079
      4.52409      0.00000      9.66877        -0.000151     -0.000000      0.000460
     11.12855     -2.30583      0.35534        -0.001637     -0.000000     -0.000498
     -0.01681      0.00000     14.45364        -0.001474     -0.000000     -0.002057
     -2.32518     -2.30583     14.41496         0.000135     -0.000000     -0.000642
      4.54698     -2.30583     12.11225         0.000390     -0.000000      0.000731
     -0.11809     -2.30583     16.83251        -0.001381      0.000000      0.002827
      2.28830     -2.30583      9.62532         0.000799      0.000000     -0.000598
      2.28794      0.00000      4.00531         0.000321      0.000000      0.000275
      9.19163     -2.30583      6.96084        -0.000054     -0.000000     -0.000523
      6.85467      0.00000      3.90923        -0.000373     -0.000000     -0.000181
      6.55758     -2.30583      0.50928         0.000398     -0.000000     -0.000872
     11.47804      0.00000      3.79071         0.000200     -0.000000      0.000801
     13.67435      0.00000      0.36468         0.000171     -0.000000      0.000242
      4.59052     -2.30583      3.50426        -0.001101      0.000000     -0.000164
      6.85306      0.00000      7.33007        -0.000309     -0.000000     -0.000069
      6.88596      0.00000     12.07086        -0.000002     -0.000000      0.000193
      2.27414      0.00000     17.04120        -0.000042      0.000000      0.000153
      9.15983     -2.30583      3.57630        -0.000027     -0.000000     -0.000073
     11.53038      0.00000      7.26785        -0.000044     -0.000000      0.000347
     -2.32673      0.00000     12.01653        -0.000130     -0.000000      0.000006
      6.92931      0.00000     16.91331         0.000181     -0.000000     -0.000315
      0.00654     -2.30583      3.32627         0.000347     -0.000000      0.000593
      2.28227      0.00000      7.30826         0.000331      0.000000      0.000154
      2.29315      0.00000     12.15421        -0.000001     -0.000000     -0.000036
     -2.36928      0.00000     16.74042         0.000058     -0.000000      0.000423
 -----------------------------------------------------------------------------------
    total drift:                                0.018977     -0.000000     -0.002393
```

The levels, in eV, are:

```
on the mesh  k = 0.0000 0.5000 0.0000  highest filled 2.5732  lowest empty 5.1748
on the mesh  k = 0.0000 0.0000 0.0000  highest filled 2.5647  lowest empty 4.6771
```

The gap is 4.6771 − 2.5732 = 2.1039 eV.

Step 2:

```
point 1
DAV:  12    -0.647092526678E+03    0.11720E-05   -0.75336E-07  1968   0.540E-03
   1 F= -.64709253E+03 E0= -.64709253E+03  d E =-.566360E-20
  in kB       0.23807     1.18784   -33.41897     0.00000     0.00000    -0.15982
  largest force 57.5 meV/Å
point 2
DAV:  13    -0.647103946114E+03    0.30170E-06   -0.63564E-07  1824   0.409E-03
   1 F= -.64710395E+03 E0= -.64710395E+03  d E =-.191402E-13
  in kB      -0.52514    -0.49829   -33.97374     0.00000     0.00000     0.06373
  largest force 18.6 meV/Å
point 3
DAV:   7    -0.647104662689E+03    0.37171E-06   -0.33126E-06  2228   0.665E-03
   1 F= -.64710466E+03 E0= -.64710466E+03  d E =-.101403E-14
  in kB      -0.61997    -0.61420   -34.08257     0.00000     0.00000    -0.01088
  largest force 14.0 meV/Å
point 4
DAV:   7    -0.647104900279E+03   -0.62626E-06   -0.30462E-06  2312   0.660E-03
   1 F= -.64710490E+03 E0= -.64710490E+03  d E =-.276865E-15
  in kB      -0.40752    -0.43162   -33.91085     0.00000     0.00000    -0.04085
  largest force 12.3 meV/Å
point 5
DAV:   8    -0.647104750188E+03    0.44177E-06   -0.31420E-06  2360   0.788E-03
   1 F= -.64710475E+03 E0= -.64710475E+03  d E =-.645537E-15
  in kB      -0.47463    -0.31230   -33.87220     0.00000     0.00000    -0.07171
  largest force 19.4 meV/Å
point 6
DAV:   8    -0.647105260640E+03    0.14619E-05   -0.75315E-07  1976   0.543E-03
   1 F= -.64710526E+03 E0= -.64710526E+03  d E =-.600637E-14
  in kB      -0.57321    -0.49688   -34.07378     0.00000     0.00000    -0.04236
  largest force 15.9 meV/Å
point 7
DAV:   7    -0.647105237654E+03    0.73319E-06   -0.31121E-06  2512   0.718E-03
   1 F= -.64710524E+03 E0= -.64710524E+03  d E =-.261109E-12
  in kB      -0.41565    -0.27523   -33.99085     0.00000     0.00000    -0.00638
  largest force 21.6 meV/Å
point 8
DAV:   9    -0.647104771996E+03    0.24996E-05   -0.11432E-06  1840   0.538E-03
   1 F= -.64710477E+03 E0= -.64710477E+03  d E =-.100962E-11
  in kB      -0.56336    -0.42452   -34.10629     0.00000     0.00000     0.00168
  largest force 19.7 meV/Å
point 9
DAV:   7    -0.647105514255E+03   -0.22705E-06   -0.10908E-05  3088   0.995E-03
   1 F= -.64710551E+03 E0= -.64710551E+03  d E =-.180487E-12
  in kB      -0.57036    -0.57456   -34.19686     0.00000     0.00000    -0.00396
  largest force 11.8 meV/Å
```

The last point's cell, positions and forces are:

```
  volume of cell :     1259.96
      direct lattice vectors                 reciprocal lattice vectors
     0.000000000 -4.569369498  0.000000000    -0.000000000 -0.218848574  0.000000000
    13.748982188 -0.000000000  0.056119475     0.072671487  0.000000000  0.014986312
    -4.132323350  0.000000000 20.038424474    -0.000203523  0.000000000  0.049862152

 POSITION                                       TOTAL-FORCE (eV/Angst)
 -----------------------------------------------------------------------------------
      8.84324     -2.28468      0.04763         0.001211      0.000000     -0.002287
      2.19668      0.00000      1.21064        -0.001424      0.000000      0.002412
      9.18684     -2.28468      9.81179        -0.001404      0.000000     -0.001393
      4.58546     -2.28468     15.13590        -0.000596     -0.000000     -0.002794
      9.16349     -2.28468     19.82498        -0.001340     -0.000000      0.001584
      6.95608      0.00000      1.51959        -0.001289     -0.000000      0.001618
      0.04693     -2.28468     10.15319         0.000139     -0.000000     -0.002369
      9.14827     -2.28468     15.02824         0.000665      0.000000     -0.001512
      0.03027     -2.28468     19.89110         0.000594     -0.000000      0.001550
     11.37122      0.00000      1.35380         0.001231      0.000000      0.002032
      4.59070     -2.28468     10.24341         0.000554      0.000000      0.001776
      0.01961     -2.28468     15.03103         0.000831      0.000000      0.000369
     -0.37291      0.00000     19.63225         0.004417      0.000000     -0.003451
      9.18159      0.00000     10.14689         0.002674      0.000000      0.001673
      2.55666     -2.28468      1.37541        -0.001730      0.000000      0.000397
      4.59493      0.00000     15.15194         0.000661     -0.000000      0.001885
      2.30636     -2.28468     15.09563        -0.000281      0.000000      0.000568
      9.15431     -2.28468     12.69404        -0.001029     -0.000000      0.002773
      4.63339     -2.28468     17.70604        -0.001095      0.000000     -0.002040
      6.83486     -2.28468     10.10630         0.001136      0.000000      0.000987
      0.07423     -2.28468      7.35519         0.004836     -0.000000     -0.000843
      9.12825      0.00000      0.63358        -0.004976      0.000000     -0.004139
      0.06391      0.00000     10.06937         0.000407      0.000000     -0.004084
      9.14284      0.00000     15.07430         0.000373      0.000000     -0.000054
      6.86395     -2.28468     15.14955         0.001394     -0.000000      0.006152
      0.04912     -2.28468     12.54444        -0.001016     -0.000000      0.003597
      9.21421     -2.28468     17.49969        -0.001702     -0.000000      0.001183
     11.53142     -2.28468     10.12050        -0.000590      0.000000     -0.000278
      4.54782     -2.28468      7.20604        -0.000967     -0.000000     -0.001741
      4.56988      0.00000     10.09481        -0.000544      0.000000      0.000280
     11.08163     -2.28468      0.08966         0.004550      0.000000     -0.010947
     -0.00290      0.00000     15.00247        -0.001663      0.000000      0.004260
     -2.29058     -2.28468     14.97912        -0.001236     -0.000000     -0.001334
      4.59191     -2.28468     12.60546         0.000144     -0.000000      0.001657
     -0.07026     -2.28468     17.47679        -0.000212     -0.000000     -0.000250
      2.33324     -2.28468     10.07791        -0.003733      0.000000     -0.005190
      2.27350      0.00000      4.36690        -0.000175      0.000000      0.000754
      9.20688     -2.28468      7.25875         0.000275      0.000000      0.000366
      6.84917      0.00000      4.08293         0.000528      0.000000     -0.000552
      6.48684     -2.28468      0.54716         0.001450      0.000000      0.000685
     11.48759      0.00000      3.86951         0.001174      0.000000      0.001015
     13.67390      0.00000      0.39200        -0.002095      0.000000      0.002705
      4.56695     -2.28468      3.71317         0.000052     -0.000000      0.000153
      6.84487      0.00000      7.62653        -0.000415      0.000000     -0.000041
      6.90903      0.00000     12.56952        -0.000998      0.000000      0.000493
      2.28104      0.00000     17.74615         0.000159      0.000000      0.000064
      9.15582     -2.28468      3.79985         0.001160      0.000000      0.001512
     11.55054      0.00000      7.58632         0.001532     -0.000000      0.000049
     -2.30255      0.00000     12.46808        -0.000862      0.000000     -0.000117
      6.91060      0.00000     17.59160        -0.000291     -0.000000      0.000401
      0.07929     -2.28468      3.39742        -0.001625      0.000000      0.001014
      2.31648      0.00000      7.67915        -0.001031      0.000000     -0.000457
      2.31259      0.00000     12.66063         0.001574      0.000000     -0.000054
     -2.33582      0.00000     17.30197         0.000598      0.000000     -0.000039
 -----------------------------------------------------------------------------------
    total drift:                                0.014593     -0.000000     -0.025022
```

The levels, in eV, are:

```
on the mesh  k = 0.0000 0.5000 0.0000  highest filled 2.4664  lowest empty 5.0193
on the mesh  k = 0.0000 0.0000 0.0000  highest filled 2.4493  lowest empty 4.5268
```

The gap is 4.5268 − 2.4664 = 2.0604 eV.

Step 3:

```
point 1
DAV:  13    -0.645956079385E+03   -0.15911E-06   -0.11242E-06  1920   0.616E-03
   1 F= -.64595608E+03 E0= -.64595608E+03  d E =-.367419E-15
  in kB       0.07693     0.83887   -39.28395     0.00000     0.00000    -0.23282
  largest force 46.4 meV/Å
point 2
DAV:  11    -0.645965360464E+03    0.19660E-05   -0.42746E-06  2368   0.932E-03
   1 F= -.64596536E+03 E0= -.64596536E+03  d E =-.140444E-13
  in kB      -0.51559    -0.47620   -39.53156     0.00000     0.00000    -0.14510
  largest force 37.9 meV/Å
point 3
DAV:  10    -0.645966637827E+03    0.23044E-05   -0.20831E-06  2040   0.527E-03
   1 F= -.64596664E+03 E0= -.64596664E+03  d E =-.116856E-11
  in kB      -0.61089    -0.59376   -39.28584     0.00000     0.00000    -0.11599
  largest force 40.9 meV/Å
point 4
DAV:  12    -0.645965219864E+03    0.14900E-05   -0.14190E-06  1872   0.559E-03
   1 F= -.64596522E+03 E0= -.64596522E+03  d E =-.242253E-36
  in kB      -0.70363    -0.58252   -38.79547     0.00000     0.00000    -0.08220
  largest force 43.2 meV/Å
point 5
DAV:   9    -0.645967988298E+03    0.72936E-06   -0.95882E-07  2016   0.573E-03
   1 F= -.64596799E+03 E0= -.64596799E+03  d E =-.853810E-34
  in kB      -0.70550    -0.58190   -39.29561     0.00000     0.00000    -0.11140
  largest force 30.5 meV/Å
point 6
DAV:   9    -0.645967307001E+03   -0.10629E-05   -0.32465E-06  2344   0.102E-02
   1 F= -.64596731E+03 E0= -.64596731E+03  d E =-.442934E-33
  in kB      -0.28729    -0.05791   -39.05170     0.00000     0.00000    -0.10654
  largest force 26.7 meV/Å
point 7
DAV:   8    -0.645968813699E+03    0.18280E-05   -0.23301E-06  2416   0.810E-03
   1 F= -.64596881E+03 E0= -.64596881E+03  d E =-.203817E-32
  in kB      -0.42865    -0.21992   -38.98044     0.00000     0.00000    -0.11038
  largest force 22.0 meV/Å
point 8
DAV:  12    -0.645970238793E+03   -0.98509E-07   -0.87640E-06  2416   0.110E-02
   1 F= -.64597024E+03 E0= -.64597024E+03  d E =-.144266E-33
  in kB      -0.53322    -0.60135   -38.54238     0.00000     0.00000    -0.09520
  largest force 25.8 meV/Å
point 9
DAV:   8    -0.645972177973E+03    0.80239E-07   -0.52945E-06  2720   0.862E-03
   1 F= -.64597218E+03 E0= -.64597218E+03  d E =-.112861E-34
  in kB      -0.66936    -0.67274   -38.48219     0.00000     0.00000    -0.09091
  largest force 21.9 meV/Å
point 10
DAV:  12    -0.645972556610E+03    0.18015E-05   -0.56405E-06  2840   0.857E-03
   1 F= -.64597256E+03 E0= -.64597256E+03  d E =-.159832E-35
  in kB      -0.53055    -0.30117   -37.93601     0.00000     0.00000    -0.00440
  largest force 37.7 meV/Å
point 11
DAV:   8    -0.645974498995E+03   -0.48927E-06   -0.15181E-06  2160   0.143E-02
   1 F= -.64597450E+03 E0= -.64597450E+03  d E =-.113200E-10
  in kB      -0.59861    -0.40051   -37.69384     0.00000     0.00000    -0.02529
  largest force 21.2 meV/Å
point 12
DAV:   8    -0.645974210646E+03    0.17928E-05   -0.95204E-06  3056   0.126E-02
   1 F= -.64597421E+03 E0= -.64597421E+03  d E =-.775267E-11
  in kB      -0.53569    -0.57284   -37.44510     0.00000     0.00000    -0.04781
  largest force 34.4 meV/Å
point 13
DAV:   8    -0.645975726292E+03    0.11101E-05   -0.42638E-06  2568   0.823E-03
   1 F= -.64597573E+03 E0= -.64597573E+03  d E =-.965663E-11
  in kB      -0.55918    -0.55378   -37.82034     0.00000     0.00000    -0.01060
  largest force 13.8 meV/Å
```

The last point's cell, positions and forces are:

```
  volume of cell :     1294.97
      direct lattice vectors                 reciprocal lattice vectors
     0.000000000 -4.543741795  0.000000000    -0.000000000 -0.220082928  0.000000000
    13.664236954 -0.000000000  0.056035885     0.073124594  0.000000000  0.014423381
    -4.110678895  0.000000000 20.840586252    -0.000196616  0.000000000  0.047944514

 POSITION                                       TOTAL-FORCE (eV/Angst)
 -----------------------------------------------------------------------------------
      4.67921     -2.27187     20.82183        -0.002406     -0.000000     -0.008050
      2.18674      0.00000      1.00586         0.000481      0.000000      0.013793
      9.09149     -2.27187     10.29922         0.004736      0.000000     -0.009417
      4.54033     -2.27187     15.77463        -0.002323     -0.000000      0.009074
      9.09818     -2.27187     20.46223        -0.002044     -0.000000      0.008446
      6.94047      0.00000      1.55763        -0.011805      0.000000      0.002326
      0.06333     -2.27187     10.67846         0.004700     -0.000000     -0.009119
      9.08316     -2.27187     15.62088        -0.001505      0.000000     -0.005992
      0.04547     -2.27187     20.69842        -0.002408      0.000000      0.002875
     11.26753      0.00000      1.16309         0.000469      0.000000      0.012548
      4.56982     -2.27187     10.76029         0.003830     -0.000000     -0.003202
      0.03762     -2.27187     15.66246        -0.000704      0.000000     -0.011083
     -0.38612      0.00000     20.28486         0.000604      0.000000     -0.000081
      9.13218      0.00000     10.61235         0.000327      0.000000      0.000275
      2.60439     -2.27187      1.45939         0.002808     -0.000000     -0.007689
      4.57715      0.00000     15.71130         0.003620      0.000000     -0.004953
      2.29224     -2.27187     15.64720         0.003339      0.000000     -0.000040
      9.08754     -2.27187     13.26317         0.001103      0.000000     -0.000695
      4.54015     -2.27187     18.29134        -0.001186      0.000000     -0.000524
      6.80679     -2.27187     10.54446         0.000076     -0.000000      0.004145
      0.02904     -2.27187      8.05143        -0.003903      0.000000      0.003197
      9.03328      0.00000      0.34906        -0.000828      0.000000     -0.003611
      0.03677      0.00000     10.63484         0.000392      0.000000      0.002665
      9.09559      0.00000     15.64319         0.002977      0.000000     -0.001641
      6.81158     -2.27187     15.72245        -0.003977     -0.000000      0.000313
      0.04701     -2.27187     13.09327        -0.000084      0.000000      0.004854
      9.17232     -2.27187     18.10658         0.001791      0.000000     -0.012048
     11.42248     -2.27187     10.66423        -0.002727      0.000000     -0.008060
      4.56037     -2.27187      7.52741        -0.004338     -0.000000      0.006981
      4.57185      0.00000     10.52483        -0.000856     -0.000000      0.000879
      6.89622     -2.27187     20.60444         0.001508      0.000000      0.007793
     -0.02864      0.00000     15.58769        -0.000110      0.000000      0.002482
     -2.27400     -2.27187     15.57677         0.008345      0.000000      0.000302
      4.57801     -2.27187     13.08509         0.002771     -0.000000     -0.000206
     -0.03768     -2.27187     18.11494        -0.002654     -0.000000      0.001902
      2.33414     -2.27187     10.56050        -0.003358      0.000000     -0.001628
      2.16822      0.00000      4.77042         0.001490     -0.000000      0.000181
      9.19969     -2.27187      7.67437         0.000229     -0.000000     -0.003041
      6.80001      0.00000      4.22877         0.000269      0.000000     -0.000692
      6.44518     -2.27187      0.55883        -0.003085     -0.000000     -0.000734
     11.38344      0.00000      3.60593         0.003371      0.000000      0.001802
     -0.02994      0.00000      0.16482        -0.002304     -0.000000      0.001821
      4.47087     -2.27187      3.95108        -0.000755      0.000000     -0.000731
      6.80767      0.00000      8.00519        -0.003416      0.000000      0.000991
      6.85922      0.00000     13.11571        -0.000520      0.000000      0.000814
      2.27857      0.00000     18.50423         0.006819      0.000000     -0.002536
      9.11972     -2.27187      4.13927        -0.000482      0.000000      0.002124
     11.48411      0.00000      8.26871         0.002312      0.000000      0.004153
     -2.28766      0.00000     13.06783         0.000338      0.000000      0.001739
      6.84808      0.00000     18.19229        -0.002535      0.000000     -0.000344
      0.09856     -2.27187      3.39000         0.001469      0.000000      0.000256
      2.30326      0.00000      8.10403        -0.001957      0.000000     -0.000021
      2.30092      0.00000     13.23005         0.001259      0.000000     -0.001157
     -2.31086      0.00000     17.90751         0.000838      0.000000     -0.001437
 -----------------------------------------------------------------------------------
    total drift:                               -0.006748     -0.000000      0.012591
```

The levels, in eV, are:

```
on the mesh  k = 0.0000 0.0000 0.0000  highest filled 2.2936  lowest empty 4.4308
```

The gap is 4.4308 − 2.2936 = 2.1372 eV.

Step 4:

```
point 1
DAV:  14    -0.644555374682E+03   -0.75624E-06   -0.30245E-07  1872   0.311E-03
   1 F= -.64455537E+03 E0= -.64455537E+03  d E =-.220343E-20
  in kB      -5.15554    -4.66899   -49.97976     0.00000     0.00000     0.02360
  largest force 291.8 meV/Å
point 2
DAV:  12    -0.644676394733E+03   -0.19215E-05   -0.10222E-06  2008   0.545E-03
   1 F= -.64467639E+03 E0= -.64467639E+03  d E =-.258968E-31
  in kB      -0.67025    -0.39258   -43.96391     0.00000     0.00000    -0.23254
  largest force 173.1 meV/Å
point 3
DAV:  11    -0.644719824392E+03    0.87596E-06   -0.24618E-05  3784   0.216E-02
   1 F= -.64471982E+03 E0= -.64471982E+03  d E =-.259571E-13
  in kB      -0.37429    -0.31587   -41.01770     0.00000     0.00000    -0.32535
  largest force 154.7 meV/Å
point 4
DAV:  12    -0.644739226413E+03    0.80024E-06   -0.99124E-07  2032   0.506E-03
   1 F= -.64473923E+03 E0= -.64473923E+03  d E =-.356122E-21
  in kB      -0.16486     0.03003   -36.84879     0.00000     0.00000    -0.18124
  largest force 163.1 meV/Å
point 5
DAV:  16    -0.644741927408E+03    0.16410E-05   -0.13043E-06  1880   0.506E-03
   1 F= -.64474193E+03 E0= -.64474193E+03  d E =-.197414E-34
  in kB      -0.35910    -0.41782   -36.76537     0.00000     0.00000     0.19829
  largest force 252.5 meV/Å
point 6
DAV:  16    -0.644735032217E+03   -0.88746E-06   -0.38227E-06  2304   0.847E-03
   1 F= -.64473503E+03 E0= -.64473503E+03  d E =-.444260E-26
  in kB      -0.22602    -0.89761   -38.42743     0.00000     0.00000     0.23535
  largest force 190.5 meV/Å
point 7
DAV:  13    -0.644759966684E+03    0.12147E-05   -0.18672E-06  2400   0.601E-03
   1 F= -.64475997E+03 E0= -.64475997E+03  d E =-.111915E-10
  in kB      -0.58172    -0.50896   -36.99928     0.00000     0.00000     0.06999
  largest force 100.8 meV/Å
point 8
DAV:  13    -0.644767534948E+03    0.67239E-06   -0.67596E-06  2336   0.752E-03
   1 F= -.64476753E+03 E0= -.64476753E+03  d E =-.277300E-32
  in kB      -0.43535    -0.37066   -37.26416     0.00000     0.00000     0.04836
  largest force 54.9 meV/Å
point 9
DAV:  13    -0.644770815414E+03   -0.19746E-05   -0.10955E-06  1808   0.419E-03
   1 F= -.64477082E+03 E0= -.64477082E+03  d E =-.212922E-30
  in kB      -0.45780    -0.44350   -36.95605     0.00000     0.00000    -0.05847
  largest force 60.8 meV/Å
point 10
DAV:   8    -0.644768996390E+03    0.15210E-05   -0.14603E-05  3080   0.237E-02
   1 F= -.64476900E+03 E0= -.64476900E+03  d E =-.364621E-30
  in kB      -0.82387    -0.91526   -37.14644     0.00000     0.00000    -0.02022
  largest force 51.8 meV/Å
point 11
DAV:  10    -0.644772711615E+03    0.15364E-05   -0.29706E-06  2152   0.734E-03
   1 F= -.64477271E+03 E0= -.64477271E+03  d E =-.630334E-30
  in kB      -0.51430    -0.47886   -36.99875     0.00000     0.00000    -0.03323
  largest force 36.3 meV/Å
point 12
DAV:   7    -0.644773230076E+03   -0.19102E-05   -0.54194E-06  2576   0.929E-03
   1 F= -.64477323E+03 E0= -.64477323E+03  d E =-.738285E-30
  in kB      -0.56861    -0.46927   -36.66230     0.00000     0.00000     0.00695
  largest force 33.1 meV/Å
point 13
DAV:   8    -0.644770506932E+03    0.13297E-05   -0.45348E-06  2584   0.927E-03
   1 F= -.64477051E+03 E0= -.64477051E+03  d E =-.716267E-32
  in kB      -0.37366    -0.46531   -36.88953     0.00000     0.00000     0.04177
  largest force 44.9 meV/Å
point 14
DAV:   8    -0.644773579333E+03    0.25693E-05   -0.46875E-06  2496   0.115E-02
   1 F= -.64477358E+03 E0= -.64477358E+03  d E =-.817657E-30
  in kB      -0.59753    -0.60924   -36.85335     0.00000     0.00000     0.01800
  largest force 32.8 meV/Å
point 15
DAV:   7    -0.644773377539E+03    0.10571E-05   -0.30794E-06  2480   0.740E-03
   1 F= -.64477338E+03 E0= -.64477338E+03  d E =-.125950E-29
  in kB      -0.34041    -0.33591   -36.60138     0.00000     0.00000     0.02407
  largest force 23.7 meV/Å
point 16
DAV:   7    -0.644773814072E+03   -0.23522E-05   -0.24790E-06  2160   0.645E-03
   1 F= -.64477381E+03 E0= -.64477381E+03  d E =-.461967E-30
  in kB      -0.43481    -0.41527   -36.70144     0.00000     0.00000     0.01508
  largest force 26.1 meV/Å
point 17
DAV:   7    -0.644774032459E+03   -0.31181E-06   -0.10768E-06  1848   0.537E-03
   1 F= -.64477403E+03 E0= -.64477403E+03  d E =-.578714E-30
  in kB      -0.38786    -0.33137   -36.61432     0.00000     0.00000     0.01710
  largest force 25.2 meV/Å
point 18
DAV:   7    -0.644774384756E+03   -0.58517E-06   -0.30320E-06  2136   0.659E-03
   1 F= -.64477438E+03 E0= -.64477438E+03  d E =-.113579E-29
  in kB      -0.39521    -0.38391   -36.57128     0.00000     0.00000    -0.00866
  largest force 25.9 meV/Å
```

The last point's cell, positions and forces are:

```
  volume of cell :     1331.81
      direct lattice vectors                 reciprocal lattice vectors
     0.000000000 -4.504152422 -0.000000000     0.000000000 -0.222017353  0.000000000
    13.631087292  0.000000000  0.023185277     0.073337810  0.000000000  0.014057031
    -4.156451288 -0.000000000 21.684879926    -0.000078412 -0.000000000  0.046100052

 POSITION                                       TOTAL-FORCE (eV/Angst)
 -----------------------------------------------------------------------------------
      8.87527     -2.25208      0.11413         0.002229     -0.000000     -0.004961
      2.18019      0.00000      1.01609        -0.001820      0.000000     -0.001176
      9.03457     -2.25208     10.86577        -0.002269      0.000000      0.004462
      4.46967     -2.25208     16.36152         0.001525     -0.000000      0.003545
      8.98417     -2.25208     21.27380        -0.002523      0.000000     -0.005709
      6.92355      0.00000      1.49065         0.000996      0.000000     -0.000751
      0.02380     -2.25208     11.13101        -0.000676      0.000000      0.002846
      9.04754     -2.25208     16.17878         0.000611     -0.000000      0.003043
     -0.01691     -2.25208     21.61527         0.000578     -0.000000      0.000833
     11.27222      0.00000      1.28850        -0.000290      0.000000     -0.002997
      4.49372     -2.25208     11.24634        -0.000244     -0.000000      0.001148
      0.02258     -2.25208     16.26561         0.000744     -0.000000      0.002296
     -0.52603      0.00000     21.05294         0.001742      0.000000      0.001655
      9.04221      0.00000     11.09351         0.001489      0.000000      0.000596
      2.69699     -2.25208      1.63799         0.000538     -0.000000     -0.000968
      4.58425      0.00000     16.13643         0.001128      0.000000     -0.005136
      2.24491     -2.25208     16.03713         0.000266     -0.000000      0.002302
      9.03586     -2.25208     13.76925        -0.001143     -0.000000      0.003528
      4.45625     -2.25208     18.70570        -0.000927      0.000000      0.004668
      6.75114     -2.25208     11.04002         0.000364     -0.000000     -0.004376
     -0.05392     -2.25208      8.48004         0.001169      0.000000     -0.000880
      9.10750      0.00000      0.59152         0.002517      0.000000     -0.001926
     -0.03007      0.00000     11.06966         0.001099      0.000000     -0.010854
      9.06214      0.00000     16.23566        -0.001571     -0.000000      0.005755
      6.79224     -2.25208     16.26630        -0.005291      0.000000      0.000770
     -0.01501     -2.25208     13.51037        -0.002427      0.000000     -0.002720
      9.17701     -2.25208     18.82074         0.000891      0.000000      0.002137
     11.32193     -2.25208     11.11373         0.000290      0.000000      0.006202
      4.58142     -2.25208      7.89088         0.000954     -0.000000     -0.000834
      4.52246      0.00000     10.94235        -0.004194      0.000000      0.000580
      6.78313     -2.25208     21.02318         0.001422      0.000000      0.008029
     -0.11375      0.00000     16.08546        -0.000519     -0.000000     -0.003149
     -2.30429     -2.25208     16.16903         0.002247     -0.000000      0.000335
      4.53061     -2.25208     13.50897         0.001480     -0.000000      0.011796
     -0.06455     -2.25208     18.65270         0.000504     -0.000000     -0.001825
      2.28421     -2.25208     10.92161         0.000290     -0.000000     -0.004539
      2.13432      0.00000      5.11938        -0.002125      0.000000     -0.001344
      9.08176     -2.25208      8.09157         0.000757     -0.000000     -0.002275
      6.76226      0.00000      4.00786         0.004591      0.000000      0.002259
      6.48507     -2.25208      0.22177        -0.004938      0.000000      0.000099
     11.35210      0.00000      3.71478        -0.003057      0.000000     -0.025762
     13.56812      0.00000      0.33295         0.001802     -0.000000     -0.001223
      4.42457     -2.25208      4.29748        -0.002969      0.000000     -0.002912
      6.74978      0.00000      8.65630         0.003390      0.000000     -0.001503
      6.79271      0.00000     13.70871        -0.001752      0.000000     -0.000481
      2.23265      0.00000     19.27102         0.000215      0.000000      0.003551
      9.08627     -2.25208      4.45718        -0.000842      0.000000      0.000424
     11.37621      0.00000      8.74850         0.005450      0.000000      0.015777
     -2.30672      0.00000     13.61741         0.000729      0.000000      0.001168
      6.78345      0.00000     18.78634        -0.000298      0.000000      0.000142
      0.12959     -2.25208      3.54632        -0.000008      0.000000     -0.001253
      2.24416      0.00000      8.48064        -0.000760      0.000000      0.001789
      2.24670      0.00000     13.73713         0.000173      0.000000     -0.000585
     -2.30935      0.00000     18.54706        -0.001538      0.000000     -0.001597
 -----------------------------------------------------------------------------------
    total drift:                               -0.027275     -0.000000      0.035939
```

The levels, in eV, are:

```
on the mesh  k = 0.0000 0.0000 0.0000  highest filled 2.2372  lowest empty 4.1959
```

The gap is 4.1959 − 2.2372 = 1.9587 eV.

The table follows the longest of each kind of bond that the unstrained crystal has, which are the contacts within 1.2 times an atom's nearest distance and under 1 Å longer than the sum of the covalent radii, or else under 1.1 times that sum, counting only a cation's distances to anions. Together, the steps are:

| strain (%) | stress (GPa) | energy (meV/atom) | volume (Å³/atom) | space group | gap on the mesh (eV) | longest Na–F (Å) | longest Na–Te (Å) | longest Sr–F (Å) | longest Sr–Te (Å) |
| --- | --- | --- | --- | --- | --- | --- | --- | --- | --- |
| 0.00 | -0.001 | 0.00 | 22.152 | Pm | 2.220 | 2.620 | 3.338 | 2.531 | 3.635 |
| 4.00 | 2.065 | 5.95 | 22.723 | Pm | 2.104 | 2.835 | 3.420 | 2.686 | 3.734 |
| 8.16 | 3.367 | 21.69 | 23.333 | Pm | 2.060 | 3.038 | 3.499 | 3.157 | 3.871 |
| 12.49 | 3.730 | 42.61 | 23.981 | Pm | 2.137 | 3.233 | 3.650 | 3.765 | 4.664 |
| 16.98 | 3.607 | 64.86 | 24.663 | Pm | 1.959 | 3.357 | 3.941 | 4.104 | 5.034 |

In the relaxed steps the other five stresses stay within 0.009 GPa of the unstrained cell's. The first step's rise in stress over its strain is 51.7 GPa, where the elastic tensor, calculated separately, gives 61.4 for a very small one. The work of a step is the mean of stress times volume at its two ends, times its logarithmic strain, summed over the components. Up to step 3 that comes to 41.7 meV per atom, against a rise in energy of 42.6.

The highest stress is 3.73 GPa, at step 3, so the peak lies at a strain between 8.2 and 17.0%. If the curve bends downwards, no step rises by more than the one before it, so the peak is at most 2 × 3.367 − 2.065 = 4.67 GPa. The strength is then 3.73 to 4.67 GPa. At step 4 the bond that has stretched most in proportion, which need not be the longest, is Sr–F, from 2.53 Å at rest to 4.10.

### The shear on (0 0 −1) along [0 −1 0]

In Cartesian axes the plane's normal is (0.00, 0.00, -1.00), and the side that it faces slides along (0.00, -1.00, 0.00). Each step adds a strain of 5.3% to the last cell.

Step 1:

```
point 1
DAV:  11    -0.648094364851E+03   -0.13622E-05   -0.42032E-06  2296   0.815E-03
   1 F= -.64809436E+03 E0= -.64809436E+03  d E =-.256978E-28
  in kB      -0.78715    -0.49861    -0.32420    -0.04545    -8.67312    -0.00990
  largest force 50.7 meV/Å
point 2
DAV:  10    -0.648099517905E+03   -0.33004E-06   -0.39938E-06  2192   0.753E-03
   1 F= -.64809952E+03 E0= -.64809952E+03  d E =-.195680E-26
  in kB      -0.44329    -0.54639    -0.57826     0.00661    -8.78134     0.06213
  largest force 33.4 meV/Å
point 3
DAV:   7    -0.648100357475E+03    0.14178E-05   -0.43271E-06  2288   0.921E-03
   1 F= -.64810036E+03 E0= -.64810036E+03  d E =-.132001E-26
  in kB      -0.59775    -0.60630    -0.67157    -0.00201    -8.78328     0.02186
  largest force 19.8 meV/Å
point 4
DAV:   7    -0.648100404932E+03    0.25453E-06   -0.25922E-06  2408   0.705E-03
   1 F= -.64810040E+03 E0= -.64810040E+03  d E =-.145137E-26
  in kB      -0.53451    -0.43957    -0.47237    -0.02100    -8.77024    -0.00372
  largest force 20.6 meV/Å
point 5
DAV:   7    -0.648100757486E+03    0.62886E-07   -0.34855E-06  2392   0.795E-03
   1 F= -.64810076E+03 E0= -.64810076E+03  d E =-.446558E-26
  in kB      -0.58624    -0.46786    -0.42631    -0.00665    -8.74649     0.01312
  largest force 30.2 meV/Å
point 6
DAV:   9    -0.648101005147E+03    0.10015E-05   -0.13490E-06  1800   0.557E-03
   1 F= -.64810101E+03 E0= -.64810101E+03  d E =-.169903E-26
  in kB      -0.48338    -0.46596    -0.40332    -0.01982    -8.80239     0.04059
  largest force 25.0 meV/Å
point 7
DAV:  10    -0.648101514043E+03    0.83295E-07   -0.81618E-07  1760   0.400E-03
   1 F= -.64810151E+03 E0= -.64810151E+03  d E =-.851088E-26
  in kB      -0.48744    -0.50968    -0.54945    -0.00884    -8.79498     0.00015
  largest force 11.4 meV/Å
point 8
DAV:   7    -0.648101510043E+03    0.72587E-06   -0.12253E-06  1888   0.574E-03
   1 F= -.64810151E+03 E0= -.64810151E+03  d E =-.149729E-25
  in kB      -0.57368    -0.59954    -0.61382    -0.01729    -8.79387     0.01816
  largest force 13.7 meV/Å
point 9
DAV:   7    -0.648101663052E+03    0.77928E-06   -0.89697E-07  1848   0.537E-03
   1 F= -.64810166E+03 E0= -.64810166E+03  d E =-.108366E-29
  in kB      -0.49258    -0.46931    -0.51921    -0.01262    -8.78706    -0.00161
  largest force 4.0 meV/Å
```

The last point's cell, positions and forces are:

```
  volume of cell :     1197.09
      direct lattice vectors                 reciprocal lattice vectors
    -0.002575977 -4.643855052 -0.000000632     0.000135334 -0.215338408  0.011490030
    13.905170661  0.007715421 -0.019182725     0.071938654 -0.000039907  0.016627281
    -4.285609015  0.986790608 18.544242238     0.000074416 -0.000000049  0.053942294

 POSITION                                       TOTAL-FORCE (eV/Angst)
 -----------------------------------------------------------------------------------
      4.69491     -1.42129     18.47099         0.001860     -0.000059     -0.000539
      2.13467     -4.54449      1.27886        -0.001868     -0.000609     -0.000817
      9.22718     -1.78755      9.18237        -0.000498      0.000712      0.000013
      4.59771     -1.61045     13.94680         0.001806      0.000335      0.000384
      9.19920     -1.41340     18.36370        -0.000645     -0.000199      0.000081
      7.01001     -4.56778      1.31487         0.000058     -0.000486     -0.000054
     -0.02061     -1.77973      9.28812        -0.000161     -0.000228     -0.000409
      9.22854     -1.61944     13.85019         0.001055      0.000343      0.000710
     -0.00868     -1.41435     18.41379         0.001637     -0.001870      0.000225
     11.43274     -4.47403      1.23598        -0.001372     -0.001735     -0.000320
      4.56672     -1.77918      9.29660         0.000373      0.000111     -0.000042
     -0.04438     -1.61225     13.90970         0.001088      0.000020      0.000666
     -0.28637      0.94371     18.46977         0.000192      0.002763     -0.001237
      9.22403     -4.10232      9.37105         0.000481      0.000803     -0.000184
      2.33411     -2.27485      0.93971        -0.000205     -0.001153      0.002785
      4.60472      0.71132     13.95947        -0.000486     -0.000063     -0.000282
      2.27654     -1.59997     13.98318        -0.000980      0.000463      0.001363
      9.22064     -1.70667     11.57910        -0.000030     -0.000748     -0.000604
      4.68771     -1.54542     16.25630        -0.000941     -0.000924      0.000385
      6.81832     -1.77502      9.32590         0.000520      0.000050      0.001680
      0.04193     -1.86800      6.66925         0.002440     -0.000222     -0.001795
      9.21979     -0.04720      0.42768         0.000572     -0.000062      0.003119
      0.01407     -4.10177      9.24466         0.000229      0.000537     -0.000179
      9.22203      0.70552     13.88309        -0.001278     -0.000506     -0.000581
      6.91635     -1.61641     13.91916        -0.002244      0.001220     -0.001095
      0.01484     -1.69091     11.59174        -0.000456     -0.000441      0.000397
      9.27276     -1.52425     16.14012        -0.000816      0.000502      0.000585
     11.62931     -1.76870      9.29934         0.000139      0.000499      0.000025
      4.50238     -1.86768      6.69583         0.002511     -0.000683      0.000282
      4.52982     -4.10218      9.25912        -0.000213     -0.000949      0.000191
     11.20501     -2.39208      0.19949         0.001321      0.000474     -0.003382
     -0.03843      0.70970     13.91983        -0.000651      0.000538     -0.000700
     -2.36267     -1.62947     13.87946        -0.000886     -0.000847     -0.001873
      4.54095     -1.69217     11.61411        -0.000372      0.000683      0.000113
     -0.14929     -1.51717     16.19784        -0.003303      0.002140      0.000856
      2.27599     -1.79676      9.23133        -0.000077     -0.000404      0.000128
      2.27183     -4.43182      3.80369        -0.000177      0.000221     -0.000254
      9.22163     -1.86405      6.66886        -0.000008      0.000040      0.000094
      6.83738     -4.42281      3.75465         0.000077      0.000109     -0.000025
      6.64089     -2.28049      0.46262        -0.000060     -0.000021     -0.000417
     11.51558     -4.39645      3.65454        -0.000008     -0.000048      0.000005
     13.71953     -0.06672      0.35766        -0.000576      0.000160      0.000476
      4.57733     -2.09621      3.32862         0.000883     -0.000371      0.000182
      6.89458     -4.17459      7.05528         0.000448     -0.000039     -0.000288
      6.90524      0.62136     11.59202        -0.000088     -0.000223      0.000091
      2.26191      0.83659     16.33340        -0.000865     -0.000234      0.000423
      9.17060     -2.08094      3.36647         0.000999     -0.000074     -0.000164
     11.54946     -4.17604      6.99545         0.000410      0.000104     -0.000409
     -2.35827     -4.02672     11.57727        -0.000615     -0.000246     -0.000169
      6.96575      0.78484     16.24608        -0.000623     -0.000029      0.000285
     -0.05073     -2.09988      3.27844         0.001617      0.000103      0.000275
      2.26978     -4.17016      7.02851         0.000700      0.000459     -0.000138
      2.27898     -4.00962     11.65313        -0.000082      0.000192      0.000179
     -2.39380      0.76092     16.18167        -0.000832     -0.000107     -0.000041
 -----------------------------------------------------------------------------------
    total drift:                               -0.020046      0.008161      0.002907
```

The levels, in eV, are:

```
on the mesh  k = 0.0000 0.0000 0.0000  highest filled 2.6567  lowest empty 4.8890
```

The gap is 4.8890 − 2.6567 = 2.2323 eV.

Step 2:

```
point 1
DAV:  12    -0.647526504697E+03    0.19994E-05   -0.50980E-07  1928   0.465E-03
   1 F= -.64752650E+03 E0= -.64752650E+03  d E =-.854652E-13
  in kB      -0.28414     0.17284     0.79169     0.02120   -20.20925     0.04167
  largest force 216.0 meV/Å
point 2
DAV:  14    -0.647575169617E+03    0.17200E-05   -0.20167E-06  1912   0.713E-03
   1 F= -.64757517E+03 E0= -.64757517E+03  d E =-.112443E-25
  in kB      -0.59784    -0.42635    -0.39986    -0.05023   -17.66103    -0.05977
  largest force 29.2 meV/Å
point 3
DAV:  11    -0.647577974864E+03    0.32596E-06   -0.10716E-06  1832   0.690E-03
   1 F= -.64757797E+03 E0= -.64757797E+03  d E =-.705133E-21
  in kB      -0.63860    -0.55323    -0.48827    -0.04271   -17.24654    -0.03365
  largest force 43.2 meV/Å
point 4
DAV:  10    -0.647579785228E+03   -0.27497E-06   -0.38067E-06  2064   0.698E-03
   1 F= -.64757979E+03 E0= -.64757979E+03  d E =-.118257E-19
  in kB      -0.63931    -0.59266    -0.53075    -0.02845   -17.23604     0.01744
  largest force 23.1 meV/Å
point 5
DAV:   7    -0.647580309621E+03    0.16774E-05   -0.11866E-05  3096   0.143E-02
   1 F= -.64758031E+03 E0= -.64758031E+03  d E =-.114216E-19
  in kB      -0.50136    -0.54848    -0.61647    -0.00477   -17.28199     0.00157
  largest force 28.8 meV/Å
point 6
DAV:  10    -0.647580508993E+03   -0.55739E-06   -0.32921E-06  2128   0.988E-03
   1 F= -.64758051E+03 E0= -.64758051E+03  d E =-.681289E-18
  in kB      -0.37866    -0.50367    -0.34082     0.02888   -17.16136     0.02500
  largest force 34.8 meV/Å
point 7
DAV:   9    -0.647581593403E+03    0.70055E-06   -0.15385E-06  1832   0.861E-03
   1 F= -.64758159E+03 E0= -.64758159E+03  d E =-.212746E-16
  in kB      -0.46079    -0.45841    -0.42578     0.02106   -17.14667    -0.00281
  largest force 23.8 meV/Å
point 8
DAV:   9    -0.647582200020E+03   -0.63890E-07   -0.13768E-06  1776   0.619E-03
   1 F= -.64758220E+03 E0= -.64758220E+03  d E =-.807088E-17
  in kB      -0.58504    -0.49347    -0.58736     0.00291   -17.10205     0.01316
  largest force 21.5 meV/Å
point 9
DAV:   7    -0.647582805045E+03    0.21042E-05   -0.41871E-06  2480   0.911E-03
   1 F= -.64758281E+03 E0= -.64758281E+03  d E =-.246209E-16
  in kB      -0.67830    -0.61549    -0.57902    -0.00299   -17.02519     0.04124
  largest force 19.9 meV/Å
point 10
DAV:  10    -0.647580691121E+03    0.18380E-05   -0.57418E-06  2464   0.953E-03
   1 F= -.64758069E+03 E0= -.64758069E+03  d E =-.123391E-14
  in kB      -0.42494    -0.62573    -0.25145     0.02335   -16.86004     0.05643
  largest force 74.6 meV/Å
point 11
DAV:  10    -0.647583444890E+03    0.86451E-06   -0.48547E-06  2312   0.808E-03
   1 F= -.64758344E+03 E0= -.64758344E+03  d E =-.178810E-15
  in kB      -0.49954    -0.48834    -0.51975     0.01413   -16.99923    -0.00645
  largest force 24.3 meV/Å
point 12
DAV:   7    -0.647584120362E+03   -0.12523E-06   -0.11600E-05  2960   0.131E-02
   1 F= -.64758412E+03 E0= -.64758412E+03  d E =-.200698E-14
  in kB      -0.55425    -0.60718    -0.56432     0.02507   -16.89463    -0.00247
  largest force 20.7 meV/Å
point 13
DAV:   8    -0.647584907568E+03    0.23050E-06   -0.24959E-06  2264   0.895E-03
   1 F= -.64758491E+03 E0= -.64758491E+03  d E =-.309536E-13
  in kB      -0.48962    -0.62642    -0.37739     0.01610   -16.75607     0.02443
  largest force 45.4 meV/Å
point 14
DAV:   8    -0.647584242473E+03    0.16909E-05   -0.12372E-05  3240   0.150E-02
   1 F= -.64758424E+03 E0= -.64758424E+03  d E =-.182479E-11
  in kB      -0.40184    -0.59423    -0.10600    -0.00338   -16.53075     0.06974
  largest force 90.6 meV/Å
point 15
DAV:  10    -0.647585860728E+03    0.92870E-07   -0.12011E-06  1784   0.655E-03
   1 F= -.64758586E+03 E0= -.64758586E+03  d E =-.335273E-11
  in kB      -0.36216    -0.13463    -0.20484    -0.00014   -16.53809     0.05319
  largest force 62.0 meV/Å
point 16
DAV:   9    -0.647588268295E+03    0.53656E-06   -0.12569E-06  1944   0.509E-03
   1 F= -.64758827E+03 E0= -.64758827E+03  d E =-.114687E-36
  in kB      -0.55048    -0.27125    -0.37012     0.04864   -16.56005     0.03775
  largest force 34.1 meV/Å
point 17
DAV:   9    -0.647590456406E+03    0.15591E-05   -0.53410E-06  2456   0.814E-03
   1 F= -.64759046E+03 E0= -.64759046E+03  d E =-.340133E-35
  in kB      -0.65446    -0.60899    -0.48279     0.04128   -16.40621     0.03300
  largest force 36.0 meV/Å
point 18
DAV:  10    -0.647592980739E+03    0.21318E-05   -0.42529E-06  2416   0.878E-03
   1 F= -.64759298E+03 E0= -.64759298E+03  d E =-.139066E-32
  in kB      -0.53033    -0.62948    -0.33192     0.01635   -16.18560     0.05040
  largest force 60.0 meV/Å
```

The last point's cell, positions and forces are:

```
  volume of cell :     1201.67
      direct lattice vectors                 reciprocal lattice vectors
    -0.001390475 -4.647697774  0.000012184     0.000216044 -0.215160294  0.022989752
    13.955758849  0.003883033 -0.094806878     0.071770705 -0.000021427  0.017030006
    -4.402546559  1.978323942 18.556438232     0.000366684  0.000000032  0.053976645

 POSITION                                       TOTAL-FORCE (eV/Angst)
 -----------------------------------------------------------------------------------
      4.63095     -0.54710     18.44270        -0.000547     -0.003168     -0.001227
      2.00879     -4.37829      1.25472        -0.003016      0.033994     -0.001051
      9.19363     -1.24631      9.15786        -0.003475     -0.002216     -0.000997
      4.57616     -0.90982     13.91156         0.008019     -0.003014     -0.003411
      9.28463     -0.56305     18.32099        -0.014138     -0.004903     -0.005410
      6.98120     -4.49824      1.27918        -0.001313     -0.001447      0.001949
     -0.08414     -1.21986      9.28556        -0.003434      0.001850     -0.002305
      9.22947     -0.92016     13.83197         0.008688     -0.003349      0.001219
     -0.02709     -0.61210     18.41302        -0.014022      0.003358     -0.002054
     11.45450     -4.32031      1.22508         0.000377      0.001723      0.005095
      4.52155     -1.21621      9.28011        -0.002841     -0.005138     -0.000406
     -0.08009     -0.91499     13.91622         0.005635      0.000491     -0.000222
      4.07115     -0.17241      0.30669        -0.028175      0.003877      0.010761
      9.19798     -3.55990      9.33994        -0.001496     -0.001022      0.001719
      2.13480     -2.52462      0.04499         0.037143     -0.042102      0.021286
      4.56439      1.41259     13.91569        -0.003286      0.003929      0.001359
      2.25119     -0.89831     13.92550        -0.006150     -0.004994     -0.003357
      9.21769     -1.08906     11.55269        -0.002964      0.002193     -0.005500
      4.57946     -0.77695     16.22128         0.000231     -0.001324      0.001141
      6.77602     -1.22508      9.29539         0.004280      0.000749      0.002894
     -0.03047     -1.36374      6.65820         0.002839     -0.006177      0.002726
      9.27011     -0.10232      0.50218         0.003997     -0.001221      0.001877
     -0.04582     -3.54518      9.20721         0.007193      0.004721      0.008611
      9.22793      1.40509     13.84771        -0.006287      0.001720      0.003577
      6.89071     -0.92522     13.86608         0.007371      0.002917      0.009753
     -0.03504     -1.06087     11.58310        -0.006441     -0.000743     -0.003211
      9.25722     -0.76202     16.09273         0.002260      0.000570     -0.008283
     11.61237     -1.22807      9.24241        -0.000251      0.002297      0.001195
      4.42659     -1.38595      6.62817         0.002634     -0.002261      0.004637
      4.47191     -3.54173      9.21025        -0.002016      0.000103     -0.003553
      6.85378     -0.56781     18.47695         0.006150      0.015410     -0.005513
     -0.05760      1.40982     13.91871        -0.006185      0.002555     -0.000948
     -2.38889     -0.93068     13.92501        -0.003772      0.004003     -0.006104
      4.50001     -1.06072     11.57575         0.002151      0.004684      0.000916
     -0.04179     -0.78165     16.20862        -0.012838      0.002027     -0.006368
      2.21834     -1.24171      9.18272         0.002377     -0.003952     -0.001018
      2.20212     -4.12887      3.70185        -0.006232      0.003458     -0.000768
      9.17592     -1.38505      6.64205         0.000563      0.000285     -0.000461
      6.77295     -4.16936      3.73548        -0.000610     -0.001604     -0.001103
      6.70764     -2.24436      0.45406        -0.002817      0.004569      0.000058
     11.48541     -4.10571      3.63644        -0.000179     -0.000169     -0.004403
     13.69367     -0.20296      0.40532         0.018203     -0.006390      0.006712
      4.52976     -1.81322      3.22783         0.006314      0.000521      0.012036
      6.84481     -3.68876      7.02087         0.000051      0.000234     -0.001421
      6.88359     -3.39541     11.57716        -0.000249     -0.001534     -0.002698
      2.25200      1.59889     16.26073         0.005034     -0.001588     -0.004707
      9.11564     -1.81476      3.35119         0.000186      0.000304      0.000915
     11.49978     -3.68873      6.96986         0.000499     -0.000771     -0.001897
     -2.41500     -3.40024     11.62690         0.000100     -0.000042     -0.001400
      6.95551      1.58489     16.22861        -0.001991     -0.003156     -0.000051
     -0.16132     -1.81268      3.41315         0.003323     -0.001721      0.006210
      2.21465     -3.66943      6.97306         0.000227     -0.000014     -0.003064
      2.23368     -3.37263     11.61943         0.000335     -0.000559     -0.001909
     -2.41020      1.56191     16.27681        -0.001458      0.002042     -0.021826
 -----------------------------------------------------------------------------------
    total drift:                               -0.039291     -0.017347      0.047578
```

The levels, in eV, are:

```
on the mesh  k = 0.0000 0.0000 0.0000  highest filled 2.7306  lowest empty 4.9888
```

The gap is 4.9888 − 2.7306 = 2.2582 eV.

The table follows the longest of each kind of bond that the unstrained crystal has, which are the contacts within 1.2 times an atom's nearest distance and under 1 Å longer than the sum of the covalent radii, or else under 1.1 times that sum, counting only a cation's distances to anions. Together, the steps are:

| strain (%) | stress (GPa) | energy (meV/atom) | volume (Å³/atom) | space group | gap on the mesh (eV) | longest Na–F (Å) | longest Na–Te (Å) | longest Sr–F (Å) | longest Sr–Te (Å) |
| --- | --- | --- | --- | --- | --- | --- | --- | --- | --- |
| 0.00 | 0.000 | 0.00 | 22.152 | Pm | 2.220 | 2.620 | 3.338 | 2.531 | 3.635 |
| 5.33 | 0.879 | 3.24 | 22.168 | P1 | 2.232 | 2.773 | 3.385 | 2.533 | 3.671 |
| 10.68 | 1.619 | 12.66 | 22.253 | P1 | 2.258 | 3.162 | 4.138 | 2.547 | 3.913 |

At step 2 the atoms were still moving when the relaxation stopped, with a force of 60 meV/Å, so that row is no relaxed state. In the relaxed steps the other five stresses stay within 0.005 GPa of the unstrained cell's. The first step's rise in stress over its strain is 16.5 GPa, where the elastic tensor, calculated separately, gives 16.8 for a very small one. The work of a step is the mean of stress times volume at its two ends, times its logarithmic strain, summed over the components. Up to step 1 that comes to 3.2 meV per atom, against a rise in energy of 3.2.

The stress was at its highest in the last relaxed step, and the next step did not settle, so that stress, 0.88 GPa at a strain of 5.3%, is only a lower bound on this path's strength.

### All the loads

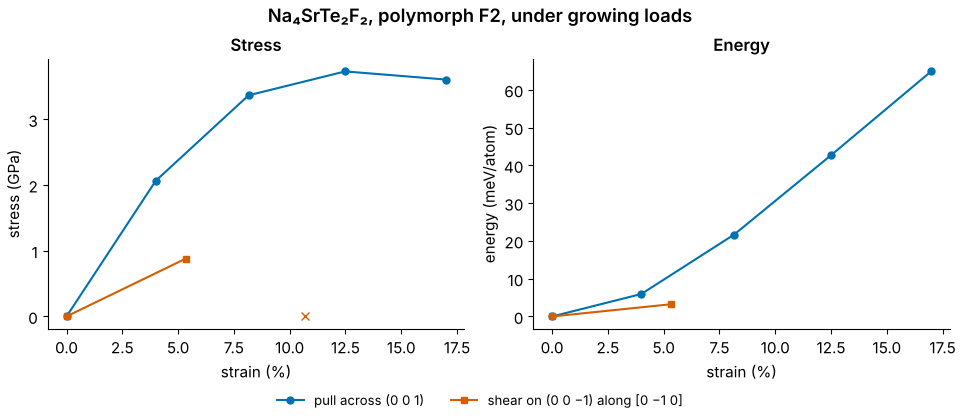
The stress (left) and the energy (right) of polymorph F2 along each load, with the other strains and the atoms relaxed at every step. A curve's peak, which lies near its highest point, is its ideal strength. A curve that ends without a peak gives only a lower bound on its strength. A cross at zero stress marks the strain of a further step, which isn't drawn since its atoms didn't settle.

In the pull across (0 0 1), step 4 stopped short of the limits, with a force of 26 meV/Å. In the shear on (0 0 −1) along [0 −1 0], the atoms were still moving when the last step stopped, with a force of 60 meV/Å. By then one Na–F contact had come from 3.03 Å at rest to a bond's 2.41, so the structure may have been changing into another. These strengths are for a perfect crystal at 0 K, with its symmetry kept, and along these loads alone. The weakest direction may be another, and vibrations and flaws would lower them all. Their ranges come from the steps' size alone, and leave out the k-mesh and the functional's error.

## Thermal expansion and heat capacity of polymorph F2

The phonons here are calculated in the learned interatomic potential that was used for the structure search.

A harmonic crystal doesn't expand. A real one does because its frequencies change with strain, so that straining it can lower the phonons' free energy at the cost of some elastic energy. Two routes are taken. The first expands to first order about the static structure, which gives every direction. The second finds the least of the free energy over several volumes, which also gives the bulk modulus against temperature, but it keeps the static shape of the cell at each volume. Neither includes the change of frequency that the phonons' own amplitudes bring.

Polymorph F2's values are those of ordering F2-1 (Pm, 54 atoms) alone. It stands for 100% of the weight at 300 K, which is its own and that of any other orderings that weren't calculated and are assigned to it. It is periodic, so disorder among the sites isn't included.

### Polymorph F2

The ordering (Pm, 54 atoms) was taken from DFT and relaxed again in the learned potential, since phonons need a structure at rest in the forces that are used. Its volume went from 22.234 to 22.182 Å³ per atom, a change of −0.2%, and the furthest that an atom moved within the cell was 0.057 Å. The conventional cell is then a = 13.898, b = 4.634 and c = 19.073 Å, with α = 90.0°, β = 102.8° and γ = 90.0°.

The force constants come from moving each of the 54 atoms of the primitive cell by ±0.02 Å along three axes, in a supercell of 1782 atoms whose shortest repeat is 36.2 Å. On a mesh of 16×6×4 wave vectors, which avoids Γ, the frequencies reach 10.65 THz and average 4.60 THz. The lowest is 0.18 THz, so none is imaginary.

The mesh's modes are spread as follows, per atom of the crystal. Each mode is divided among the elements by their shares of its kinetic energy.

| Frequency (THz) | All | F | Na | Sr | Te |
| --- | --- | --- | --- | --- | --- |
| 0.00 to 0.35 | 0.0008 | 0.0001 | 0.0001 | 0.0001 | 0.0004 |
| 0.35 to 0.71 | 0.0056 | 0.0004 | 0.0011 | 0.0010 | 0.0031 |
| 0.71 to 1.06 | 0.0199 | 0.0013 | 0.0036 | 0.0042 | 0.0108 |
| 1.06 to 1.42 | 0.0498 | 0.0028 | 0.0101 | 0.0097 | 0.0272 |
| 1.42 to 1.77 | 0.1012 | 0.0047 | 0.0211 | 0.0176 | 0.0578 |
| 1.77 to 2.13 | 0.1611 | 0.0050 | 0.0189 | 0.0197 | 0.1175 |
| 2.13 to 2.48 | 0.1942 | 0.0059 | 0.0286 | 0.0258 | 0.1339 |
| 2.48 to 2.84 | 0.2164 | 0.0077 | 0.0391 | 0.0308 | 0.1389 |
| 2.84 to 3.19 | 0.1710 | 0.0071 | 0.0846 | 0.0249 | 0.0544 |
| 3.19 to 3.55 | 0.2202 | 0.0134 | 0.1385 | 0.0302 | 0.0380 |
| 3.55 to 3.90 | 0.2087 | 0.0138 | 0.1156 | 0.0462 | 0.0331 |
| 3.90 to 4.26 | 0.1947 | 0.0147 | 0.1104 | 0.0452 | 0.0245 |
| 4.26 to 4.61 | 0.1437 | 0.0160 | 0.0890 | 0.0270 | 0.0117 |
| 4.61 to 4.97 | 0.1182 | 0.0204 | 0.0807 | 0.0113 | 0.0059 |
| 4.97 to 5.32 | 0.1367 | 0.0251 | 0.1031 | 0.0063 | 0.0021 |
| 5.32 to 5.68 | 0.1661 | 0.0336 | 0.1253 | 0.0057 | 0.0014 |
| 5.68 to 6.03 | 0.1117 | 0.0412 | 0.0660 | 0.0037 | 0.0008 |
| 6.03 to 6.39 | 0.0860 | 0.0379 | 0.0433 | 0.0040 | 0.0008 |
| 6.39 to 6.74 | 0.0656 | 0.0265 | 0.0353 | 0.0033 | 0.0005 |
| 6.74 to 7.10 | 0.1335 | 0.0777 | 0.0523 | 0.0026 | 0.0008 |
| 7.10 to 7.45 | 0.1130 | 0.0760 | 0.0331 | 0.0031 | 0.0008 |
| 7.45 to 7.81 | 0.0964 | 0.0570 | 0.0367 | 0.0021 | 0.0006 |
| 7.81 to 8.16 | 0.0774 | 0.0425 | 0.0322 | 0.0021 | 0.0006 |
| 8.16 to 8.52 | 0.0574 | 0.0376 | 0.0177 | 0.0017 | 0.0004 |
| 8.52 to 8.87 | 0.0772 | 0.0415 | 0.0337 | 0.0016 | 0.0004 |
| 8.87 to 9.23 | 0.0149 | 0.0100 | 0.0043 | 0.0005 | 0.0001 |
| 9.23 to 9.58 | 0.0236 | 0.0174 | 0.0052 | 0.0010 | 0.0001 |
| 9.58 to 9.94 | 0.0164 | 0.0132 | 0.0024 | 0.0007 | 0.0001 |
| 9.94 to 10.29 | 0.0048 | 0.0038 | 0.0007 | 0.0003 | 0.0000 |
| 10.29 to 10.65 | 0.0139 | 0.0124 | 0.0006 | 0.0008 | 0.0001 |

#### Heat capacity and entropy

With x = hν/kT, a mode adds k·x²eˣ/(eˣ − 1)² to the heat capacity, k[x/(eˣ − 1) − ln(1 − e⁻ˣ)] to the entropy, and hν/2 + kT ln(1 − e⁻ˣ) to the free energy. These are averaged over the mesh, and given per atom. The mean square frequency is 25.82 THz², which corresponds to a Debye temperature of (h/k)·√(5⟨ν²⟩/3) = 315 K.

| T (K) | Free energy (meV) | Energy (meV) | Entropy (k) | Cv (k) | Cv (J/(g K)) |
| --- | --- | --- | --- | --- | --- |
| 0 | 28.56 | 28.56 | 0.0000 | 0.0000 | 0.0000 |
| 30 | 28.44 | 28.88 | 0.1677 | 0.4302 | 0.0681 |
| 40 | 28.23 | 29.38 | 0.3325 | 0.7308 | 0.1157 |
| 50 | 27.86 | 30.13 | 0.5272 | 1.0208 | 0.1616 |
| 75 | 26.16 | 33.01 | 1.0603 | 1.6149 | 0.2556 |
| 100 | 23.30 | 36.95 | 1.5842 | 2.0191 | 0.3196 |
| 125 | 19.36 | 41.61 | 2.0654 | 2.2855 | 0.3618 |
| 150 | 14.44 | 46.74 | 2.4989 | 2.4633 | 0.3899 |
| 200 | 2.02 | 57.85 | 3.2395 | 2.6712 | 0.4228 |
| 250 | −13.29 | 69.62 | 3.8484 | 2.7805 | 0.4401 |
| 300 | −31.01 | 81.75 | 4.3615 | 2.8439 | 0.4501 |
| 350 | −50.77 | 94.09 | 4.8031 | 2.8836 | 0.4564 |
| 400 | −72.32 | 106.58 | 5.1899 | 2.9100 | 0.4606 |
| 450 | −95.43 | 119.16 | 5.5338 | 2.9284 | 0.4635 |
| 500 | −119.95 | 131.80 | 5.8431 | 2.9417 | 0.4656 |
| 600 | −172.69 | 157.24 | 6.3811 | 2.9593 | 0.4684 |
| 700 | −229.70 | 182.79 | 6.8382 | 2.9700 | 0.4701 |
| 800 | −290.37 | 208.41 | 7.2352 | 2.9770 | 0.4712 |
| 900 | −354.26 | 234.09 | 7.5862 | 2.9818 | 0.4719 |
| 1000 | −421.01 | 259.80 | 7.9005 | 2.9852 | 0.4725 |

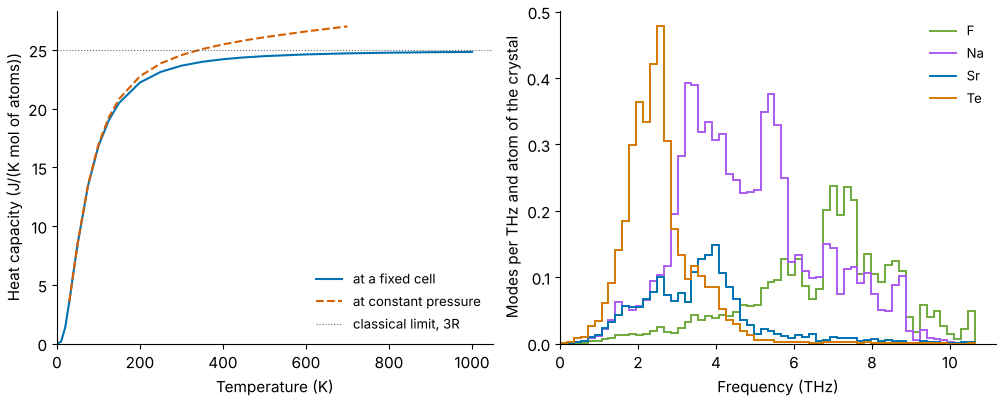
The lattice's heat capacity in F2 (left), and the density of the phonons from which it comes, divided among the elements by their shares of each mode's kinetic energy (right). The curve at constant pressure ends before the strain from warming passes 1.7% in the mean or 3% in one direction.

#### Stiffness

The cell was strained by ±0.6% in each of the six Voigt directions, with shears as engineering strains, and its atoms were relaxed each time. x, y and z are the Cartesian axes in which the conventional cell's unit vectors are a = (−1.000, 0.000, 0.000), b = (0.000, 1.000, 0.000), c = (0.221, 0.000, −0.975). Stresses are in GPa, and positive in tension.

| Strain | xx | yy | zz | yz | xz | xy | Energy (meV/atom) | Largest shift (Å) |
| --- | --- | --- | --- | --- | --- | --- | --- | --- |
| +xx | 0.365 | 0.162 | 0.101 | 0.000 | −0.015 | 0.000 | 0.152 | 0.035 |
| −xx | −0.376 | −0.171 | −0.105 | 0.000 | 0.017 | 0.000 | 0.155 | 0.044 |
| +yy | 0.164 | 0.387 | 0.103 | 0.000 | 0.008 | 0.000 | 0.163 | 0.032 |
| −yy | −0.170 | −0.405 | −0.108 | 0.000 | −0.008 | 0.000 | 0.169 | 0.031 |
| +zz | 0.100 | 0.104 | 0.382 | 0.000 | −0.014 | 0.000 | 0.162 | 0.032 |
| −zz | −0.105 | −0.106 | −0.405 | 0.000 | 0.015 | 0.000 | 0.168 | 0.034 |
| +yz | −0.001 | −0.001 | 0.000 | 0.099 | 0.000 | −0.005 | 0.043 | 0.012 |
| −yz | −0.001 | −0.001 | 0.000 | −0.099 | 0.000 | 0.005 | 0.043 | 0.012 |
| +xz | −0.016 | 0.007 | −0.015 | 0.000 | 0.099 | 0.000 | 0.042 | 0.019 |
| −xz | 0.016 | −0.008 | 0.015 | 0.000 | −0.097 | 0.000 | 0.042 | 0.021 |
| +xy | −0.002 | −0.002 | −0.001 | −0.005 | 0.000 | 0.172 | 0.073 | 0.008 |
| −xy | −0.002 | −0.002 | 0.000 | 0.005 | 0.000 | −0.172 | 0.073 | 0.008 |

Each column of the stiffness is the difference between two such stresses over 0.012. So C₁₁ = (0.365 − (−0.376))/0.012 = 61.7 GPa. Making the matrix symmetric and giving it the relaxed structure's symmetry changes no entry by more than 0.1 GPa.

| C (GPa) | xx | yy | zz | yz | xz | xy |
| --- | --- | --- | --- | --- | --- | --- |
| xx | 61.7 | 27.8 | 17.1 | 0.0 | −2.7 | 0.0 |
| yy | 27.8 | 66.0 | 17.5 | 0.0 | 1.3 | 0.0 |
| zz | 17.1 | 17.5 | 65.6 | 0.0 | −2.5 | 0.0 |
| yz | 0.0 | 0.0 | 0.0 | 16.5 | 0.0 | −0.9 |
| xz | −2.7 | 1.3 | −2.5 | 0.0 | 16.3 | 0.0 |
| xy | 0.0 | 0.0 | 0.0 | −0.9 | 0.0 | 28.7 |

Its least eigenvalue is 15.8 GPa, so it resists every strain. Its inverse is the compliance S, and one over the sum of S's upper left nine entries is the static bulk modulus under even pressure, 35.1 GPa.

#### Grüneisen parameters

The force constants were calculated again in each of the twelve strained cells. A mode with eigenvector e and angular frequency ω then has γᵢ = −⟨e|∂D/∂εᵢ|e⟩/(2ω²) = −∂ln ω/∂εᵢ, where D is the dynamical matrix, and its volume parameter is the mean of γ along x, y and z. The optical modes at Γ are these. Each tensor is given the relaxed structure's symmetry, since a supercell can have less. Modes within 0.005 THz share their mean. No separate long-range electric term is added to the phonons, so the splitting of longitudinal from transverse optical modes is missing at Γ and rough near it.

| Mode | THz | Mostly | γ xx | γ yy | γ zz | γ volume |
| --- | --- | --- | --- | --- | --- | --- |
| 4 | 0.95 | Te 59% | 0.04 | 0.37 | −0.40 | 0.00 |
| 5 | 0.98 | Te 63% | 1.85 | 1.49 | 0.58 | 1.31 |
| 6 | 1.11 | Te 59% | 0.65 | 0.52 | 0.59 | 0.58 |
| 7 | 1.11 | Te 58% | 0.65 | 0.52 | 0.59 | 0.58 |
| 8 | 1.30 | Te 52% | −1.92 | 1.14 | 2.47 | 0.56 |
| 9 | 1.46 | Te 58% | 0.58 | 0.50 | 2.11 | 1.06 |
| 10 | 1.49 | Te 76% | 2.11 | 2.26 | 0.46 | 1.61 |
| 11 | 1.50 | Na 46% | −4.38 | 4.66 | 5.16 | 1.81 |
| 12 | 1.64 | Te 51% | −0.97 | 1.86 | 2.94 | 1.28 |
| 13 | 1.69 | Te 81% | 2.06 | 2.01 | 0.34 | 1.47 |
| 14 | 1.71 | Te 81% | 1.30 | 2.51 | 1.00 | 1.60 |
| 15 | 1.76 | Te 79% | 0.90 | 1.40 | 1.36 | 1.22 |
| 16 | 1.76 | Te 72% | 1.03 | 0.68 | 2.36 | 1.36 |
| 17 | 1.82 | Te 57% | −0.02 | 1.68 | 3.61 | 1.76 |
| 18 | 1.83 | Te 68% | 1.48 | 0.64 | 2.00 | 1.37 |
| 19 | 1.90 | Te 92% | 1.55 | 2.68 | 1.05 | 1.76 |
| 20 | 1.91 | Te 91% | 1.37 | 2.82 | 1.42 | 1.87 |
| 21 | 1.98 | Te 72% | 1.89 | −0.45 | 3.77 | 1.73 |
| 22 | 2.07 | Te 60% | 0.36 | 0.81 | 2.99 | 1.39 |
| 23 | 2.08 | Te 62% | 2.93 | 2.47 | 0.69 | 2.03 |
| 24 | 2.17 | Te 58% | 2.91 | 1.81 | 0.11 | 1.61 |
| 25 | 2.22 | Te 51% | 1.10 | 1.04 | 2.51 | 1.55 |
| 26 | 2.25 | Te 57% | 0.97 | 0.86 | 2.67 | 1.50 |
| 27 | 2.26 | Te 38% | 0.53 | 2.15 | 1.21 | 1.30 |
| 28 | 2.28 | Te 67% | 2.05 | 0.88 | 1.98 | 1.64 |
| 29 | 2.31 | Te 91% | 1.79 | 1.63 | 0.56 | 1.33 |
| 30 | 2.35 | Te 54% | 2.20 | 0.81 | 2.19 | 1.74 |
| 31 | 2.38 | Te 64% | 0.90 | 1.14 | 2.41 | 1.48 |
| 32 | 2.44 | Te 56% | 1.28 | 0.74 | 0.94 | 0.99 |
| 33 | 2.51 | Te 70% | 1.00 | 1.37 | 2.16 | 1.51 |
| 34 | 2.54 | Te 69% | 0.97 | 0.61 | 2.31 | 1.30 |
| 35 | 2.58 | Te 74% | 1.79 | 0.84 | 2.15 | 1.59 |
| 36 | 2.61 | Sr 59% | 0.74 | 1.60 | 1.16 | 1.17 |
| 37 | 2.63 | Te 74% | 1.14 | 0.70 | 2.18 | 1.34 |
| 38 | 2.65 | Te 76% | 1.93 | 0.99 | 1.96 | 1.63 |
| 39 | 2.72 | Te 73% | 1.41 | 1.35 | 1.17 | 1.31 |
| 40 | 2.77 | Te 71% | 1.52 | 0.87 | 1.86 | 1.42 |
| 41 | 2.87 | Te 80% | 1.07 | 0.81 | 1.43 | 1.11 |
| 42 | 2.90 | Te 43% | 1.59 | 1.30 | 2.79 | 1.89 |
| 43 | 2.97 | Te 48% | 1.57 | 1.37 | 2.45 | 1.80 |
| 44 | 2.99 | Na 43% | 1.33 | 1.17 | 2.13 | 1.54 |
| 45 | 3.10 | Na 35% | 1.54 | 0.83 | 2.65 | 1.67 |
| 46 | 3.12 | Na 62% | 3.67 | 2.16 | 1.30 | 2.38 |
| 47 | 3.16 | Na 74% | 2.00 | 2.05 | 2.08 | 2.04 |
| 48 | 3.19 | Na 61% | 1.50 | 1.80 | 2.65 | 1.98 |
| 49 | 3.19 | Na 73% | 1.50 | 1.80 | 2.65 | 1.98 |
| 50 | 3.23 | Na 69% | 0.39 | 2.85 | 2.37 | 1.87 |
| 51 | 3.30 | Na 66% | 5.40 | 2.67 | 1.50 | 3.19 |
| 52 | 3.31 | Na 57% | 0.98 | 1.53 | 1.69 | 1.40 |
| 53 | 3.32 | Na 55% | 2.99 | 2.50 | 0.74 | 2.08 |
| 54 | 3.33 | Na 53% | 1.51 | 1.47 | 2.19 | 1.72 |
| 55 | 3.34 | Na 62% | 1.16 | 0.91 | 3.17 | 1.75 |
| 56 | 3.38 | Na 46% | 4.06 | 2.41 | 1.60 | 2.69 |
| 57 | 3.47 | Na 54% | 2.23 | 2.49 | 0.68 | 1.80 |
| 58 | 3.47 | Sr 38% | 2.23 | 2.49 | 0.68 | 1.80 |
| 59 | 3.50 | Na 59% | 2.26 | 0.78 | 2.67 | 1.90 |
| 60 | 3.50 | Na 55% | 2.89 | 2.40 | 0.58 | 1.96 |
| 61 | 3.51 | Na 42% | 2.08 | 2.52 | 0.63 | 1.74 |
| 62 | 3.53 | Na 61% | 1.76 | 0.98 | 2.29 | 1.67 |
| 63 | 3.57 | Na 44% | 1.84 | 2.00 | 0.79 | 1.54 |
| 64 | 3.58 | Na 45% | 1.35 | 1.49 | 2.35 | 1.73 |
| 65 | 3.62 | Na 37% | 1.35 | 0.79 | 2.45 | 1.53 |
| 66 | 3.69 | Na 54% | 1.93 | 1.91 | 0.75 | 1.53 |
| 67 | 3.71 | Na 52% | 2.21 | 1.52 | 1.70 | 1.81 |
| 68 | 3.75 | Na 64% | 2.80 | 3.00 | 0.48 | 2.09 |
| 69 | 3.78 | Na 69% | 2.76 | 2.06 | 1.27 | 2.03 |
| 70 | 3.80 | Na 80% | 1.55 | 1.24 | 2.69 | 1.82 |
| 71 | 3.83 | Na 75% | 1.97 | 2.19 | 0.47 | 1.54 |
| 72 | 3.87 | Na 69% | 1.74 | 1.37 | 2.28 | 1.80 |
| 73 | 3.92 | Na 81% | 2.44 | 1.90 | 1.17 | 1.84 |
| 74 | 3.93 | Na 88% | 1.52 | 2.36 | 0.89 | 1.59 |
| 75 | 3.93 | Sr 37% | 1.52 | 2.36 | 0.89 | 1.59 |
| 76 | 3.96 | Na 79% | 1.02 | 2.24 | 1.39 | 1.55 |
| 77 | 3.98 | Na 66% | 2.03 | 0.83 | 2.65 | 1.84 |
| 78 | 3.99 | Sr 55% | 2.82 | 2.47 | 0.22 | 1.84 |
| 79 | 4.03 | Na 91% | 2.42 | 0.53 | 2.29 | 1.75 |
| 80 | 4.05 | Na 77% | 2.35 | 0.82 | 2.27 | 1.81 |
| 81 | 4.08 | Na 83% | 1.57 | 1.02 | 2.15 | 1.58 |
| 82 | 4.11 | Na 76% | 1.74 | 2.04 | 0.33 | 1.37 |
| 83 | 4.14 | Na 61% | 1.89 | 0.85 | 2.28 | 1.68 |
| 84 | 4.18 | Na 75% | 1.85 | 1.28 | 1.41 | 1.51 |
| 85 | 4.19 | Na 78% | 1.85 | 1.28 | 1.41 | 1.51 |
| 86 | 4.19 | Na 68% | 1.85 | 1.28 | 1.41 | 1.51 |
| 87 | 4.25 | Na 89% | 1.11 | 2.20 | 1.23 | 1.51 |
| 88 | 4.26 | Na 79% | 2.35 | 1.06 | 1.95 | 1.78 |
| 89 | 4.28 | Na 91% | 0.28 | 2.31 | 1.80 | 1.46 |
| 90 | 4.31 | Na 44% | 0.96 | 1.84 | 0.59 | 1.13 |
| 91 | 4.35 | Sr 44% | 1.64 | 1.50 | 1.61 | 1.58 |
| 92 | 4.40 | Na 42% | 2.10 | 1.11 | 0.92 | 1.38 |
| 93 | 4.47 | Na 83% | 1.51 | 1.77 | −0.12 | 1.05 |
| 94 | 4.55 | Na 41% | 3.10 | 1.09 | 1.35 | 1.85 |
| 95 | 4.56 | Na 87% | 1.73 | 1.51 | 0.29 | 1.18 |
| 96 | 4.59 | Na 61% | 1.42 | 0.52 | 3.19 | 1.71 |
| 97 | 4.60 | Na 54% | 2.69 | 0.95 | 1.05 | 1.56 |
| 98 | 4.68 | Na 47% | 1.06 | 0.96 | 0.42 | 0.81 |
| 99 | 4.77 | Sr 44% | 0.55 | 0.69 | 2.57 | 1.27 |
| 100 | 4.92 | Na 65% | 1.25 | 0.81 | 1.78 | 1.28 |
| 101 | 5.02 | Na 62% | 1.38 | 1.01 | 1.42 | 1.27 |
| 102 | 5.22 | Na 47% | 0.69 | 0.52 | 0.66 | 0.62 |
| 103 | 5.25 | Na 64% | 0.45 | 0.65 | 0.56 | 0.55 |
| 104 | 5.29 | Na 69% | 1.08 | 0.90 | 1.58 | 1.19 |
| 105 | 5.36 | Na 71% | 0.60 | 0.70 | 0.60 | 0.63 |
| 106 | 5.38 | F 52% | 0.87 | 0.83 | 0.07 | 0.59 |
| 107 | 5.40 | Na 67% | 1.08 | 0.84 | 1.30 | 1.08 |
| 108 | 5.49 | Na 90% | 1.77 | 0.77 | 1.67 | 1.40 |
| 109 | 5.54 | F 49% | 0.44 | 0.65 | 0.02 | 0.37 |
| 110 | 5.60 | Na 71% | 0.55 | 1.83 | 0.81 | 1.06 |
| 111 | 5.62 | Na 78% | 1.15 | 0.65 | 1.90 | 1.23 |
| 112 | 5.66 | Na 79% | 1.04 | 0.86 | 1.90 | 1.27 |
| 113 | 5.67 | Na 72% | 0.55 | 0.61 | 0.50 | 0.55 |
| 114 | 5.74 | Na 68% | 0.46 | 0.81 | 0.31 | 0.53 |
| 115 | 5.79 | Na 75% | 0.47 | 0.72 | 0.65 | 0.61 |
| 116 | 5.80 | Na 75% | 0.72 | 0.54 | 0.70 | 0.65 |
| 117 | 5.81 | Na 53% | 0.48 | 0.94 | 0.97 | 0.80 |
| 118 | 5.88 | Na 49% | 0.47 | 1.09 | 0.40 | 0.65 |
| 119 | 5.95 | Na 74% | 0.68 | 0.82 | 0.54 | 0.68 |
| 120 | 5.95 | Na 71% | 0.74 | 0.64 | 0.58 | 0.65 |
| 121 | 6.02 | Na 70% | 4.46 | 4.16 | 0.43 | 3.02 |
| 122 | 6.15 | Na 67% | 1.63 | 0.92 | 0.92 | 1.16 |
| 123 | 6.18 | Na 56% | 1.25 | 0.92 | 1.20 | 1.12 |
| 124 | 6.30 | Na 76% | 1.50 | 0.53 | 2.43 | 1.49 |
| 125 | 6.41 | Na 63% | 2.41 | 0.48 | 2.56 | 1.82 |
| 126 | 6.47 | F 47% | 2.09 | 0.43 | 0.97 | 1.17 |
| 127 | 6.55 | Na 68% | 1.75 | 0.78 | 1.43 | 1.32 |
| 128 | 6.60 | F 56% | 0.73 | 8.34 | 0.46 | 3.18 |
| 129 | 6.64 | Na 74% | 2.64 | 0.57 | 0.92 | 1.38 |
| 130 | 6.87 | Na 58% | 1.39 | 1.03 | 1.44 | 1.29 |
| 131 | 6.96 | F 48% | 1.01 | 0.67 | 2.41 | 1.36 |
| 132 | 6.98 | Na 64% | 2.05 | 0.55 | 1.05 | 1.21 |
| 133 | 7.00 | Na 59% | 0.89 | 7.88 | 0.29 | 3.02 |
| 134 | 7.12 | Na 48% | 1.06 | 0.87 | 1.70 | 1.21 |
| 135 | 7.18 | F 63% | 1.06 | 0.23 | 2.75 | 1.35 |
| 136 | 7.19 | F 90% | 2.58 | 4.78 | 1.92 | 3.09 |
| 137 | 7.36 | F 68% | 0.52 | 0.07 | 3.77 | 1.45 |
| 138 | 7.38 | F 61% | 0.06 | 7.98 | 0.46 | 2.84 |
| 139 | 7.41 | F 61% | 0.08 | 7.91 | 0.39 | 2.79 |
| 140 | 7.42 | F 63% | 0.23 | 7.33 | 0.50 | 2.69 |
| 141 | 7.44 | F 53% | 2.05 | 0.58 | 2.40 | 1.68 |
| 142 | 7.49 | F 59% | 3.42 | 4.07 | 0.28 | 2.59 |
| 143 | 7.49 | F 58% | 3.42 | 4.07 | 0.28 | 2.59 |
| 144 | 7.50 | F 59% | 0.09 | 7.82 | 0.10 | 2.67 |
| 145 | 7.51 | F 59% | 0.14 | 7.79 | 0.11 | 2.68 |
| 146 | 7.58 | F 56% | 1.87 | 0.75 | 2.17 | 1.60 |
| 147 | 7.67 | F 71% | 0.79 | 0.45 | 3.25 | 1.50 |
| 148 | 7.78 | F 58% | 3.30 | 0.37 | 1.00 | 1.56 |
| 149 | 7.84 | F 59% | 2.67 | 0.24 | 1.93 | 1.61 |
| 150 | 7.89 | F 65% | 0.86 | 0.83 | 2.12 | 1.27 |
| 151 | 8.18 | F 56% | 1.87 | 1.03 | 1.49 | 1.46 |
| 152 | 8.32 | F 81% | 1.27 | 0.32 | 2.24 | 1.28 |
| 153 | 8.53 | F 62% | 0.83 | −0.08 | 3.48 | 1.41 |
| 154 | 8.56 | F 66% | 3.72 | −0.02 | 1.41 | 1.70 |
| 155 | 8.69 | F 65% | 0.86 | 0.78 | 2.36 | 1.33 |
| 156 | 8.90 | F 63% | 1.38 | 0.10 | 2.30 | 1.26 |
| 157 | 8.96 | F 61% | 1.80 | 0.33 | 2.12 | 1.42 |
| 158 | 9.06 | F 64% | 1.02 | 0.28 | 2.57 | 1.29 |
| 159 | 9.27 | F 78% | 1.83 | 0.92 | 1.02 | 1.26 |
| 160 | 9.68 | F 86% | 2.69 | 4.21 | 1.12 | 2.67 |
| 161 | 9.88 | F 73% | 0.78 | 0.58 | 1.40 | 0.92 |
| 162 | 9.99 | F 80% | 1.75 | 0.85 | 0.90 | 1.17 |

Over the whole mesh, with the branches numbered by frequency at each wave vector:

| Branch | Range (THz) | Mean γ | Its standard deviation | Heat capacity at 300 K (k) | Mostly |
| --- | --- | --- | --- | --- | --- |
| 1 | 0.18 to 1.57 | 0.95 | 0.55 | 0.997 | Te 49% |
| 2 | 0.24 to 1.61 | 1.85 | 0.84 | 0.997 | Te 48% |
| 3 | 0.40 to 1.65 | 1.39 | 0.50 | 0.996 | Te 49% |
| 4 | 0.72 to 1.72 | 1.11 | 0.26 | 0.996 | Te 54% |
| 5 | 0.80 to 1.79 | 1.15 | 0.26 | 0.995 | Te 62% |
| 6 | 1.09 to 1.88 | 1.24 | 0.27 | 0.995 | Te 61% |
| 7 | 1.17 to 1.94 | 1.22 | 0.25 | 0.994 | Te 63% |
| 8 | 1.24 to 1.98 | 1.32 | 0.26 | 0.994 | Te 66% |
| 9 | 1.29 to 2.00 | 1.33 | 0.19 | 0.994 | Te 65% |
| 10 | 1.35 to 2.02 | 1.38 | 0.19 | 0.993 | Te 66% |
| 11 | 1.42 to 2.06 | 1.44 | 0.24 | 0.993 | Te 69% |
| 12 | 1.52 to 2.10 | 1.46 | 0.23 | 0.993 | Te 68% |
| 13 | 1.57 to 2.15 | 1.47 | 0.18 | 0.992 | Te 69% |
| 14 | 1.61 to 2.15 | 1.51 | 0.17 | 0.992 | Te 69% |
| 15 | 1.69 to 2.20 | 1.43 | 0.12 | 0.992 | Te 69% |
| 16 | 1.74 to 2.25 | 1.41 | 0.13 | 0.991 | Te 70% |
| 17 | 1.77 to 2.30 | 1.39 | 0.17 | 0.991 | Te 71% |
| 18 | 1.79 to 2.32 | 1.43 | 0.16 | 0.991 | Te 72% |
| 19 | 1.85 to 2.34 | 1.46 | 0.16 | 0.990 | Te 73% |
| 20 | 1.88 to 2.37 | 1.51 | 0.14 | 0.990 | Te 74% |
| 21 | 1.94 to 2.39 | 1.49 | 0.15 | 0.990 | Te 73% |
| 22 | 1.96 to 2.41 | 1.54 | 0.15 | 0.989 | Te 74% |
| 23 | 2.01 to 2.42 | 1.56 | 0.16 | 0.989 | Te 71% |
| 24 | 2.02 to 2.46 | 1.60 | 0.16 | 0.989 | Te 69% |
| 25 | 2.08 to 2.48 | 1.64 | 0.17 | 0.988 | Te 68% |
| 26 | 2.19 to 2.50 | 1.63 | 0.20 | 0.988 | Te 67% |
| 27 | 2.27 to 2.52 | 1.61 | 0.17 | 0.988 | Te 66% |
| 28 | 2.29 to 2.54 | 1.55 | 0.17 | 0.987 | Te 69% |
| 29 | 2.32 to 2.57 | 1.54 | 0.17 | 0.987 | Te 70% |
| 30 | 2.35 to 2.59 | 1.47 | 0.14 | 0.987 | Te 68% |
| 31 | 2.38 to 2.61 | 1.43 | 0.12 | 0.987 | Te 67% |
| 32 | 2.46 to 2.63 | 1.46 | 0.12 | 0.986 | Te 68% |
| 33 | 2.48 to 2.64 | 1.48 | 0.13 | 0.986 | Te 65% |
| 34 | 2.52 to 2.66 | 1.46 | 0.11 | 0.986 | Te 70% |
| 35 | 2.55 to 2.68 | 1.45 | 0.13 | 0.985 | Te 68% |
| 36 | 2.59 to 2.71 | 1.46 | 0.15 | 0.985 | Te 66% |
| 37 | 2.60 to 2.73 | 1.53 | 0.15 | 0.985 | Te 67% |
| 38 | 2.63 to 2.77 | 1.46 | 0.13 | 0.984 | Te 62% |
| 39 | 2.69 to 2.80 | 1.58 | 0.23 | 0.984 | Te 57% |
| 40 | 2.74 to 2.83 | 1.72 | 0.31 | 0.984 | Te 50% |
| 41 | 2.80 to 2.87 | 1.70 | 0.26 | 0.983 | Te 50% |
| 42 | 2.84 to 2.94 | 1.78 | 0.24 | 0.982 | Te 44% |
| 43 | 2.86 to 2.98 | 1.93 | 0.21 | 0.982 | Na 45% |
| 44 | 2.92 to 3.06 | 1.93 | 0.21 | 0.981 | Na 47% |
| 45 | 2.95 to 3.09 | 1.89 | 0.19 | 0.981 | Na 47% |
| 46 | 2.98 to 3.13 | 1.94 | 0.17 | 0.980 | Na 51% |
| 47 | 3.00 to 3.17 | 1.91 | 0.20 | 0.980 | Na 56% |
| 48 | 3.02 to 3.22 | 2.03 | 0.15 | 0.980 | Na 63% |
| 49 | 3.04 to 3.26 | 1.95 | 0.17 | 0.979 | Na 59% |
| 50 | 3.07 to 3.28 | 2.04 | 0.22 | 0.979 | Na 63% |
| 51 | 3.10 to 3.30 | 2.05 | 0.25 | 0.978 | Na 65% |
| 52 | 3.16 to 3.35 | 1.96 | 0.16 | 0.978 | Na 66% |
| 53 | 3.17 to 3.37 | 2.00 | 0.22 | 0.977 | Na 65% |
| 54 | 3.23 to 3.40 | 2.00 | 0.16 | 0.977 | Na 66% |
| 55 | 3.24 to 3.42 | 1.93 | 0.17 | 0.976 | Na 64% |
| 56 | 3.25 to 3.44 | 1.94 | 0.11 | 0.976 | Na 63% |
| 57 | 3.28 to 3.47 | 2.01 | 0.20 | 0.976 | Na 62% |
| 58 | 3.29 to 3.50 | 1.93 | 0.15 | 0.975 | Na 58% |
| 59 | 3.34 to 3.53 | 1.94 | 0.15 | 0.975 | Na 61% |
| 60 | 3.42 to 3.54 | 1.96 | 0.12 | 0.975 | Na 60% |
| 61 | 3.43 to 3.59 | 1.91 | 0.13 | 0.974 | Na 62% |
| 62 | 3.47 to 3.61 | 1.93 | 0.12 | 0.974 | Na 58% |
| 63 | 3.53 to 3.63 | 1.87 | 0.12 | 0.973 | Na 55% |
| 64 | 3.57 to 3.66 | 1.86 | 0.10 | 0.973 | Na 56% |
| 65 | 3.60 to 3.69 | 1.87 | 0.08 | 0.972 | Na 54% |
| 66 | 3.62 to 3.76 | 1.86 | 0.09 | 0.972 | Na 52% |
| 67 | 3.66 to 3.79 | 1.84 | 0.09 | 0.971 | Na 53% |
| 68 | 3.68 to 3.81 | 1.85 | 0.09 | 0.971 | Na 53% |
| 69 | 3.73 to 3.85 | 1.87 | 0.09 | 0.970 | Na 58% |
| 70 | 3.75 to 3.87 | 1.79 | 0.09 | 0.970 | Na 57% |
| 71 | 3.78 to 3.90 | 1.80 | 0.09 | 0.969 | Na 53% |
| 72 | 3.80 to 3.93 | 1.75 | 0.07 | 0.969 | Na 53% |
| 73 | 3.82 to 3.98 | 1.74 | 0.08 | 0.968 | Na 56% |
| 74 | 3.87 to 4.00 | 1.75 | 0.09 | 0.968 | Na 56% |
| 75 | 3.90 to 4.03 | 1.77 | 0.11 | 0.967 | Na 58% |
| 76 | 3.92 to 4.05 | 1.80 | 0.12 | 0.967 | Na 48% |
| 77 | 3.97 to 4.08 | 1.75 | 0.13 | 0.966 | Na 49% |
| 78 | 3.99 to 4.11 | 1.73 | 0.10 | 0.966 | Na 51% |
| 79 | 4.02 to 4.21 | 1.67 | 0.15 | 0.965 | Na 58% |
| 80 | 4.04 to 4.24 | 1.66 | 0.15 | 0.964 | Na 61% |
| 81 | 4.07 to 4.28 | 1.68 | 0.17 | 0.964 | Na 65% |
| 82 | 4.11 to 4.37 | 1.60 | 0.11 | 0.963 | Na 65% |
| 83 | 4.14 to 4.38 | 1.58 | 0.07 | 0.963 | Na 62% |
| 84 | 4.15 to 4.44 | 1.52 | 0.10 | 0.962 | Na 62% |
| 85 | 4.18 to 4.47 | 1.49 | 0.11 | 0.961 | Na 63% |
| 86 | 4.22 to 4.55 | 1.49 | 0.10 | 0.960 | Na 63% |
| 87 | 4.24 to 4.59 | 1.41 | 0.14 | 0.959 | Na 62% |
| 88 | 4.27 to 4.65 | 1.45 | 0.14 | 0.959 | Na 63% |
| 89 | 4.30 to 4.68 | 1.40 | 0.16 | 0.958 | Na 60% |
| 90 | 4.32 to 4.71 | 1.45 | 0.13 | 0.957 | Na 56% |
| 91 | 4.36 to 4.78 | 1.50 | 0.17 | 0.956 | Na 68% |
| 92 | 4.41 to 4.82 | 1.50 | 0.14 | 0.955 | Na 69% |
| 93 | 4.45 to 4.85 | 1.44 | 0.14 | 0.954 | Na 69% |
| 94 | 4.51 to 4.90 | 1.48 | 0.14 | 0.954 | Na 68% |
| 95 | 4.54 to 4.94 | 1.44 | 0.12 | 0.953 | Na 72% |
| 96 | 4.58 to 4.99 | 1.41 | 0.17 | 0.952 | Na 70% |
| 97 | 4.63 to 5.07 | 1.44 | 0.16 | 0.950 | Na 73% |
| 98 | 4.70 to 5.12 | 1.40 | 0.23 | 0.949 | Na 70% |
| 99 | 4.78 to 5.16 | 1.38 | 0.15 | 0.948 | Na 70% |
| 100 | 4.85 to 5.17 | 1.44 | 0.22 | 0.947 | Na 71% |
| 101 | 4.97 to 5.21 | 1.36 | 0.29 | 0.946 | Na 72% |
| 102 | 5.08 to 5.24 | 1.25 | 0.34 | 0.945 | Na 74% |
| 103 | 5.15 to 5.28 | 1.30 | 0.25 | 0.944 | Na 75% |
| 104 | 5.21 to 5.30 | 1.29 | 0.28 | 0.943 | Na 75% |
| 105 | 5.25 to 5.36 | 1.27 | 0.22 | 0.942 | Na 75% |
| 106 | 5.30 to 5.40 | 1.16 | 0.31 | 0.941 | Na 71% |
| 107 | 5.32 to 5.50 | 1.20 | 0.24 | 0.940 | Na 78% |
| 108 | 5.36 to 5.52 | 1.16 | 0.28 | 0.939 | Na 78% |
| 109 | 5.39 to 5.61 | 1.11 | 0.30 | 0.939 | Na 76% |
| 110 | 5.41 to 5.61 | 1.20 | 0.16 | 0.938 | Na 76% |
| 111 | 5.46 to 5.66 | 1.11 | 0.23 | 0.937 | Na 75% |
| 112 | 5.49 to 5.71 | 1.08 | 0.20 | 0.936 | Na 75% |
| 113 | 5.52 to 5.76 | 1.05 | 0.15 | 0.936 | Na 78% |
| 114 | 5.55 to 5.76 | 1.04 | 0.25 | 0.935 | Na 76% |
| 115 | 5.60 to 5.83 | 1.04 | 0.35 | 0.933 | Na 68% |
| 116 | 5.66 to 5.84 | 1.15 | 0.38 | 0.932 | Na 65% |
| 117 | 5.69 to 5.87 | 0.98 | 0.29 | 0.931 | Na 59% |
| 118 | 5.77 to 5.91 | 0.88 | 0.25 | 0.930 | Na 57% |
| 119 | 5.86 to 5.99 | 1.07 | 0.28 | 0.928 | Na 53% |
| 120 | 5.95 to 6.07 | 1.62 | 0.48 | 0.926 | Na 48% |
| 121 | 6.01 to 6.12 | 1.43 | 0.31 | 0.925 | Na 49% |
| 122 | 6.12 to 6.23 | 1.43 | 0.14 | 0.923 | Na 52% |
| 123 | 6.16 to 6.30 | 1.50 | 0.21 | 0.922 | F 48% |
| 124 | 6.24 to 6.38 | 1.57 | 0.24 | 0.920 | Na 54% |
| 125 | 6.29 to 6.49 | 1.71 | 0.21 | 0.917 | Na 56% |
| 126 | 6.35 to 6.56 | 1.33 | 0.18 | 0.915 | Na 48% |
| 127 | 6.51 to 6.69 | 1.59 | 0.15 | 0.912 | Na 52% |
| 128 | 6.60 to 6.76 | 1.54 | 0.28 | 0.910 | Na 58% |
| 129 | 6.64 to 6.82 | 1.76 | 0.19 | 0.908 | F 53% |
| 130 | 6.78 to 6.87 | 1.59 | 0.17 | 0.906 | F 54% |
| 131 | 6.82 to 6.95 | 1.58 | 0.17 | 0.905 | F 56% |
| 132 | 6.85 to 7.00 | 1.66 | 0.27 | 0.904 | F 60% |
| 133 | 6.92 to 7.02 | 1.80 | 0.36 | 0.903 | F 56% |
| 134 | 6.96 to 7.11 | 1.64 | 0.21 | 0.901 | F 57% |
| 135 | 7.00 to 7.19 | 1.78 | 0.41 | 0.900 | F 66% |
| 136 | 7.03 to 7.29 | 1.79 | 0.39 | 0.898 | F 70% |
| 137 | 7.08 to 7.35 | 1.87 | 0.33 | 0.897 | F 69% |
| 138 | 7.16 to 7.40 | 1.93 | 0.32 | 0.895 | F 69% |
| 139 | 7.19 to 7.42 | 1.96 | 0.30 | 0.894 | F 68% |
| 140 | 7.27 to 7.44 | 1.98 | 0.34 | 0.892 | F 65% |
| 141 | 7.32 to 7.48 | 1.94 | 0.29 | 0.891 | F 65% |
| 142 | 7.38 to 7.49 | 2.00 | 0.31 | 0.890 | F 63% |
| 143 | 7.46 to 7.59 | 2.06 | 0.33 | 0.888 | F 62% |
| 144 | 7.50 to 7.62 | 2.15 | 0.20 | 0.887 | F 66% |
| 145 | 7.52 to 7.70 | 1.85 | 0.24 | 0.885 | F 60% |
| 146 | 7.61 to 7.80 | 1.68 | 0.13 | 0.882 | Na 50% |
| 147 | 7.67 to 7.86 | 1.50 | 0.14 | 0.880 | F 56% |
| 148 | 7.78 to 7.93 | 1.64 | 0.13 | 0.878 | F 55% |
| 149 | 7.85 to 8.02 | 1.60 | 0.12 | 0.875 | F 51% |
| 150 | 7.91 to 8.16 | 1.44 | 0.14 | 0.873 | F 58% |
| 151 | 8.03 to 8.31 | 1.35 | 0.12 | 0.870 | F 63% |
| 152 | 8.12 to 8.48 | 1.45 | 0.14 | 0.866 | F 56% |
| 153 | 8.24 to 8.56 | 1.33 | 0.14 | 0.862 | F 72% |
| 154 | 8.33 to 8.64 | 1.64 | 0.18 | 0.860 | F 59% |
| 155 | 8.41 to 8.76 | 1.39 | 0.13 | 0.857 | F 66% |
| 156 | 8.52 to 8.90 | 1.56 | 0.19 | 0.855 | F 57% |
| 157 | 8.58 to 8.95 | 1.58 | 0.10 | 0.852 | F 52% |
| 158 | 8.71 to 9.22 | 1.56 | 0.12 | 0.849 | F 54% |
| 159 | 8.76 to 9.44 | 1.48 | 0.09 | 0.845 | F 56% |
| 160 | 9.26 to 9.76 | 1.54 | 0.32 | 0.831 | F 73% |
| 161 | 9.54 to 9.95 | 1.43 | 0.12 | 0.822 | F 80% |
| 162 | 9.98 to 10.65 | 1.91 | 0.28 | 0.798 | F 87% |

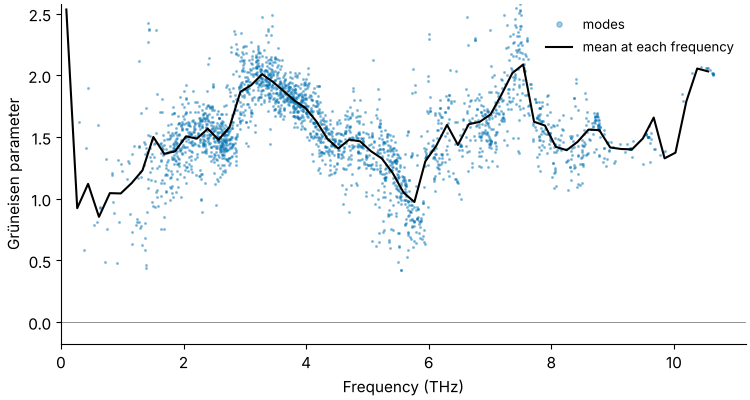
The volume Grüneisen parameters of 2,500 modes of F2 picked at random from the mesh, of which 11 lie outside the plot. A positive one softens as the crystal swells. Modes with a negative one hold 0.0% of the heat capacity at 300 K.

#### Expansion to first order

Warming at a fixed cell builds up a thermal pressure, positive in compression, whose slope with temperature is Σ c·γᵢ/V over the modes, where c is a mode's heat capacity. Letting the cell yield turns that into α = S·Σ c·γ/V. At 300 K, Cv = 2.8439 k per atom and V = 22.182 Å³ per atom, so Cv/V = 1.7701 MPa/K.

| Direction | γ, weighted by heat capacity | Thermal pressure's slope (MPa/K) | α (10⁻⁶/K) |
| --- | --- | --- | --- |
| xx | 1.464 | 2.591 | 19.63 |
| yy | 1.753 | 3.103 | 31.95 |
| zz | 1.512 | 2.677 | 26.62 |
| yz | 0.000 | 0.000 | 0.00 |
| xz | −0.169 | −0.299 | −13.69 |
| xy | 0.000 | 0.000 | 0.00 |

The first three add up to a volume coefficient of 78.2×10⁻⁶/K, and the shears are engineering strains. The tensor's principal values are 15.4, 30.8, 32.0×10⁻⁶/K. Zero-point motion alone swells the static cell by 0.91% in volume. The heat capacity at constant pressure adds T·V·α·C·α, which is 0.1086 k per atom at 300 K.

| T (K) | γ = αBV/Cv | α along a (10⁻⁶/K) | along b | along c | α volume | Volume over the static one (%) | Cp (J/(K mol of atoms)) |
| --- | --- | --- | --- | --- | --- | --- | --- |
| 30 | 1.489 | 0.75 | 5.24 | 6.03 | 11.37 | 0.923 | 3.579 |
| 40 | 1.532 | 2.92 | 8.45 | 9.50 | 19.86 | 0.939 | 6.085 |
| 50 | 1.546 | 5.23 | 11.58 | 12.53 | 28.00 | 0.963 | 8.507 |
| 75 | 1.551 | 9.99 | 18.16 | 18.19 | 44.43 | 1.055 | 13.501 |
| 100 | 1.550 | 13.16 | 22.72 | 21.86 | 55.53 | 1.181 | 16.941 |
| 125 | 1.550 | 15.24 | 25.73 | 24.25 | 62.84 | 1.329 | 19.248 |
| 150 | 1.550 | 16.63 | 27.73 | 25.83 | 67.72 | 1.493 | 20.821 |
| 200 | 1.550 | 18.26 | 30.04 | 27.69 | 73.44 | 1.847 | 22.741 |
| 250 | 1.550 | 19.12 | 31.25 | 28.67 | 76.45 | 2.223 | 23.838 |
| 300 | 1.550 | 19.63 | 31.95 | 29.23 | 78.20 | 2.610 | 24.548 |
| 350 | 1.550 | 19.94 | 32.39 | 29.59 | 79.30 | 3.004 | 25.058 |
| 400 | 1.550 | 20.15 | 32.68 | 29.83 | 80.03 | 3.402 | 25.455 |
| 450 | 1.550 | 20.30 | 32.88 | 29.99 | 80.53 | 3.804 | 25.784 |
| 500 | 1.550 | 20.41 | 33.03 | 30.11 | 80.90 | 4.207 | 26.068 |
| 600 | 1.550 | 20.55 | 33.22 | 30.27 | 81.39 | 5.019 | 26.559 |
| 700 | 1.550 | 20.63 | 33.34 | 30.36 | 81.68 | 5.834 | 26.990 |

Under 30 K the mesh is too coarse for the few modes that count. By 800 K the strain from warming has passed 1.7% in the mean or 3% in one direction, and a theory of first order gives no value.

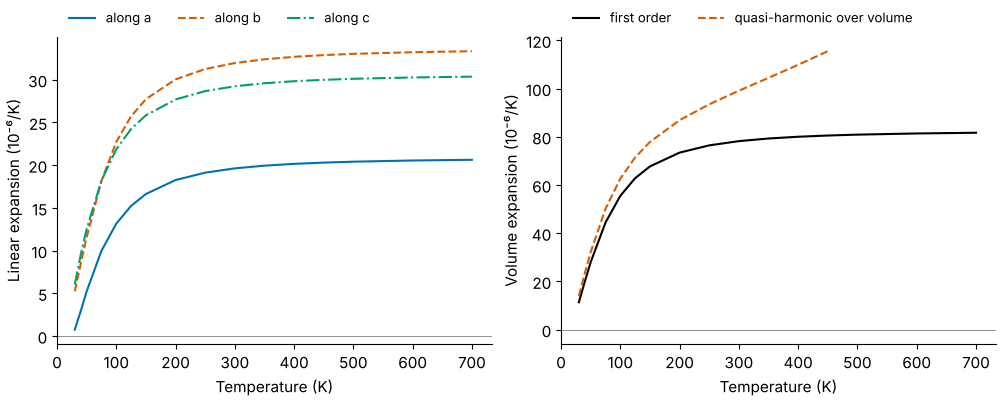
The coefficients of thermal expansion of F2, along the conventional cell's axes to first order (left) and of its volume (right). The first-order curves end before the strain from warming passes 1.7% in the mean or 3% in one direction. The quasi-harmonic curve ends where its least free energy leaves the volumes in the fit, or at 1,000 K.

#### The quasi-harmonic approximation over volume

At each of these volumes the cell's shape and the atoms were relaxed in the static potential, and the phonons were calculated again. Energies are in meV per atom, the static one being measured from the static minimum.

| Change (%) | Volume (Å³/atom) | Static energy | Static pressure (GPa) | Lowest mode (THz) | Mean (THz) | Phonons' free energy at 0 K | 300 K | 600 K | 900 K | In the fit |
| --- | --- | --- | --- | --- | --- | --- | --- | --- | --- | --- |
| −3.5 | 21.405 | 3.18 | 1.355 | 0.19 | 4.863 | 30.17 | −26.56 | −164.16 | −341.57 | yes |
| −2.0 | 21.738 | 1.01 | 0.742 | 0.18 | 4.750 | 29.47 | −28.45 | −167.79 | −346.97 | yes |
| −1.0 | 21.960 | 0.25 | 0.360 | 0.18 | 4.675 | 29.00 | −29.74 | −170.26 | −350.64 | yes |
| 0.0 | 22.182 | 0.00 | 0.000 | 0.17 | 4.603 | 28.56 | −31.01 | −172.69 | −354.27 | yes |
| 1.0 | 22.404 | 0.24 | −0.342 | 0.17 | 4.532 | 28.11 | −32.29 | −175.17 | −357.95 | yes |
| 2.0 | 22.625 | 0.94 | −0.666 | 0.17 | 4.462 | 27.68 | −33.59 | −177.67 | −361.68 | yes |
| 3.5 | 22.958 | 2.80 | −1.119 | 0.16 | 4.357 | 27.03 | −35.64 | −181.63 | −367.58 | yes |
| 5.0 | 23.291 | 5.56 | −1.536 | 0.15 | 4.257 | 26.41 | −37.64 | −185.52 | −373.38 | yes |
| 7.0 | 23.734 | 10.53 | −2.041 | 0.41i | 4.128 | 25.61 | −39.78 | −189.29 | −378.68 | no |
| 9.5 | 24.289 | 18.58 | −2.599 | 0.95i | 3.971 | 24.66 | −42.47 | −194.19 | −385.71 | no |

Modes that are imaginary or under 0.1 THz are left out of the sums, and take their entropy with them. So the fit uses the longest run of volumes round the static one in which a real lowest mode keeps a third of its frequency, the share that is left out changes by under 0.05%, the cell relaxed, and the results lie on smooth curves.

The static energy is fitted by a third-order Birch–Murnaghan curve, which gives the calculated pressures within 0.01 GPa, and the phonons' free energy by a parabola, which misses it at 300 K by at most 0.027 meV per atom. Their sum F is least at the equilibrium volume. There B = V·∂²F/∂V², α = (∂s/∂V)/B with s the entropy, and Cp = Cv + T·V·B·α².

| T (K) | Volume (Å³/atom) | B (GPa) | α volume (10⁻⁶/K) | The same to first order | Cp (J/(K mol of atoms)) |
| --- | --- | --- | --- | --- | --- |
| 0 | 22.3877 | 34.2 | 0.0 | 0.0 | 0.000 |
| 50 | 22.4009 | 34.0 | 32.2 | 28.0 | 8.695 |
| 75 | 22.4240 | 33.6 | 50.1 | 44.4 | 13.722 |
| 100 | 22.4561 | 33.2 | 62.6 | 55.5 | 17.172 |
| 125 | 22.4938 | 32.8 | 71.4 | 62.8 | 19.480 |
| 150 | 22.5362 | 32.4 | 77.9 | 67.7 | 21.058 |
| 200 | 22.6295 | 31.5 | 86.9 | 73.4 | 23.006 |
| 250 | 22.7318 | 30.6 | 93.5 | 76.5 | 24.158 |
| 300 | 22.8416 | 29.6 | 99.1 | 78.2 | 24.956 |
| 350 | 22.9581 | 28.7 | 104.5 | 79.3 | 25.586 |
| 400 | 23.0816 | 27.7 | 109.9 | 80.0 | 26.140 |
| 450 | 23.2117 | 26.7 | 115.5 | 80.5 | 26.666 |

By 500 K the least free energy has left the volumes in the fit, and no value is given.

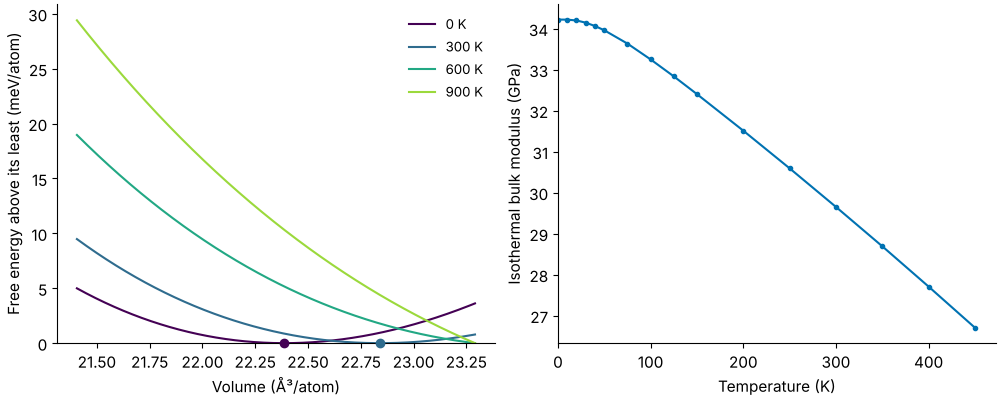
The fitted quasi-harmonic free energy of F2 against volume, each curve measured from its own lowest value, with a dot on each minimum that lies inside the range (left). The bulk modulus is the curvature at the minimum (right).

#### Error bars

The first-order calculation was repeated with a supercell of 864 atoms, a mesh of 12×4×2 and strains of ±1.0%. Its lowest mode is 0.36 THz. At 300 K the two runs give the following.

| Run | α along a (10⁻⁶/K) | along b | along c | α volume | γ = αBV/Cv | Static B (GPa) | Cp (J/(K mol of atoms)) | Entropy (J/(K mol of atoms)) |
| --- | --- | --- | --- | --- | --- | --- | --- | --- |
| Main | 19.63 | 31.95 | 29.23 | 78.20 | 1.55 | 35.09 | 24.55 | 36.26 |
| Repeated | 19.95 | 32.63 | 28.90 | 78.34 | 1.56 | 35.16 | 24.56 | 36.26 |

The fit over volume was repeated without an outer volume.

| Fit | B (GPa) | α volume (10⁻⁶/K) |
| --- | --- | --- |
| All volumes | 29.65 | 99.12 |
| Without the smallest | 29.44 | 100.03 |
| Without the largest | 29.68 | 99.21 |

The potential was tested against r²SCAN+rVV10 in a cell of 54 atoms of F2, at rest and with every atom moved at random by about 0.06 Å along each axis, one way and then the opposite way. The part of the forces that changes sign is harmonic, and the part that keeps its sign is anharmonic.

| Part | DFT's rms force (eV/Å) | The potential's over DFT's, by least squares | Rms miss |
| --- | --- | --- | --- |
| Harmonic | 0.2162 | 0.98 | 4% |
| Anharmonic | 0.0305 | 0.99 | 15% |

Scaling each set of constants to match DFT gives a further row. The expansion goes as the cubic constants over the square of the harmonic ones, γ as their plain ratio, B as the harmonic ones, and the entropy as −1.5R times their logarithm.

| Value | Source | Arithmetic | Change |
| --- | --- | --- | --- |
| Volume expansion, first order (10⁻⁶/K) | supercell, mesh and strain | 78.34 − 78.20 | 0.14 |
| Volume expansion, first order (10⁻⁶/K) | the two theories | 99.12 − 78.20 | 20.92 |
| Volume expansion, first order (10⁻⁶/K) | the potential against DFT | 78.20 × (0.98²/0.99 − 1) | −2.34 |
| Volume expansion, quasi-harmonic over volume (10⁻⁶/K) | the two theories | 78.20 − 99.12 | −20.92 |
| Volume expansion, quasi-harmonic over volume (10⁻⁶/K) | the fit's range | 100.03 − 99.12 | 0.91 |
| Volume expansion, quasi-harmonic over volume (10⁻⁶/K) | the potential against DFT | 99.12 × (0.98²/0.99 − 1) | −2.96 |
| Grüneisen parameter, αBV/Cv | supercell, mesh and strain | 1.56 − 1.55 | 0.01 |
| Grüneisen parameter, αBV/Cv | the two theories | 20.92 × 0.0198, which is BV/Cv in 10⁶ K | 0.41 |
| Grüneisen parameter, αBV/Cv | the potential against DFT | 1.55 × (0.98/0.99 − 1) | −0.02 |
| Cp (J/(K mol of atoms)) | supercell, mesh and strain | 24.56 − 24.55 | 0.01 |
| Cp (J/(K mol of atoms)) | the expansion's bar | 2 × 21.05/78.20 × 0.90, which is Cp − Cv | 0.48 |
| Vibrational entropy (J/(K mol of atoms)) | supercell, mesh and strain | 36.26 − 36.26 | 0.00 |
| Vibrational entropy (J/(K mol of atoms)) | the potential against DFT | 1.5R × ln 0.98 | −0.25 |
| Static bulk modulus (GPa) | supercell, mesh and strain | 35.16 − 35.09 | 0.07 |
| Static bulk modulus (GPa) | the potential against DFT | 35.09 × (1/0.98 − 1) | 0.72 |
| Bulk modulus, quasi-harmonic over volume (GPa) | the fit's range | 29.44 − 29.65 | −0.21 |
| Bulk modulus, quasi-harmonic over volume (GPa) | the potential against DFT | 29.65 × (1/0.98 − 1) | 0.61 |

A value's bar is the root of the sum of the squares of its changes, and at least one in the last place that is printed.

### The polymorph's values

| At 300 K | Value | Error bar | The bar covers |
| --- | --- | --- | --- |
| Volume expansion, first order (10⁻⁶/K) | 78.2 | ±21.1 | supercell, mesh and strain; the two theories; the potential against DFT |
| Volume expansion, quasi-harmonic over volume (10⁻⁶/K) | 99.1 | ±21.1 | the two theories; the fit's range; the potential against DFT |
| Grüneisen parameter, αBV/Cv | 1.55 | ±0.41 | supercell, mesh and strain; the two theories; the potential against DFT |
| Cp (J/(K mol of atoms)) | 24.55 | ±0.48 | supercell, mesh and strain; the expansion's bar |
| Vibrational entropy (J/(K mol of atoms)) | 36.26 | ±0.25 | supercell, mesh and strain; the potential against DFT |
| Static bulk modulus (GPa) | 35.1 | ±0.7 | supercell, mesh and strain; the potential against DFT |
| Bulk modulus, quasi-harmonic over volume (GPa) | 29.6 | ±0.6 | the fit's range; the potential against DFT |
| Cp (J/(g K)) | 0.467 | ±0.009 | supercell, mesh and strain; the expansion's bar |
| Debye temperature of the hot limit, from the mean square frequency (K) | 315 | not calculated | nothing |

The linear expansion of F2 at 300 K, to first order and in 10⁻⁶/K, is:

| Run | Along a | Along b | Along c | Least principal value | Middle | Greatest |
| --- | --- | --- | --- | --- | --- | --- |
| Main | 19.6 | 32.0 | 29.2 | 15.4 | 30.8 | 32.0 |
| Repeated with other settings | 19.9 | 32.6 | 28.9 | 14.4 | 31.3 | 32.6 |

As a test, six supercells were drawn from the harmonic phonons' own distribution of displacements, with zero-point motion. This is the rms force that the harmonic constants miss in them, as a share of the whole, at the first of 100, 300 and 600 K where it passes 40%. The test's supercell is smaller than the phonons', and has harmonic constants of its own. A large share need not shift an element's mean frequency much.

| T (K) | All atoms of F2 | F | Na | Sr | Te |
| --- | --- | --- | --- | --- | --- |
| 300 | 60% | 71% | 66% | 26% | 32% |

No bar covers anharmonicity beyond the quasi-harmonic level or the functional's error. The test against DFT enters only as overall ratios of the forces in a fixed cell, and strains nothing, so the potential's error can be far over these bars, most of all in the bulk modulus. In F2 60% of the rms force at 300 K isn't harmonic, so its values at that temperature and above are rough. No separate long-range electric term is added to the phonons, so the splitting of longitudinal from transverse optical modes is missing at Γ and rough near it. Values above room temperature assume that the phase survives.

## Thermal conductivity of the lattice of polymorph F2

The phonons here are calculated in the learned interatomic potential that was used for the structure search.

Phonons carry heat in two ways. Each mode travels as a particle until it is scattered, which gives κ = Σ c·v·v·τ/V from its heat capacity c, group velocity v and lifetime τ. Where branches lie closer together than their widths, heat also passes between them like a wave. That second part, the coherence, comes from the terms of the Green–Kubo formula that join two different branches at one wave vector, each weighted by a Lorentzian of their difference in frequency with the sum of their widths. It is negligible in simple crystals, but its share grows with temperature, and it can dominate in large or soft cells. Both need the modes' widths, and so the cubic part of the energy.

Polymorph F2's values are those of ordering F2-1 (Pm, 54 atoms) alone. It stands for 100% of the weight at 300 K, which is its own and that of any other orderings that weren't calculated and are assigned to it. It is periodic, so disorder among the sites isn't included.

### Polymorph F2

The structure (54 atoms in the primitive cell) is at rest in the potential, and its harmonic constants come from a supercell of 1782 atoms.

#### How anharmonic it is

Six supercells were drawn at each temperature from the harmonic phonons' own distribution of displacements, with zero-point motion and without modes under 0.3 THz. The measure is the rms of the force that the harmonic constants miss, over the rms of the whole force. The test's supercell is smaller than the phonons', and has harmonic constants of its own. Perturbation theory is taken here to be rough where that passes 0.4.

| T (K) | All atoms | F | Na | Sr | Te |
| --- | --- | --- | --- | --- | --- |
| 100 | 0.215 | 0.241 | 0.233 | 0.174 | 0.168 |
| 300 | 0.599 | 0.709 | 0.662 | 0.261 | 0.317 |
| 600 | 0.551 | 0.594 | 0.603 | 0.346 | 0.492 |

#### Third-order force constants

Each atom of the primitive cell was moved by ±0.03 Å along each axis, together with each atom within 6.23 Å of it, in a supercell of 162 atoms. That took 90,504 supercells. From the force F on a third atom, Φ = −[F(+,+) − F(+,−) − F(−,+) + F(−,−)]/(4h²), where h is the step. The constants were kept for the 61,062 ordered sets of three atoms, the first in the primitive cell, that all lie within that range of one another. They should not depend on the order of the three, and averaging over the orders changed them by 2.20%. They should also sum to zero over any one atom, since moving the whole crystal costs nothing. The cut-off breaks that rule slightly, and restoring it changed them by 1.34%.

#### Widths

A mode decays into two others, or merges with one, at a rate given by the golden rule, and its width is that rate over 2π. The sum runs over a mesh of 90 wave vectors, of which 30 are distinct, with tetrahedra for the conservation of energy. Natural isotopes add a width that doesn't depend on temperature. Widths here are full widths in THz, and a lifetime is τ = 1/(2π × width). These are the optical modes at Γ. The rule fails for a mode that is wider than its frequency, and overstates the isotopes' width in a flat branch. No separate long-range electric term is added to the phonons, so the splitting of longitudinal from transverse optical modes is missing at Γ and rough near it.

| Mode | THz | Width at 100 K | 300 K | 600 K | From isotopes | Lifetime at 300 K (ps) |
| --- | --- | --- | --- | --- | --- | --- |
| 4 | 0.95 | 0.0080 | 0.0297 | 0.0607 | 0.0000 | 5.36 |
| 5 | 0.98 | 0.0328 | 0.1092 | 0.2207 | 0.0000 | 1.46 |
| 6 | 1.11 | 0.0071 | 0.0253 | 0.0516 | 0.0000 | 6.27 |
| 7 | 1.11 | 0.0088 | 0.0307 | 0.0624 | 0.0000 | 5.18 |
| 8 | 1.30 | 0.0305 | 0.1079 | 0.2196 | 0.0001 | 1.47 |
| 9 | 1.46 | 0.0137 | 0.0517 | 0.1062 | 0.0002 | 3.07 |
| 10 | 1.49 | 0.0131 | 0.0478 | 0.0976 | 0.0004 | 3.30 |
| 11 | 1.50 | 0.0661 | 0.2281 | 0.4631 | 0.0001 | 0.697 |
| 12 | 1.64 | 0.0434 | 0.1523 | 0.3099 | 0.0002 | 1.04 |
| 13 | 1.69 | 0.0339 | 0.1199 | 0.2437 | 0.0004 | 1.32 |
| 14 | 1.71 | 0.0210 | 0.0755 | 0.1539 | 0.0005 | 2.09 |
| 15 | 1.76 | 0.0198 | 0.0713 | 0.1452 | 0.0004 | 2.22 |
| 16 | 1.76 | 0.0157 | 0.0592 | 0.1215 | 0.0003 | 2.67 |
| 17 | 1.82 | 0.0405 | 0.1439 | 0.2931 | 0.0005 | 1.10 |
| 18 | 1.83 | 0.0145 | 0.0569 | 0.1172 | 0.0004 | 2.78 |
| 19 | 1.90 | 0.0284 | 0.1038 | 0.2119 | 0.0008 | 1.52 |
| 20 | 1.91 | 0.0208 | 0.0789 | 0.1616 | 0.0008 | 2.00 |
| 21 | 1.98 | 0.0276 | 0.1042 | 0.2141 | 0.0013 | 1.51 |
| 22 | 2.07 | 0.0167 | 0.0628 | 0.1290 | 0.0009 | 2.50 |
| 23 | 2.08 | 0.0284 | 0.0966 | 0.1956 | 0.0006 | 1.64 |
| 24 | 2.17 | 0.0116 | 0.0398 | 0.0807 | 0.0004 | 3.95 |
| 25 | 2.22 | 0.0149 | 0.0596 | 0.1232 | 0.0005 | 2.65 |
| 26 | 2.25 | 0.0195 | 0.0738 | 0.1515 | 0.0008 | 2.13 |
| 27 | 2.26 | 0.0221 | 0.0778 | 0.1582 | 0.0006 | 2.03 |
| 28 | 2.28 | 0.0264 | 0.0966 | 0.1977 | 0.0009 | 1.63 |
| 29 | 2.31 | 0.0098 | 0.0358 | 0.0732 | 0.0013 | 4.29 |
| 30 | 2.35 | 0.0273 | 0.0995 | 0.2036 | 0.0011 | 1.58 |
| 31 | 2.38 | 0.0164 | 0.0626 | 0.1286 | 0.0015 | 2.48 |
| 32 | 2.44 | 0.0197 | 0.0705 | 0.1438 | 0.0009 | 2.23 |
| 33 | 2.51 | 0.0257 | 0.0892 | 0.1813 | 0.0015 | 1.75 |
| 34 | 2.54 | 0.0161 | 0.0591 | 0.1209 | 0.0014 | 2.63 |
| 35 | 2.58 | 0.0256 | 0.0898 | 0.1830 | 0.0026 | 1.72 |
| 36 | 2.61 | 0.0112 | 0.0398 | 0.0811 | 0.0010 | 3.91 |
| 37 | 2.63 | 0.0158 | 0.0585 | 0.1197 | 0.0022 | 2.62 |
| 38 | 2.65 | 0.0297 | 0.1037 | 0.2111 | 0.0042 | 1.48 |
| 39 | 2.72 | 0.0164 | 0.0576 | 0.1173 | 0.0009 | 2.72 |
| 40 | 2.77 | 0.0147 | 0.0532 | 0.1087 | 0.0026 | 2.85 |
| 41 | 2.87 | 0.0132 | 0.0469 | 0.0957 | 0.0026 | 3.21 |
| 42 | 2.90 | 0.0256 | 0.0939 | 0.1921 | 0.0009 | 1.68 |
| 43 | 2.97 | 0.0634 | 0.2013 | 0.4055 | 0.0006 | 0.788 |
| 44 | 2.99 | 0.0412 | 0.1384 | 0.2803 | 0.0011 | 1.14 |
| 45 | 3.10 | 0.0392 | 0.1271 | 0.2566 | 0.0005 | 1.25 |
| 46 | 3.12 | 0.1541 | 0.4806 | 0.9659 | 0.0002 | 0.331 |
| 47 | 3.16 | 0.0356 | 0.1201 | 0.2433 | 0.0002 | 1.32 |
| 48 | 3.19 | 0.0347 | 0.1166 | 0.2362 | 0.0002 | 1.36 |
| 49 | 3.19 | 0.0271 | 0.0943 | 0.1918 | 0.0001 | 1.69 |
| 50 | 3.23 | 0.0328 | 0.1113 | 0.2256 | 0.0001 | 1.43 |
| 51 | 3.30 | 0.2457 | 0.7525 | 1.5094 | 0.0001 | 0.211 |
| 52 | 3.31 | 0.0654 | 0.2102 | 0.4240 | 0.0004 | 0.756 |
| 53 | 3.32 | 0.0724 | 0.2263 | 0.4550 | 0.0003 | 0.702 |
| 54 | 3.33 | 0.0428 | 0.1444 | 0.2927 | 0.0001 | 1.10 |
| 55 | 3.34 | 0.0559 | 0.1792 | 0.3613 | 0.0003 | 0.887 |
| 56 | 3.38 | 0.1683 | 0.5140 | 1.0308 | 0.0003 | 0.309 |
| 57 | 3.47 | 0.0416 | 0.1355 | 0.2737 | 0.0004 | 1.17 |
| 58 | 3.47 | 0.0211 | 0.0688 | 0.1390 | 0.0009 | 2.28 |
| 59 | 3.50 | 0.0347 | 0.1186 | 0.2408 | 0.0004 | 1.34 |
| 60 | 3.50 | 0.0664 | 0.2050 | 0.4116 | 0.0002 | 0.775 |
| 61 | 3.51 | 0.0174 | 0.0589 | 0.1193 | 0.0005 | 2.68 |
| 62 | 3.53 | 0.0357 | 0.1199 | 0.2429 | 0.0001 | 1.33 |
| 63 | 3.57 | 0.0165 | 0.0548 | 0.1109 | 0.0005 | 2.88 |
| 64 | 3.58 | 0.0232 | 0.0768 | 0.1554 | 0.0005 | 2.06 |
| 65 | 3.62 | 0.0251 | 0.0832 | 0.1685 | 0.0006 | 1.90 |
| 66 | 3.69 | 0.0520 | 0.1611 | 0.3236 | 0.0009 | 0.983 |
| 67 | 3.71 | 0.0218 | 0.0744 | 0.1511 | 0.0003 | 2.13 |
| 68 | 3.75 | 0.0134 | 0.0432 | 0.0870 | 0.0007 | 3.63 |
| 69 | 3.78 | 0.0197 | 0.0645 | 0.1304 | 0.0002 | 2.46 |
| 70 | 3.80 | 0.0243 | 0.0815 | 0.1652 | 0.0002 | 1.95 |
| 71 | 3.83 | 0.0618 | 0.1889 | 0.3791 | 0.0001 | 0.842 |
| 72 | 3.87 | 0.0345 | 0.1114 | 0.2249 | 0.0003 | 1.42 |
| 73 | 3.92 | 0.0433 | 0.1365 | 0.2748 | 0.0001 | 1.17 |
| 74 | 3.93 | 0.0296 | 0.0947 | 0.1910 | 0.0001 | 1.68 |
| 75 | 3.93 | 0.0348 | 0.1055 | 0.2116 | 0.0014 | 1.49 |
| 76 | 3.96 | 0.0308 | 0.0954 | 0.1916 | 0.0003 | 1.66 |
| 77 | 3.98 | 0.0374 | 0.1206 | 0.2433 | 0.0003 | 1.32 |
| 78 | 3.99 | 0.0159 | 0.0475 | 0.0950 | 0.0021 | 3.21 |
| 79 | 4.03 | 0.0331 | 0.1044 | 0.2102 | 0.0000 | 1.52 |
| 80 | 4.05 | 0.0399 | 0.1231 | 0.2473 | 0.0001 | 1.29 |
| 81 | 4.08 | 0.0395 | 0.1233 | 0.2480 | 0.0001 | 1.29 |
| 82 | 4.11 | 0.0674 | 0.2021 | 0.4047 | 0.0000 | 0.787 |
| 83 | 4.14 | 0.0428 | 0.1292 | 0.2590 | 0.0003 | 1.23 |
| 84 | 4.18 | 0.0413 | 0.1270 | 0.2551 | 0.0002 | 1.25 |
| 85 | 4.19 | 0.0646 | 0.1956 | 0.3922 | 0.0000 | 0.814 |
| 86 | 4.19 | 0.0417 | 0.1350 | 0.2725 | 0.0002 | 1.18 |
| 87 | 4.25 | 0.0517 | 0.1563 | 0.3132 | 0.0000 | 1.02 |
| 88 | 4.26 | 0.0381 | 0.1190 | 0.2395 | 0.0001 | 1.34 |
| 89 | 4.28 | 0.0379 | 0.1162 | 0.2333 | 0.0000 | 1.37 |
| 90 | 4.31 | 0.0789 | 0.2458 | 0.4944 | 0.0003 | 0.647 |
| 91 | 4.35 | 0.0431 | 0.1327 | 0.2666 | 0.0005 | 1.19 |
| 92 | 4.40 | 0.0543 | 0.1656 | 0.3323 | 0.0003 | 0.959 |
| 93 | 4.47 | 0.0481 | 0.1436 | 0.2875 | 0.0000 | 1.11 |
| 94 | 4.55 | 0.0529 | 0.1647 | 0.3312 | 0.0001 | 0.966 |
| 95 | 4.56 | 0.0500 | 0.1475 | 0.2949 | 0.0000 | 1.08 |
| 96 | 4.59 | 0.0555 | 0.1749 | 0.3524 | 0.0001 | 0.910 |
| 97 | 4.60 | 0.0617 | 0.1930 | 0.3886 | 0.0001 | 0.824 |
| 98 | 4.68 | 0.0609 | 0.1924 | 0.3877 | 0.0002 | 0.826 |
| 99 | 4.77 | 0.0543 | 0.1741 | 0.3513 | 0.0003 | 0.913 |
| 100 | 4.92 | 0.0715 | 0.2197 | 0.4412 | 0.0001 | 0.724 |
| 101 | 5.02 | 0.0880 | 0.2624 | 0.5252 | 0.0001 | 0.607 |
| 102 | 5.22 | 0.0595 | 0.1831 | 0.3679 | 0.0000 | 0.869 |
| 103 | 5.25 | 0.0392 | 0.1132 | 0.2258 | 0.0000 | 1.41 |
| 104 | 5.29 | 0.1077 | 0.3130 | 0.6250 | 0.0000 | 0.508 |
| 105 | 5.36 | 0.0441 | 0.1240 | 0.2467 | 0.0000 | 1.28 |
| 106 | 5.38 | 0.0434 | 0.1326 | 0.2663 | 0.0000 | 1.20 |
| 107 | 5.40 | 0.1016 | 0.2990 | 0.5978 | 0.0000 | 0.532 |
| 108 | 5.49 | 0.0830 | 0.2590 | 0.5213 | 0.0000 | 0.614 |
| 109 | 5.54 | 0.0349 | 0.1049 | 0.2102 | 0.0000 | 1.52 |
| 110 | 5.60 | 0.1421 | 0.4213 | 0.8431 | 0.0001 | 0.378 |
| 111 | 5.62 | 0.0818 | 0.2425 | 0.4852 | 0.0000 | 0.656 |
| 112 | 5.66 | 0.0958 | 0.2887 | 0.5788 | 0.0000 | 0.551 |
| 113 | 5.67 | 0.0537 | 0.1475 | 0.2926 | 0.0000 | 1.08 |
| 114 | 5.74 | 0.0476 | 0.1311 | 0.2602 | 0.0000 | 1.21 |
| 115 | 5.79 | 0.0505 | 0.1373 | 0.2719 | 0.0000 | 1.16 |
| 116 | 5.80 | 0.0534 | 0.1472 | 0.2920 | 0.0000 | 1.08 |
| 117 | 5.81 | 0.0742 | 0.2172 | 0.4340 | 0.0000 | 0.733 |
| 118 | 5.88 | 0.0829 | 0.2470 | 0.4946 | 0.0000 | 0.644 |
| 119 | 5.95 | 0.0527 | 0.1439 | 0.2852 | 0.0000 | 1.11 |
| 120 | 5.95 | 0.0523 | 0.1456 | 0.2893 | 0.0000 | 1.09 |
| 121 | 6.02 | 0.2004 | 0.5731 | 1.1422 | 0.0000 | 0.278 |
| 122 | 6.15 | 0.1026 | 0.3002 | 0.5999 | 0.0000 | 0.530 |
| 123 | 6.18 | 0.1148 | 0.3243 | 0.6455 | 0.0000 | 0.491 |
| 124 | 6.30 | 0.0803 | 0.2329 | 0.4650 | 0.0000 | 0.683 |
| 125 | 6.41 | 0.1161 | 0.3419 | 0.6838 | 0.0000 | 0.466 |
| 126 | 6.47 | 0.0888 | 0.2456 | 0.4876 | 0.0000 | 0.648 |
| 127 | 6.55 | 0.0805 | 0.2347 | 0.4690 | 0.0000 | 0.678 |
| 128 | 6.60 | 0.1409 | 0.3852 | 0.7636 | 0.0000 | 0.413 |
| 129 | 6.64 | 0.0879 | 0.2494 | 0.4966 | 0.0000 | 0.638 |
| 130 | 6.87 | 0.1162 | 0.3315 | 0.6604 | 0.0000 | 0.480 |
| 131 | 6.96 | 0.1036 | 0.2880 | 0.5720 | 0.0000 | 0.553 |
| 132 | 6.98 | 0.0763 | 0.2133 | 0.4241 | 0.0000 | 0.746 |
| 133 | 7.00 | 0.1593 | 0.4184 | 0.8252 | 0.0000 | 0.380 |
| 134 | 7.12 | 0.1028 | 0.2838 | 0.5633 | 0.0000 | 0.561 |
| 135 | 7.18 | 0.0798 | 0.2195 | 0.4355 | 0.0000 | 0.725 |
| 136 | 7.19 | 0.0936 | 0.2570 | 0.5101 | 0.0002 | 0.619 |
| 137 | 7.36 | 0.1256 | 0.3360 | 0.6642 | 0.0000 | 0.474 |
| 138 | 7.38 | 0.1504 | 0.3886 | 0.7647 | 0.0000 | 0.410 |
| 139 | 7.41 | 0.1360 | 0.3524 | 0.6939 | 0.0000 | 0.452 |
| 140 | 7.42 | 0.1336 | 0.3470 | 0.6833 | 0.0000 | 0.459 |
| 141 | 7.44 | 0.1200 | 0.3196 | 0.6316 | 0.0000 | 0.498 |
| 142 | 7.49 | 0.2136 | 0.5560 | 1.0953 | 0.0000 | 0.286 |
| 143 | 7.49 | 0.2188 | 0.5690 | 1.1208 | 0.0000 | 0.280 |
| 144 | 7.50 | 0.2003 | 0.5159 | 1.0148 | 0.0000 | 0.309 |
| 145 | 7.51 | 0.1999 | 0.5195 | 1.0231 | 0.0000 | 0.306 |
| 146 | 7.58 | 0.1305 | 0.3422 | 0.6748 | 0.0000 | 0.465 |
| 147 | 7.67 | 0.0975 | 0.2574 | 0.5080 | 0.0000 | 0.618 |
| 148 | 7.78 | 0.1366 | 0.3632 | 0.7175 | 0.0000 | 0.438 |
| 149 | 7.84 | 0.1237 | 0.3241 | 0.6390 | 0.0000 | 0.491 |
| 150 | 7.89 | 0.1614 | 0.4146 | 0.8153 | 0.0000 | 0.384 |
| 151 | 8.18 | 0.2186 | 0.5850 | 1.1565 | 0.0000 | 0.272 |
| 152 | 8.32 | 0.0916 | 0.2366 | 0.4658 | 0.0000 | 0.673 |
| 153 | 8.53 | 0.0836 | 0.2092 | 0.4101 | 0.0000 | 0.761 |
| 154 | 8.56 | 0.0845 | 0.2132 | 0.4182 | 0.0000 | 0.746 |
| 155 | 8.69 | 0.0985 | 0.2475 | 0.4853 | 0.0000 | 0.643 |
| 156 | 8.90 | 0.1145 | 0.2856 | 0.5592 | 0.0000 | 0.557 |
| 157 | 8.96 | 0.1285 | 0.3202 | 0.6268 | 0.0000 | 0.497 |
| 158 | 9.06 | 0.1205 | 0.2992 | 0.5855 | 0.0000 | 0.532 |
| 159 | 9.27 | 0.1083 | 0.2661 | 0.5199 | 0.0002 | 0.598 |
| 160 | 9.68 | 0.0444 | 0.1075 | 0.2096 | 0.0005 | 1.47 |
| 161 | 9.88 | 0.1341 | 0.3211 | 0.6249 | 0.0000 | 0.496 |
| 162 | 9.99 | 0.1797 | 0.4306 | 0.8380 | 0.0000 | 0.370 |

Over the whole mesh at 300 K, with the branches numbered by frequency and the means weighted by heat capacity:

| Branch | Mean THz | Heat capacity (kJ/(m³ K)) | Mean speed (km/s) | Mean width (THz) | Particle conductivity (mW/(m K)) |
| --- | --- | --- | --- | --- | --- |
| 1 | 1.09 | 11.4 | 1.284 | 0.1411 | 38.8 |
| 2 | 1.17 | 11.4 | 1.297 | 0.1974 | 44.0 |
| 3 | 1.27 | 11.4 | 1.097 | 0.1434 | 24.5 |
| 4 | 1.37 | 11.5 | 0.933 | 0.0763 | 15.1 |
| 5 | 1.45 | 11.5 | 0.958 | 0.0861 | 13.9 |
| 6 | 1.53 | 11.5 | 0.837 | 0.1080 | 8.0 |
| 7 | 1.59 | 11.5 | 0.843 | 0.0951 | 8.1 |
| 8 | 1.64 | 11.5 | 0.767 | 0.0913 | 5.5 |
| 9 | 1.69 | 11.5 | 0.721 | 0.0884 | 7.2 |
| 10 | 1.74 | 11.5 | 0.642 | 0.0915 | 3.6 |
| 11 | 1.79 | 11.4 | 0.691 | 0.0884 | 5.3 |
| 12 | 1.84 | 11.4 | 0.563 | 0.1048 | 3.1 |
| 13 | 1.89 | 11.4 | 0.676 | 0.0962 | 5.0 |
| 14 | 1.93 | 11.4 | 0.633 | 0.0971 | 4.5 |
| 15 | 1.98 | 11.4 | 0.518 | 0.0933 | 2.1 |
| 16 | 2.02 | 11.4 | 0.553 | 0.0775 | 3.1 |
| 17 | 2.06 | 11.4 | 0.469 | 0.0915 | 2.0 |
| 18 | 2.10 | 11.4 | 0.496 | 0.0818 | 2.5 |
| 19 | 2.13 | 11.4 | 0.494 | 0.0880 | 2.5 |
| 20 | 2.17 | 11.4 | 0.510 | 0.0881 | 2.7 |
| 21 | 2.20 | 11.4 | 0.488 | 0.0955 | 2.2 |
| 22 | 2.22 | 11.4 | 0.495 | 0.0988 | 2.2 |
| 23 | 2.26 | 11.4 | 0.474 | 0.1032 | 2.0 |
| 24 | 2.29 | 11.4 | 0.481 | 0.1060 | 1.9 |
| 25 | 2.33 | 11.4 | 0.376 | 0.1063 | 1.3 |
| 26 | 2.37 | 11.4 | 0.389 | 0.1110 | 1.4 |
| 27 | 2.40 | 11.4 | 0.298 | 0.1026 | 0.8 |
| 28 | 2.43 | 11.4 | 0.270 | 0.0927 | 0.8 |
| 29 | 2.46 | 11.4 | 0.285 | 0.0934 | 0.8 |
| 30 | 2.49 | 11.4 | 0.316 | 0.0913 | 0.9 |
| 31 | 2.52 | 11.4 | 0.287 | 0.0897 | 0.9 |
| 32 | 2.55 | 11.4 | 0.203 | 0.0913 | 0.4 |
| 33 | 2.58 | 11.4 | 0.179 | 0.0861 | 0.3 |
| 34 | 2.61 | 11.4 | 0.169 | 0.0851 | 0.3 |
| 35 | 2.63 | 11.4 | 0.218 | 0.0897 | 0.5 |
| 36 | 2.65 | 11.4 | 0.221 | 0.0959 | 0.5 |
| 37 | 2.68 | 11.4 | 0.264 | 0.1133 | 1.3 |
| 38 | 2.72 | 11.3 | 0.252 | 0.1202 | 1.1 |
| 39 | 2.76 | 11.3 | 0.272 | 0.1181 | 0.6 |
| 40 | 2.79 | 11.3 | 0.226 | 0.1365 | 0.4 |
| 41 | 2.84 | 11.3 | 0.230 | 0.1543 | 0.4 |
| 42 | 2.89 | 11.3 | 0.249 | 0.1289 | 0.5 |
| 43 | 2.93 | 11.3 | 0.305 | 0.1518 | 0.7 |
| 44 | 2.98 | 11.3 | 0.256 | 0.1219 | 0.6 |
| 45 | 3.01 | 11.3 | 0.290 | 0.1324 | 0.5 |
| 46 | 3.05 | 11.3 | 0.232 | 0.1540 | 0.3 |
| 47 | 3.09 | 11.3 | 0.248 | 0.1328 | 0.4 |
| 48 | 3.12 | 11.3 | 0.299 | 0.1223 | 0.6 |
| 49 | 3.15 | 11.3 | 0.227 | 0.1202 | 0.3 |
| 50 | 3.19 | 11.3 | 0.206 | 0.1648 | 0.3 |
| 51 | 3.23 | 11.3 | 0.242 | 0.1597 | 0.4 |
| 52 | 3.26 | 11.3 | 0.267 | 0.1350 | 0.4 |
| 53 | 3.29 | 11.3 | 0.276 | 0.1501 | 0.4 |
| 54 | 3.32 | 11.3 | 0.302 | 0.1671 | 0.5 |
| 55 | 3.34 | 11.3 | 0.316 | 0.1634 | 0.6 |
| 56 | 3.37 | 11.3 | 0.289 | 0.1484 | 0.5 |
| 57 | 3.40 | 11.2 | 0.286 | 0.1883 | 0.5 |
| 58 | 3.42 | 11.2 | 0.268 | 0.1481 | 0.5 |
| 59 | 3.45 | 11.2 | 0.257 | 0.1514 | 0.7 |
| 60 | 3.48 | 11.2 | 0.215 | 0.1643 | 0.3 |
| 61 | 3.51 | 11.2 | 0.189 | 0.1388 | 0.2 |
| 62 | 3.54 | 11.2 | 0.256 | 0.1693 | 0.5 |
| 63 | 3.58 | 11.2 | 0.217 | 0.1296 | 0.3 |
| 64 | 3.61 | 11.2 | 0.261 | 0.1475 | 0.4 |
| 65 | 3.63 | 11.2 | 0.259 | 0.1583 | 0.4 |
| 66 | 3.67 | 11.2 | 0.323 | 0.1175 | 0.8 |
| 67 | 3.70 | 11.2 | 0.432 | 0.1168 | 1.8 |
| 68 | 3.73 | 11.2 | 0.238 | 0.1410 | 0.4 |
| 69 | 3.77 | 11.2 | 0.238 | 0.1340 | 0.3 |
| 70 | 3.80 | 11.2 | 0.242 | 0.1377 | 0.4 |
| 71 | 3.83 | 11.2 | 0.226 | 0.1354 | 0.3 |
| 72 | 3.86 | 11.2 | 0.230 | 0.1380 | 0.3 |
| 73 | 3.89 | 11.2 | 0.217 | 0.1347 | 0.3 |
| 74 | 3.92 | 11.2 | 0.249 | 0.1269 | 0.4 |
| 75 | 3.96 | 11.1 | 0.300 | 0.1235 | 0.7 |
| 76 | 3.99 | 11.1 | 0.249 | 0.1175 | 0.4 |
| 77 | 4.02 | 11.1 | 0.291 | 0.1204 | 0.6 |
| 78 | 4.05 | 11.1 | 0.271 | 0.1249 | 0.6 |
| 79 | 4.09 | 11.1 | 0.320 | 0.1412 | 0.6 |
| 80 | 4.13 | 11.1 | 0.315 | 0.1444 | 0.5 |
| 81 | 4.16 | 11.1 | 0.306 | 0.1571 | 0.5 |
| 82 | 4.21 | 11.1 | 0.309 | 0.1764 | 0.4 |
| 83 | 4.24 | 11.1 | 0.318 | 0.1703 | 0.4 |
| 84 | 4.28 | 11.1 | 0.410 | 0.1931 | 0.8 |
| 85 | 4.32 | 11.1 | 0.315 | 0.1982 | 0.5 |
| 86 | 4.36 | 11.1 | 0.434 | 0.2105 | 0.9 |
| 87 | 4.41 | 11.1 | 0.443 | 0.2180 | 1.0 |
| 88 | 4.46 | 11.0 | 0.535 | 0.1989 | 1.2 |
| 89 | 4.50 | 11.0 | 0.425 | 0.2076 | 0.7 |
| 90 | 4.54 | 11.0 | 0.362 | 0.2403 | 0.5 |
| 91 | 4.59 | 11.0 | 0.578 | 0.2048 | 1.3 |
| 92 | 4.63 | 11.0 | 0.360 | 0.2030 | 0.5 |
| 93 | 4.69 | 11.0 | 0.393 | 0.2261 | 0.7 |
| 94 | 4.73 | 11.0 | 0.496 | 0.2159 | 1.1 |
| 95 | 4.78 | 11.0 | 0.406 | 0.2104 | 0.7 |
| 96 | 4.84 | 11.0 | 0.410 | 0.2326 | 0.7 |
| 97 | 4.90 | 11.0 | 0.564 | 0.2122 | 1.1 |
| 98 | 4.94 | 10.9 | 0.463 | 0.2431 | 0.7 |
| 99 | 4.99 | 10.9 | 0.525 | 0.2494 | 0.9 |
| 100 | 5.05 | 10.9 | 0.405 | 0.2669 | 0.5 |
| 101 | 5.12 | 10.9 | 0.308 | 0.2803 | 0.3 |
| 102 | 5.18 | 10.9 | 0.291 | 0.2503 | 0.3 |
| 103 | 5.22 | 10.9 | 0.391 | 0.2600 | 0.5 |
| 104 | 5.27 | 10.9 | 0.307 | 0.2568 | 0.3 |
| 105 | 5.30 | 10.9 | 0.260 | 0.2383 | 0.2 |
| 106 | 5.36 | 10.8 | 0.202 | 0.2442 | 0.1 |
| 107 | 5.39 | 10.8 | 0.260 | 0.2481 | 0.2 |
| 108 | 5.44 | 10.8 | 0.216 | 0.2366 | 0.2 |
| 109 | 5.47 | 10.8 | 0.312 | 0.2269 | 0.4 |
| 110 | 5.50 | 10.8 | 0.314 | 0.2809 | 0.3 |
| 111 | 5.54 | 10.8 | 0.314 | 0.2394 | 0.4 |
| 112 | 5.58 | 10.8 | 0.272 | 0.2400 | 0.2 |
| 113 | 5.61 | 10.8 | 0.330 | 0.2139 | 0.4 |
| 114 | 5.65 | 10.8 | 0.307 | 0.2181 | 0.4 |
| 115 | 5.70 | 10.8 | 0.373 | 0.2084 | 0.5 |
| 116 | 5.75 | 10.7 | 0.273 | 0.2445 | 0.2 |
| 117 | 5.79 | 10.7 | 0.273 | 0.2645 | 0.3 |
| 118 | 5.84 | 10.7 | 0.276 | 0.2712 | 0.2 |
| 119 | 5.93 | 10.7 | 0.264 | 0.2494 | 0.2 |
| 120 | 6.01 | 10.7 | 0.312 | 0.3488 | 0.2 |
| 121 | 6.08 | 10.7 | 0.307 | 0.2995 | 0.2 |
| 122 | 6.16 | 10.6 | 0.275 | 0.3513 | 0.2 |
| 123 | 6.21 | 10.6 | 0.304 | 0.3209 | 0.2 |
| 124 | 6.30 | 10.6 | 0.395 | 0.3498 | 0.3 |
| 125 | 6.39 | 10.6 | 0.367 | 0.3702 | 0.2 |
| 126 | 6.47 | 10.5 | 0.417 | 0.2654 | 0.4 |
| 127 | 6.61 | 10.5 | 0.260 | 0.2214 | 0.2 |
| 128 | 6.69 | 10.5 | 0.242 | 0.2277 | 0.2 |
| 129 | 6.76 | 10.5 | 0.268 | 0.2269 | 0.2 |
| 130 | 6.83 | 10.4 | 0.196 | 0.2446 | 0.1 |
| 131 | 6.87 | 10.4 | 0.255 | 0.2089 | 0.2 |
| 132 | 6.92 | 10.4 | 0.310 | 0.2011 | 0.4 |
| 133 | 6.97 | 10.4 | 0.210 | 0.2417 | 0.1 |
| 134 | 7.02 | 10.4 | 0.218 | 0.2433 | 0.2 |
| 135 | 7.07 | 10.4 | 0.274 | 0.2433 | 0.3 |
| 136 | 7.14 | 10.4 | 0.292 | 0.2480 | 0.2 |
| 137 | 7.19 | 10.3 | 0.274 | 0.2508 | 0.2 |
| 138 | 7.24 | 10.3 | 0.276 | 0.2686 | 0.2 |
| 139 | 7.29 | 10.3 | 0.288 | 0.2504 | 0.3 |
| 140 | 7.35 | 10.3 | 0.194 | 0.2641 | 0.1 |
| 141 | 7.39 | 10.3 | 0.244 | 0.2963 | 0.1 |
| 142 | 7.44 | 10.3 | 0.248 | 0.3179 | 0.2 |
| 143 | 7.51 | 10.2 | 0.168 | 0.3590 | 0.1 |
| 144 | 7.55 | 10.2 | 0.195 | 0.3617 | 0.1 |
| 145 | 7.62 | 10.2 | 0.377 | 0.3144 | 0.4 |
| 146 | 7.73 | 10.2 | 0.277 | 0.3421 | 0.2 |
| 147 | 7.80 | 10.1 | 0.345 | 0.3592 | 0.3 |
| 148 | 7.87 | 10.1 | 0.268 | 0.3589 | 0.1 |
| 149 | 7.95 | 10.1 | 0.293 | 0.4122 | 0.2 |
| 150 | 8.05 | 10.1 | 0.426 | 0.4085 | 0.5 |
| 151 | 8.14 | 10.0 | 0.439 | 0.3565 | 0.5 |
| 152 | 8.26 | 10.0 | 0.529 | 0.2998 | 0.7 |
| 153 | 8.40 | 9.9 | 0.364 | 0.2655 | 0.3 |
| 154 | 8.47 | 9.9 | 0.336 | 0.2777 | 0.3 |
| 155 | 8.57 | 9.9 | 0.351 | 0.2665 | 0.3 |
| 156 | 8.65 | 9.9 | 0.365 | 0.2865 | 0.4 |
| 157 | 8.74 | 9.8 | 0.350 | 0.2866 | 0.3 |
| 158 | 8.82 | 9.8 | 0.450 | 0.2958 | 0.7 |
| 159 | 8.95 | 9.7 | 0.682 | 0.3064 | 1.3 |
| 160 | 9.41 | 9.6 | 0.459 | 0.2429 | 0.9 |
| 161 | 9.68 | 9.5 | 0.386 | 0.4143 | 0.3 |
| 162 | 10.41 | 9.2 | 0.641 | 0.2528 | 1.1 |

The heat capacity comes to 1.77 MJ/(m³ K), and the last column to 0.276 W/(m K). The mean mode moves at 0.37 km/s and has a width of 0.19 THz, against a mean spacing between branches of 10.65/162 = 0.066 THz. Weighted by the particle conductivity, the median speed is 1.42 km/s, the median lifetime 2.6 ps and the median mean free path 3.7 nm.

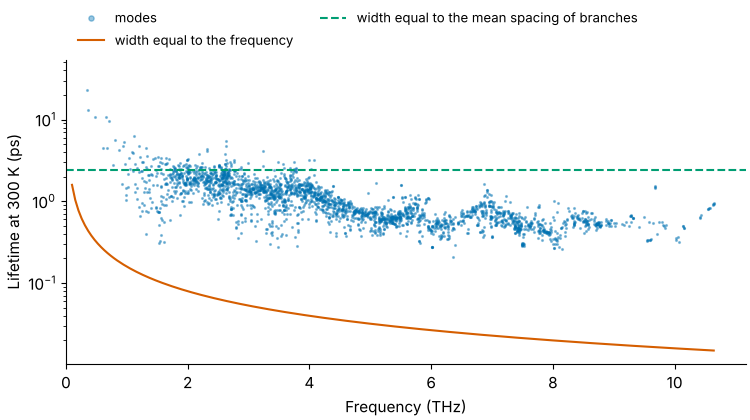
The lifetimes at 300 K of 2,500 modes of F2, picked at random from the mesh's distinct wave vectors. Modes below the dashed line overlap their neighbours, as do some above it where branches crowd. Below the solid line a mode would hardly oscillate, and none of those drawn lies there.

#### The conductivity

Conductivities are in W/(m K). x, y and z are the Cartesian axes in which the conventional cell's unit vectors are a = (−1.000, 0.000, 0.000), b = (0.000, 1.000, 0.000), c = (0.221, 0.000, −0.975).

| T (K) | xx | yy | zz | yz | xz | xy | Mean as particles | Mean between branches | Mean in total | Width ÷ frequency, capped at 100%, mean by heat capacity |
| --- | --- | --- | --- | --- | --- | --- | --- | --- | --- | --- |
| 50 | 2.012 | 3.661 | 1.428 | 0.000 | −0.067 | 0.000 | 2.262 | 0.105 | 2.367 | 0.6% |
| 100 | 1.089 | 1.738 | 0.661 | 0.000 | −0.027 | 0.000 | 0.885 | 0.277 | 1.163 | 1.4% |
| 150 | 0.911 | 1.308 | 0.535 | 0.000 | −0.017 | 0.000 | 0.564 | 0.354 | 0.918 | 2.2% |
| 200 | 0.824 | 1.102 | 0.489 | 0.000 | −0.012 | 0.000 | 0.417 | 0.388 | 0.805 | 2.9% |
| 300 | 0.722 | 0.886 | 0.451 | 0.000 | −0.009 | 0.000 | 0.276 | 0.411 | 0.687 | 4.4% |
| 400 | 0.659 | 0.768 | 0.434 | 0.000 | −0.007 | 0.000 | 0.207 | 0.414 | 0.620 | 5.9% |
| 500 | 0.613 | 0.691 | 0.423 | 0.000 | −0.006 | 0.000 | 0.165 | 0.411 | 0.576 | 7.4% |
| 600 | 0.578 | 0.636 | 0.414 | 0.000 | −0.006 | 0.000 | 0.138 | 0.405 | 0.542 | 8.9% |
| 750 | 0.536 | 0.576 | 0.402 | 0.000 | −0.005 | 0.000 | 0.110 | 0.395 | 0.505 | 11.1% |
| 900 | 0.504 | 0.533 | 0.391 | 0.000 | −0.005 | 0.000 | 0.092 | 0.384 | 0.476 | 13.3% |

At 300 K the principal values are 0.451, 0.723 and 0.886, and the terms between branches give 60% of the mean. From 300 to 600 K the mean goes as T to the power −0.34, where particles with a classical heat capacity would give −1. The value at 50 K hangs on few modes, and is the least sure.

With the heat capacity C, the mean conductivity gives the diffusivity κ/C, which sets how fast a change of temperature spreads, and the effusivity √(κC), which sets how much heat a surface takes up.

| T (K) | κ (W/(m K)) | C (MJ/(m³ K)) | Diffusivity (mm²/s) | Effusivity (W √s/(m² K)) |
| --- | --- | --- | --- | --- |
| 100 | 1.16 | 1.26 | 0.925 | 1210 |
| 300 | 0.687 | 1.77 | 0.388 | 1100 |
| 600 | 0.542 | 1.84 | 0.295 | 1000 |

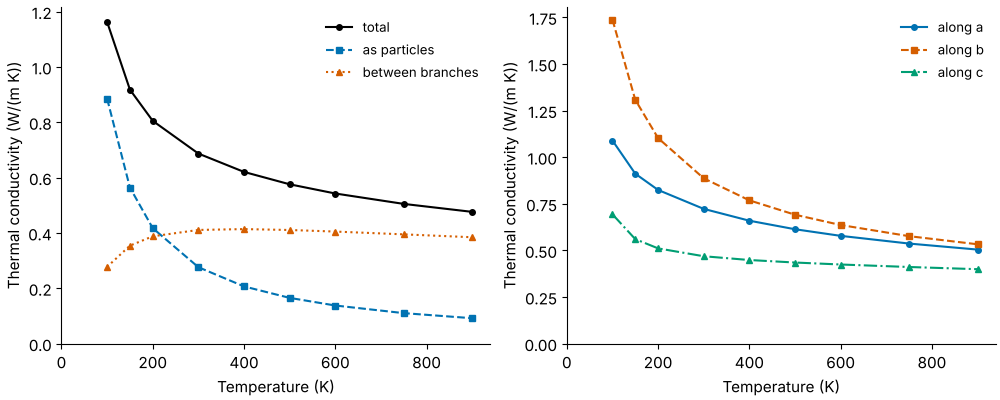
The lattice's thermal conductivity of F2, from the first run (on a mesh, with Lorentzian lines), as the mean over directions with its two parts (left), and in total along the conventional cell's axes (right).

#### Which phonons carry it

| Frequency (THz) | Particle conductivity at 300 K (mW/(m K)) |
| --- | --- |
| 0.00 to 0.53 | 20.5 |
| 0.53 to 1.06 | 93.6 |
| 1.06 to 1.60 | 49.2 |
| 1.60 to 2.13 | 37.3 |
| 2.13 to 2.66 | 19.0 |
| 2.66 to 3.19 | 6.7 |
| 3.19 to 3.73 | 9.3 |
| 3.73 to 4.26 | 7.2 |
| 4.26 to 4.79 | 10.0 |
| 4.79 to 5.32 | 5.0 |
| 5.32 to 5.85 | 3.8 |
| 5.85 to 6.39 | 1.7 |
| 6.39 to 6.92 | 1.7 |
| 6.92 to 7.45 | 2.0 |
| 7.45 to 7.98 | 1.6 |
| 7.98 to 8.51 | 2.1 |
| 8.51 to 9.05 | 2.3 |
| 9.05 to 9.58 | 1.5 |
| 9.58 to 10.11 | 0.4 |
| 10.11 to 10.64 | 1.1 |

| Mean free path up to (nm) | Share of the particle conductivity |
| --- | --- |
| 0.12 | 0.4% |
| 0.24 | 2.8% |
| 0.48 | 10.1% |
| 0.96 | 23.7% |
| 1.9 | 38.3% |
| 3.9 | 50.5% |
| 7.7 | 63.7% |
| 15 | 76.7% |
| 31 | 94.0% |

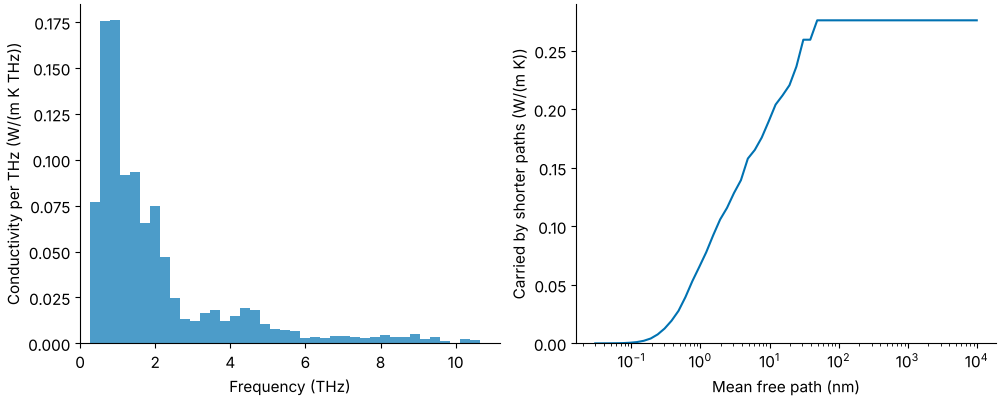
Which phonons of F2 carry the particle part of the conductivity at 300 K, by frequency (left) and accumulated over mean free path (right). Half of it comes from under 1.3 THz, and half from paths shorter than 3.7 nm.

Walls a distance L apart add a rate of about v/L to each mode. This is the mean conductivity with them, taking the terms between branches as unchanged, beside that of an isotopically pure crystal.

| T (K) | Large crystal | L = 10 nm | L = 30 nm | L = 100 nm | L = 1,000 nm | No isotopes |
| --- | --- | --- | --- | --- | --- | --- |
| 100 | 1.16 | 0.644 | 0.809 | 0.972 | 1.13 | 1.17 |
| 300 | 0.687 | 0.594 | 0.636 | 0.666 | 0.684 | 0.688 |
| 600 | 0.542 | 0.511 | 0.527 | 0.537 | 0.542 | 0.543 |

#### Convergence

At 300 K, as means over directions in W/(m K):

| Run | Wave vectors | Range of the constants (Å) | As particles | Between branches | Total |
| --- | --- | --- | --- | --- | --- |
| Main | 90 | 6.23 | 0.276 | 0.411 | 0.687 |
| Coarser mesh | 28 | 6.23 | 0.170 | 0.437 | 0.606 |
| Coarser mesh and shorter range | 28 | 5.11 | 0.173 | 0.437 | 0.609 |

The bar below also uses the test against r²SCAN+rVV10 that was made for the thermal expansion, in which the potential's harmonic forces were 0.98 times DFT's, and its anharmonic ones 0.99 times.

The runs' differences give an error bar on the mean at 300 K. Where the finer mesh gives more, what a mesh misses is taken to go as its spacing. The particle part goes as the harmonic constants to the power 3.5, over the square of the cubic ones, and the coherence roughly as the root of the harmonic ones. Scaling each set to match DFT's forces gives the last two rows.

| Source | Arithmetic | Change (W/(m K)) |
| --- | --- | --- |
| Mesh, carried on to an endless one | (0.687 − 0.606)/(∛(90/28) − 1) | 0.170 |
| Range of the constants | 0.609 − 0.606 | 0.003 |
| The potential against DFT, in the particle part | 0.276 × (0.99²/0.98^3.5 − 1) | 0.014 |
| The potential against DFT, in the coherence | 0.411 × (1/√0.98 − 1) | 0.004 |

The root of the sum of their squares is 0.171 W/(m K).

A finite mesh misses the longest sound waves, and relaxation times treat collisions that keep the crystal momentum as if they resisted the flow. Both tend to make the value too low, and leaving out four-phonon scattering and defects makes it too high.

### The polymorph's values

At 300 K the mean is 0.69 ± 0.17 W/(m K). That bar is the mean's alone, and covers the mesh and the range of the third-order constants, and the potential's difference from DFT. It doesn't cover the harmonic supercell's size, four-phonon scattering, the shift of frequencies with temperature or defects, which may matter more.

At 300 K F2 conducts 0.722, 0.886 and 0.468 W/(m K) along its conventional axes a, b and c. Half of its particle part comes from mean free paths under 3.7 nm, and grains of 30 nm would bring the mean down to 0.636 W/(m K).

In F2 a coarser mesh changes the value at 300 K by −12%, so it isn't converged to better than that. In F2 60% of the rms force at 300 K isn't harmonic, so its values at that temperature and above are rough. No separate long-range electric term is added to the phonons, so the splitting of longitudinal from transverse optical modes is missing at Γ and rough near it. The values are for a perfect crystal, and assume that the phase survives at each temperature.



Further known sources of error: the mesh of k-points or wave vectors.

## Local structure and the atoms' vibrations of polymorph F2

The phonons here are calculated in the learned interatomic potential that was used for the structure search.

Total scattering and X-ray absorption fine structure see distances between atoms, blurred by vibration. Neighbours tend to move together, so the blur is less than their separate motions would give. For two atoms joined by the unit vector d, the mean square relative displacement is σ² = d·U₁·d + d·U₂·d − 2⟨(d·u₁)(d·u₂)⟩, where U is an atom's own mean square displacement and the last term is summed over all the phonons with their phases.

Polymorph F2's values are those of ordering F2-1 (Pm, 54 atoms) alone. It stands for 100% of the weight at 300 K, which is its own and that of any other orderings that weren't calculated and are assigned to it. It is periodic, so disorder among the sites isn't included.

### Polymorph F2

The phonons are the learned potential's, from a supercell of 1782 atoms and a mesh of 16×6×4 wave vectors. Distances are those of its static structure, with no thermal expansion.

#### Near contacts

Each row is a set of contacts that symmetry makes equal, in the first shell of its two elements. Two elements are listed if their shortest distance is within 1.25 times the larger of their nearest-neighbour distances. A shell ends at the widest gap in their distances that begins within 1.35 times the shortest. σ² is in Å². The last column is the share of the two atoms' separate motion at 300 K that their moving together removes.

| Pair | Length (Å) | In the primitive cell | σ² at 20 K | σ² at 100 K | σ² at 200 K | σ² at 300 K | σ² at 450 K | σ² at 600 K | Correlation |
| --- | --- | --- | --- | --- | --- | --- | --- | --- | --- |
| Na–F | 2.204 | 1 | 0.0057 | 0.0061 | 0.0079 | 0.0104 | 0.0146 | 0.0189 | 61% |
| Na–F | 2.227 | 1 | 0.0059 | 0.0062 | 0.0081 | 0.0106 | 0.0149 | 0.0194 | 58% |
| Na–F | 2.234 | 1 | 0.0060 | 0.0064 | 0.0084 | 0.0111 | 0.0157 | 0.0204 | 58% |
| Na–F | 2.237 | 1 | 0.0059 | 0.0063 | 0.0083 | 0.0110 | 0.0154 | 0.0200 | 55% |
| Na–F | 2.248 | 1 | 0.0063 | 0.0068 | 0.0090 | 0.0120 | 0.0170 | 0.0221 | 53% |
| Na–F | 2.251 | 1 | 0.0063 | 0.0068 | 0.0091 | 0.0122 | 0.0172 | 0.0225 | 53% |
| Na–F | 2.256 | 1 | 0.0061 | 0.0068 | 0.0093 | 0.0125 | 0.0177 | 0.0231 | 52% |
| Na–F | 2.276 | 1 | 0.0066 | 0.0072 | 0.0098 | 0.0133 | 0.0188 | 0.0246 | 49% |
| Na–F | 2.282 | 1 | 0.0076 | 0.0091 | 0.0133 | 0.0185 | 0.0267 | 0.0351 | 55% |
| Na–F | 2.291 | 1 | 0.0066 | 0.0073 | 0.0099 | 0.0134 | 0.0191 | 0.0249 | 45% |
| Na–F | 2.292 | 1 | 0.0066 | 0.0074 | 0.0102 | 0.0138 | 0.0196 | 0.0257 | 45% |
| Na–F | 2.293 | 1 | 0.0066 | 0.0074 | 0.0102 | 0.0138 | 0.0197 | 0.0257 | 45% |
| Na–F | 2.302 | 1 | 0.0077 | 0.0090 | 0.0131 | 0.0181 | 0.0261 | 0.0343 | 47% |
| Na–F | 2.307 | 1 | 0.0069 | 0.0077 | 0.0107 | 0.0146 | 0.0208 | 0.0273 | 43% |
| Na–F | 2.308 | 1 | 0.0073 | 0.0083 | 0.0119 | 0.0163 | 0.0235 | 0.0308 | 44% |
| Na–F | 2.311 | 1 | 0.0067 | 0.0075 | 0.0105 | 0.0142 | 0.0203 | 0.0266 | 43% |
| Na–F | 2.311 | 1 | 0.0070 | 0.0078 | 0.0109 | 0.0148 | 0.0211 | 0.0277 | 43% |
| Na–F | 2.315 | 1 | 0.0071 | 0.0079 | 0.0111 | 0.0151 | 0.0217 | 0.0284 | 42% |
| Na–F | 2.317 | 2 | 0.0071 | 0.0080 | 0.0112 | 0.0153 | 0.0219 | 0.0287 | 41% |
| Na–F | 2.317 | 2 | 0.0071 | 0.0079 | 0.0111 | 0.0151 | 0.0216 | 0.0283 | 41% |
| Na–F | 2.317 | 2 | 0.0071 | 0.0079 | 0.0111 | 0.0151 | 0.0217 | 0.0284 | 40% |
| Na–F | 2.318 | 1 | 0.0071 | 0.0079 | 0.0111 | 0.0152 | 0.0217 | 0.0285 | 41% |
| Na–F | 2.318 | 2 | 0.0072 | 0.0082 | 0.0116 | 0.0158 | 0.0227 | 0.0298 | 41% |
| Na–F | 2.318 | 1 | 0.0080 | 0.0094 | 0.0139 | 0.0192 | 0.0278 | 0.0366 | 44% |
| Na–F | 2.318 | 2 | 0.0072 | 0.0081 | 0.0115 | 0.0157 | 0.0225 | 0.0295 | 41% |
| Na–F | 2.324 | 1 | 0.0072 | 0.0081 | 0.0115 | 0.0157 | 0.0225 | 0.0295 | 41% |
| Na–F | 2.325 | 2 | 0.0072 | 0.0081 | 0.0114 | 0.0155 | 0.0223 | 0.0292 | 40% |
| Na–F | 2.325 | 1 | 0.0071 | 0.0081 | 0.0114 | 0.0156 | 0.0224 | 0.0294 | 40% |
| Na–F | 2.327 | 1 | 0.0072 | 0.0082 | 0.0116 | 0.0158 | 0.0227 | 0.0297 | 40% |
| Na–F | 2.329 | 1 | 0.0072 | 0.0081 | 0.0115 | 0.0158 | 0.0226 | 0.0297 | 39% |
| Na–F | 2.338 | 2 | 0.0079 | 0.0091 | 0.0133 | 0.0184 | 0.0266 | 0.0350 | 37% |
| Na–F | 2.339 | 2 | 0.0077 | 0.0089 | 0.0129 | 0.0179 | 0.0258 | 0.0339 | 36% |
| Na–F | 2.350 | 1 | 0.0076 | 0.0088 | 0.0127 | 0.0175 | 0.0253 | 0.0332 | 36% |
| Na–F | 2.368 | 1 | 0.0090 | 0.0112 | 0.0174 | 0.0245 | 0.0357 | 0.0471 | 38% |
| Na–F | 2.375 | 2 | 0.0088 | 0.0108 | 0.0166 | 0.0233 | 0.0339 | 0.0447 | 35% |
| Na–F | 2.395 | 1 | 0.0091 | 0.0123 | 0.0196 | 0.0278 | 0.0407 | 0.0537 | 31% |
| Na–F | 2.405 | 1 | 0.0085 | 0.0103 | 0.0156 | 0.0219 | 0.0317 | 0.0418 | 27% |
| Na–F | 2.418 | 1 | 0.0087 | 0.0106 | 0.0161 | 0.0227 | 0.0329 | 0.0434 | 25% |
| Na–F | 2.420 | 1 | 0.0082 | 0.0099 | 0.0149 | 0.0208 | 0.0301 | 0.0396 | 22% |
| Na–F | 2.524 | 2 | 0.0152 | 0.0272 | 0.0489 | 0.0718 | 0.1067 | 0.1418 | −11% |
| Na–F | 2.633 | 1 | 0.0142 | 0.0230 | 0.0406 | 0.0593 | 0.0878 | 0.1166 | −15% |
| Na–F | 2.672 | 1 | 0.0153 | 0.0261 | 0.0467 | 0.0685 | 0.1017 | 0.1351 | −20% |
| Sr–F | 2.396 | 2 | 0.0036 | 0.0039 | 0.0051 | 0.0066 | 0.0093 | 0.0120 | 69% |
| Sr–F | 2.401 | 1 | 0.0038 | 0.0041 | 0.0053 | 0.0069 | 0.0097 | 0.0126 | 66% |
| Sr–F | 2.430 | 1 | 0.0042 | 0.0046 | 0.0062 | 0.0083 | 0.0118 | 0.0154 | 65% |
| Sr–F | 2.438 | 1 | 0.0041 | 0.0045 | 0.0060 | 0.0081 | 0.0114 | 0.0149 | 66% |
| Sr–F | 2.450 | 1 | 0.0043 | 0.0047 | 0.0064 | 0.0087 | 0.0123 | 0.0161 | 61% |
| Sr–F | 2.455 | 1 | 0.0044 | 0.0049 | 0.0068 | 0.0091 | 0.0130 | 0.0170 | 61% |
| Sr–F | 2.505 | 1 | 0.0049 | 0.0056 | 0.0081 | 0.0112 | 0.0161 | 0.0211 | 59% |
| Sr–F | 2.507 | 2 | 0.0048 | 0.0055 | 0.0080 | 0.0109 | 0.0157 | 0.0206 | 53% |
| Sr–F | 2.508 | 1 | 0.0050 | 0.0057 | 0.0082 | 0.0112 | 0.0162 | 0.0212 | 51% |
| Sr–F | 2.544 | 1 | 0.0051 | 0.0061 | 0.0090 | 0.0124 | 0.0180 | 0.0236 | 48% |
| Te–F | 3.470 | 1 | 0.0054 | 0.0076 | 0.0121 | 0.0172 | 0.0252 | 0.0332 | 46% |
| Te–F | 3.478 | 1 | 0.0054 | 0.0074 | 0.0118 | 0.0168 | 0.0245 | 0.0323 | 37% |
| Te–F | 3.540 | 1 | 0.0054 | 0.0078 | 0.0127 | 0.0181 | 0.0265 | 0.0350 | 41% |
| Te–F | 3.562 | 1 | 0.0050 | 0.0067 | 0.0105 | 0.0148 | 0.0216 | 0.0285 | 39% |
| Te–F | 3.562 | 1 | 0.0050 | 0.0067 | 0.0106 | 0.0149 | 0.0217 | 0.0286 | 42% |
| Te–F | 3.716 | 1 | 0.0053 | 0.0072 | 0.0115 | 0.0162 | 0.0237 | 0.0313 | 38% |
| Te–F | 3.748 | 2 | 0.0055 | 0.0072 | 0.0113 | 0.0160 | 0.0233 | 0.0308 | 36% |
| Te–F | 3.801 | 2 | 0.0058 | 0.0080 | 0.0130 | 0.0185 | 0.0271 | 0.0358 | 33% |
| Te–F | 3.834 | 2 | 0.0054 | 0.0072 | 0.0115 | 0.0163 | 0.0237 | 0.0313 | 35% |
| Te–F | 3.857 | 2 | 0.0058 | 0.0085 | 0.0140 | 0.0200 | 0.0294 | 0.0388 | 36% |
| Te–F | 3.886 | 2 | 0.0062 | 0.0089 | 0.0147 | 0.0211 | 0.0310 | 0.0410 | 30% |
| Te–F | 3.913 | 2 | 0.0056 | 0.0073 | 0.0115 | 0.0163 | 0.0237 | 0.0313 | 38% |
| Te–F | 3.925 | 2 | 0.0058 | 0.0079 | 0.0128 | 0.0182 | 0.0266 | 0.0352 | 33% |
| Te–F | 3.926 | 2 | 0.0064 | 0.0091 | 0.0151 | 0.0217 | 0.0318 | 0.0421 | 33% |
| Te–F | 3.936 | 2 | 0.0055 | 0.0076 | 0.0122 | 0.0174 | 0.0254 | 0.0336 | 33% |
| Te–F | 3.944 | 2 | 0.0057 | 0.0075 | 0.0118 | 0.0168 | 0.0245 | 0.0323 | 36% |
| Te–F | 3.968 | 2 | 0.0057 | 0.0081 | 0.0132 | 0.0188 | 0.0276 | 0.0365 | 31% |
| Te–F | 3.971 | 2 | 0.0056 | 0.0077 | 0.0123 | 0.0175 | 0.0255 | 0.0337 | 36% |
| Te–F | 3.975 | 2 | 0.0058 | 0.0079 | 0.0127 | 0.0181 | 0.0265 | 0.0350 | 34% |
| Te–F | 3.976 | 2 | 0.0055 | 0.0074 | 0.0117 | 0.0166 | 0.0242 | 0.0319 | 36% |
| Te–F | 3.984 | 2 | 0.0058 | 0.0079 | 0.0127 | 0.0181 | 0.0266 | 0.0351 | 36% |
| Te–F | 3.984 | 2 | 0.0055 | 0.0072 | 0.0114 | 0.0162 | 0.0236 | 0.0311 | 33% |
| Te–F | 3.988 | 2 | 0.0055 | 0.0073 | 0.0115 | 0.0163 | 0.0238 | 0.0314 | 34% |
| Te–F | 3.995 | 2 | 0.0059 | 0.0083 | 0.0135 | 0.0192 | 0.0282 | 0.0373 | 32% |
| Te–F | 4.000 | 2 | 0.0058 | 0.0079 | 0.0126 | 0.0180 | 0.0263 | 0.0348 | 32% |
| Te–F | 4.000 | 2 | 0.0055 | 0.0073 | 0.0116 | 0.0164 | 0.0239 | 0.0316 | 33% |
| Te–F | 4.001 | 2 | 0.0059 | 0.0081 | 0.0131 | 0.0187 | 0.0273 | 0.0361 | 29% |
| Te–F | 4.006 | 2 | 0.0056 | 0.0074 | 0.0118 | 0.0168 | 0.0245 | 0.0323 | 34% |
| Te–F | 4.009 | 2 | 0.0055 | 0.0074 | 0.0117 | 0.0165 | 0.0241 | 0.0319 | 32% |
| Te–F | 4.011 | 2 | 0.0058 | 0.0079 | 0.0126 | 0.0180 | 0.0263 | 0.0348 | 33% |
| Te–F | 4.019 | 2 | 0.0059 | 0.0080 | 0.0129 | 0.0184 | 0.0270 | 0.0357 | 31% |
| Te–F | 4.026 | 2 | 0.0060 | 0.0083 | 0.0135 | 0.0193 | 0.0282 | 0.0373 | 29% |
| Te–F | 4.027 | 2 | 0.0055 | 0.0074 | 0.0118 | 0.0167 | 0.0244 | 0.0322 | 33% |
| Te–F | 4.033 | 2 | 0.0056 | 0.0075 | 0.0120 | 0.0170 | 0.0248 | 0.0328 | 36% |
| Te–F | 4.034 | 2 | 0.0060 | 0.0082 | 0.0132 | 0.0189 | 0.0276 | 0.0365 | 32% |
| Te–F | 4.036 | 2 | 0.0056 | 0.0075 | 0.0119 | 0.0169 | 0.0248 | 0.0327 | 32% |
| Te–F | 4.043 | 2 | 0.0057 | 0.0076 | 0.0121 | 0.0173 | 0.0252 | 0.0333 | 30% |
| Te–F | 4.045 | 2 | 0.0056 | 0.0078 | 0.0125 | 0.0178 | 0.0260 | 0.0343 | 34% |
| Te–F | 4.053 | 2 | 0.0057 | 0.0076 | 0.0121 | 0.0173 | 0.0252 | 0.0333 | 32% |
| Te–F | 4.076 | 2 | 0.0058 | 0.0078 | 0.0126 | 0.0179 | 0.0262 | 0.0346 | 29% |
| Te–F | 4.079 | 2 | 0.0058 | 0.0077 | 0.0124 | 0.0176 | 0.0257 | 0.0340 | 31% |
| Te–F | 4.087 | 2 | 0.0058 | 0.0080 | 0.0128 | 0.0183 | 0.0268 | 0.0354 | 31% |
| Na–Te | 3.064 | 1 | 0.0059 | 0.0078 | 0.0128 | 0.0184 | 0.0270 | 0.0357 | 53% |
| Na–Te | 3.163 | 1 | 0.0060 | 0.0083 | 0.0138 | 0.0199 | 0.0292 | 0.0387 | 37% |
| Na–Te | 3.181 | 1 | 0.0062 | 0.0087 | 0.0145 | 0.0210 | 0.0309 | 0.0409 | 37% |
| Na–Te | 3.182 | 1 | 0.0078 | 0.0129 | 0.0229 | 0.0335 | 0.0497 | 0.0660 | 43% |
| Na–Te | 3.189 | 1 | 0.0060 | 0.0083 | 0.0138 | 0.0198 | 0.0292 | 0.0386 | 35% |
| Na–Te | 3.200 | 2 | 0.0064 | 0.0091 | 0.0154 | 0.0223 | 0.0329 | 0.0436 | 33% |
| Na–Te | 3.214 | 1 | 0.0063 | 0.0089 | 0.0151 | 0.0217 | 0.0320 | 0.0425 | 31% |
| Na–Te | 3.217 | 1 | 0.0063 | 0.0090 | 0.0152 | 0.0220 | 0.0324 | 0.0429 | 33% |
| Na–Te | 3.225 | 2 | 0.0065 | 0.0096 | 0.0163 | 0.0236 | 0.0349 | 0.0463 | 32% |
| Na–Te | 3.226 | 2 | 0.0068 | 0.0100 | 0.0172 | 0.0249 | 0.0368 | 0.0488 | 30% |
| Na–Te | 3.228 | 2 | 0.0069 | 0.0104 | 0.0179 | 0.0260 | 0.0385 | 0.0510 | 34% |
| Na–Te | 3.235 | 1 | 0.0064 | 0.0092 | 0.0155 | 0.0224 | 0.0330 | 0.0437 | 28% |
| Na–Te | 3.236 | 2 | 0.0071 | 0.0104 | 0.0179 | 0.0261 | 0.0385 | 0.0511 | 32% |
| Na–Te | 3.236 | 2 | 0.0065 | 0.0094 | 0.0160 | 0.0231 | 0.0341 | 0.0452 | 30% |
| Na–Te | 3.237 | 2 | 0.0071 | 0.0104 | 0.0180 | 0.0261 | 0.0386 | 0.0512 | 33% |
| Na–Te | 3.239 | 2 | 0.0066 | 0.0095 | 0.0162 | 0.0234 | 0.0345 | 0.0458 | 30% |
| Na–Te | 3.241 | 2 | 0.0065 | 0.0093 | 0.0157 | 0.0227 | 0.0335 | 0.0445 | 29% |
| Na–Te | 3.245 | 2 | 0.0064 | 0.0092 | 0.0156 | 0.0226 | 0.0333 | 0.0441 | 29% |
| Na–Te | 3.251 | 1 | 0.0066 | 0.0094 | 0.0160 | 0.0232 | 0.0342 | 0.0453 | 28% |
| Na–Te | 3.255 | 2 | 0.0066 | 0.0097 | 0.0166 | 0.0240 | 0.0355 | 0.0470 | 32% |
| Na–Te | 3.257 | 2 | 0.0065 | 0.0093 | 0.0158 | 0.0229 | 0.0338 | 0.0448 | 27% |
| Na–Te | 3.259 | 2 | 0.0067 | 0.0100 | 0.0171 | 0.0248 | 0.0366 | 0.0485 | 28% |
| Na–Te | 3.260 | 1 | 0.0068 | 0.0100 | 0.0171 | 0.0248 | 0.0367 | 0.0486 | 27% |
| Na–Te | 3.260 | 1 | 0.0064 | 0.0092 | 0.0156 | 0.0226 | 0.0333 | 0.0442 | 29% |
| Na–Te | 3.261 | 1 | 0.0059 | 0.0085 | 0.0142 | 0.0205 | 0.0302 | 0.0400 | 28% |
| Na–Te | 3.266 | 1 | 0.0065 | 0.0096 | 0.0163 | 0.0236 | 0.0348 | 0.0461 | 24% |
| Na–Te | 3.267 | 1 | 0.0068 | 0.0100 | 0.0171 | 0.0248 | 0.0367 | 0.0486 | 28% |
| Na–Te | 3.270 | 1 | 0.0055 | 0.0082 | 0.0136 | 0.0196 | 0.0289 | 0.0383 | 27% |
| Na–Te | 3.272 | 2 | 0.0066 | 0.0097 | 0.0166 | 0.0241 | 0.0356 | 0.0472 | 26% |
| Na–Te | 3.274 | 2 | 0.0067 | 0.0099 | 0.0170 | 0.0246 | 0.0364 | 0.0482 | 25% |
| Na–Te | 3.281 | 1 | 0.0069 | 0.0103 | 0.0178 | 0.0258 | 0.0381 | 0.0506 | 26% |
| Na–Te | 3.282 | 2 | 0.0068 | 0.0100 | 0.0171 | 0.0249 | 0.0367 | 0.0487 | 24% |
| Na–Te | 3.284 | 2 | 0.0066 | 0.0098 | 0.0168 | 0.0244 | 0.0360 | 0.0478 | 25% |
| Na–Te | 3.287 | 2 | 0.0070 | 0.0108 | 0.0187 | 0.0272 | 0.0402 | 0.0533 | 23% |
| Na–Te | 3.288 | 1 | 0.0064 | 0.0094 | 0.0160 | 0.0231 | 0.0342 | 0.0453 | 25% |
| Na–Te | 3.288 | 1 | 0.0070 | 0.0108 | 0.0188 | 0.0274 | 0.0405 | 0.0537 | 24% |
| Na–Te | 3.295 | 2 | 0.0071 | 0.0109 | 0.0188 | 0.0274 | 0.0406 | 0.0538 | 23% |
| Na–Te | 3.296 | 2 | 0.0069 | 0.0104 | 0.0179 | 0.0261 | 0.0386 | 0.0511 | 24% |
| Na–Te | 3.297 | 1 | 0.0068 | 0.0101 | 0.0173 | 0.0251 | 0.0371 | 0.0493 | 24% |
| Na–Te | 3.305 | 1 | 0.0069 | 0.0103 | 0.0178 | 0.0259 | 0.0383 | 0.0508 | 23% |
| Na–Te | 3.306 | 1 | 0.0073 | 0.0112 | 0.0195 | 0.0284 | 0.0421 | 0.0558 | 23% |
| Na–Te | 3.309 | 2 | 0.0068 | 0.0102 | 0.0176 | 0.0255 | 0.0377 | 0.0501 | 23% |
| Na–Te | 3.312 | 1 | 0.0081 | 0.0133 | 0.0237 | 0.0348 | 0.0516 | 0.0685 | 29% |
| Na–Te | 3.314 | 1 | 0.0074 | 0.0115 | 0.0200 | 0.0292 | 0.0432 | 0.0574 | 21% |
| Na–Te | 3.317 | 2 | 0.0072 | 0.0111 | 0.0192 | 0.0280 | 0.0415 | 0.0550 | 22% |
| Na–Te | 3.319 | 2 | 0.0069 | 0.0104 | 0.0180 | 0.0261 | 0.0386 | 0.0513 | 22% |
| Na–Te | 3.328 | 1 | 0.0066 | 0.0099 | 0.0170 | 0.0246 | 0.0364 | 0.0483 | 21% |
| Na–Te | 3.331 | 1 | 0.0071 | 0.0110 | 0.0190 | 0.0277 | 0.0410 | 0.0544 | 22% |
| Na–Te | 3.333 | 1 | 0.0067 | 0.0101 | 0.0173 | 0.0251 | 0.0371 | 0.0491 | 22% |
| Na–Te | 3.336 | 1 | 0.0068 | 0.0104 | 0.0179 | 0.0260 | 0.0384 | 0.0510 | 20% |
| Na–Te | 3.352 | 1 | 0.0075 | 0.0120 | 0.0211 | 0.0308 | 0.0456 | 0.0605 | 18% |
| Na–Te | 3.355 | 2 | 0.0075 | 0.0117 | 0.0206 | 0.0300 | 0.0445 | 0.0590 | 19% |
| Na–Te | 3.358 | 2 | 0.0073 | 0.0115 | 0.0201 | 0.0293 | 0.0433 | 0.0575 | 20% |
| Na–Te | 3.359 | 2 | 0.0075 | 0.0118 | 0.0206 | 0.0300 | 0.0445 | 0.0590 | 19% |
| Na–Te | 3.366 | 1 | 0.0085 | 0.0158 | 0.0287 | 0.0422 | 0.0628 | 0.0835 | 17% |
| Na–Te | 3.366 | 2 | 0.0070 | 0.0108 | 0.0187 | 0.0273 | 0.0403 | 0.0535 | 18% |
| Na–Te | 3.367 | 1 | 0.0076 | 0.0123 | 0.0217 | 0.0317 | 0.0471 | 0.0625 | 20% |
| Na–Te | 3.371 | 1 | 0.0092 | 0.0164 | 0.0298 | 0.0438 | 0.0651 | 0.0865 | 17% |
| Na–Te | 3.377 | 2 | 0.0075 | 0.0123 | 0.0217 | 0.0318 | 0.0471 | 0.0625 | 20% |
| Na–Te | 3.472 | 2 | 0.0115 | 0.0260 | 0.0490 | 0.0727 | 0.1085 | 0.1444 | 3% |
| Sr–Te | 3.206 | 1 | 0.0024 | 0.0034 | 0.0058 | 0.0083 | 0.0123 | 0.0163 | 62% |
| Sr–Te | 3.262 | 2 | 0.0026 | 0.0038 | 0.0065 | 0.0095 | 0.0140 | 0.0186 | 56% |
| Sr–Te | 3.276 | 1 | 0.0027 | 0.0040 | 0.0070 | 0.0101 | 0.0150 | 0.0198 | 57% |
| Sr–Te | 3.289 | 1 | 0.0026 | 0.0039 | 0.0068 | 0.0099 | 0.0146 | 0.0193 | 54% |
| Sr–Te | 3.293 | 2 | 0.0028 | 0.0042 | 0.0072 | 0.0105 | 0.0155 | 0.0206 | 55% |
| Sr–Te | 3.294 | 2 | 0.0028 | 0.0042 | 0.0072 | 0.0105 | 0.0156 | 0.0207 | 55% |
| Sr–Te | 3.297 | 2 | 0.0027 | 0.0042 | 0.0072 | 0.0105 | 0.0156 | 0.0206 | 54% |
| Sr–Te | 3.300 | 2 | 0.0028 | 0.0042 | 0.0074 | 0.0107 | 0.0159 | 0.0210 | 54% |
| Sr–Te | 3.304 | 2 | 0.0028 | 0.0043 | 0.0075 | 0.0109 | 0.0161 | 0.0214 | 50% |
| Sr–Te | 3.321 | 1 | 0.0028 | 0.0043 | 0.0075 | 0.0109 | 0.0162 | 0.0215 | 52% |
| Sr–Te | 3.323 | 2 | 0.0028 | 0.0044 | 0.0076 | 0.0111 | 0.0165 | 0.0219 | 50% |
| Sr–Te | 3.325 | 2 | 0.0028 | 0.0044 | 0.0078 | 0.0113 | 0.0168 | 0.0223 | 50% |
| Sr–Te | 3.416 | 1 | 0.0033 | 0.0056 | 0.0102 | 0.0150 | 0.0222 | 0.0295 | 39% |
| Sr–Te | 3.530 | 2 | 0.0036 | 0.0069 | 0.0126 | 0.0186 | 0.0278 | 0.0369 | 26% |
| Sr–Te | 3.536 | 1 | 0.0036 | 0.0069 | 0.0127 | 0.0188 | 0.0280 | 0.0372 | 31% |
| Sr–Te | 3.676 | 1 | 0.0043 | 0.0094 | 0.0176 | 0.0261 | 0.0389 | 0.0517 | 9% |
| Sr–Te | 3.725 | 2 | 0.0042 | 0.0091 | 0.0170 | 0.0252 | 0.0375 | 0.0500 | 11% |
| Sr–Te | 3.923 | 1 | 0.0041 | 0.0088 | 0.0164 | 0.0244 | 0.0363 | 0.0483 | 8% |

Where a shell is narrow, a measurement sees its thermal σ² and the static variance of its lengths added together. By kind, and split at any gap of over 0.2 Å, these are:

| Pair | Contacts in the primitive cell | Mean length (Å) | Static variance (Å²) | Thermal σ² at 20 K (Å²) | At 300 K | Range of lengths (Å) | Range of σ² at 300 K |
| --- | --- | --- | --- | --- | --- | --- | --- |
| Na–F | 52 | 2.337 | 0.0075 | 0.0079 | 0.0203 | 2.204 to 2.672 | 0.0104 to 0.0718 |
| Sr–F | 12 | 2.461 | 0.0024 | 0.0044 | 0.0093 | 2.396 to 2.544 | 0.0066 to 0.0124 |
| Te–F | 78 | 3.945 | 0.0185 | 0.0057 | 0.0177 | 3.470 to 4.087 | 0.0148 to 0.0217 |
| Na–Te | 89 | 3.282 | 0.0039 | 0.0070 | 0.0269 | 3.064 to 3.472 | 0.0184 to 0.0727 |
| Sr–Te | 28 | 3.391 | 0.0303 | 0.0031 | 0.0136 | 3.206 to 3.923 | 0.0083 to 0.0261 |

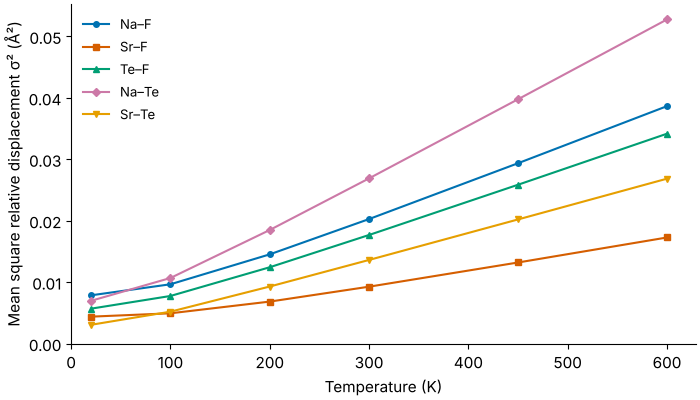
The mean σ² of each kind of near contact in F2. A stiff bond has a small value that rises slowly.

#### Pair distribution

Every pair within 13.5 Å adds a Gaussian of variance σ² at its distance. With ρᵢⱼ(r) the pairs of two elements per Å and per atom, each counted from both of its atoms, ρ the atoms per Å³ and w an element's weight, G(r) = Σ wᵢ·wⱼ·ρᵢⱼ(r)/(⟨w⟩²·r) − 4πr·ρ. Here ρ = 1/22.182. For X-rays w is taken as the atomic number, and for neutrons it is the natural element's scattering length in pymatgen's table. At 300 K, in 1/Å²:

| r (Å) | X-rays | neutrons |
| --- | --- | --- |
| 1.20 | −0.68 | −0.68 |
| 1.30 | −0.74 | −0.74 |
| 1.40 | −0.79 | −0.79 |
| 1.50 | −0.85 | −0.85 |
| 1.60 | −0.91 | −0.91 |
| 1.70 | −0.96 | −0.96 |
| 1.80 | −1.02 | −1.02 |
| 1.90 | −1.07 | −1.06 |
| 2.00 | −1.10 | −1.00 |
| 2.10 | −1.05 | −0.59 |
| 2.20 | −0.89 | 0.29 |
| 2.30 | −0.69 | 1.07 |
| 2.40 | −0.59 | 1.18 |
| 2.50 | −0.86 | 0.26 |
| 2.60 | −1.24 | −0.78 |
| 2.70 | −1.45 | −1.31 |
| 2.80 | −1.50 | −1.44 |
| 2.90 | −1.35 | −1.31 |
| 3.00 | −0.74 | −0.74 |
| 3.10 | 0.82 | 0.52 |
| 3.20 | 3.45 | 2.30 |
| 3.30 | 4.77 | 3.11 |
| 3.40 | 3.05 | 2.10 |
| 3.50 | 0.91 | 0.72 |
| 3.60 | −0.17 | −0.13 |
| 3.70 | −0.63 | −0.48 |
| 3.80 | −0.60 | −0.24 |
| 3.90 | −0.21 | 0.41 |
| 4.00 | −0.05 | 0.66 |
| 4.10 | −0.57 | −0.04 |
| 4.20 | −1.28 | −1.02 |
| 4.30 | −1.45 | −1.40 |
| 4.40 | −0.74 | −1.05 |
| 4.50 | 0.92 | −0.20 |
| 4.60 | 2.39 | 0.49 |
| 4.70 | 2.06 | 0.29 |
| 4.80 | 0.62 | −0.36 |
| 4.90 | −0.36 | −0.56 |
| 5.00 | −0.93 | −0.20 |
| 5.10 | −1.42 | 0.26 |
| 5.20 | −1.74 | 0.41 |
| 5.30 | −1.81 | 0.12 |
| 5.40 | −1.37 | −0.12 |
| 5.50 | −0.13 | 0.31 |
| 5.60 | 1.48 | 1.20 |
| 5.70 | 2.29 | 1.61 |
| 5.80 | 1.78 | 1.06 |
| 5.90 | 0.61 | 0.01 |
| 6.00 | −0.51 | −0.93 |
| 6.10 | −1.31 | −1.51 |
| 6.20 | −1.56 | −1.63 |
| 6.30 | −0.96 | −1.23 |
| 6.40 | 0.58 | −0.46 |
| 6.50 | 2.07 | 0.21 |
| 6.60 | 1.86 | 0.19 |
| 6.70 | 0.10 | −0.30 |
| 6.80 | −1.45 | −0.57 |
| 6.90 | −2.01 | −0.45 |
| 7.00 | −1.80 | −0.25 |
| 7.10 | −0.88 | 0.05 |
| 7.20 | 0.71 | 0.65 |
| 7.30 | 2.12 | 1.30 |
| 7.40 | 2.29 | 1.56 |
| 7.50 | 1.53 | 1.57 |
| 7.60 | 0.81 | 1.58 |
| 7.70 | 0.32 | 1.22 |
| 7.80 | −0.11 | 0.34 |
| 7.90 | −0.31 | −0.54 |
| 8.00 | −0.27 | −0.99 |

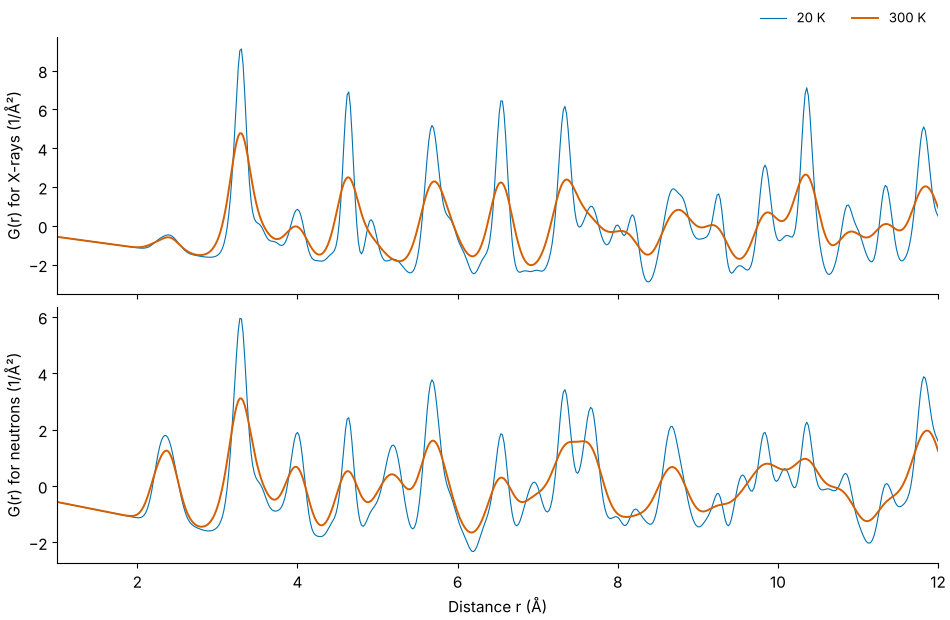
The reduced pair distribution function of F2 at 20 and 300 K, weighted for X-rays and for neutrons. The peaks' widths come from harmonic vibration alone, with no instrument's blur.

#### Kinetic energies and isotopes

An atom's kinetic energy K is half of its share of every mode's energy, and its mean force constant is its mass times its mean square angular frequency. K exceeds the classical 3kT/2 by an amount that, when hot, goes as the force constant over the mass, so among one element's sites the stiffest draws the heavy isotopes most. Modes too soft to count elsewhere are given their classical energy here. For a nominal isotope one unit heavier than the element's mean mass m, whether or not it has one, ln β = (K/kT − 3/2)/(m + 1), to first order in the mass. For the first site below at 300 K that is (43.095/25.852 − 1.5)/(19.00 + 1) = 8.35×10⁻³. Between two phases at equilibrium the difference of their 1000 ln β is the vibrational part of the fractionation, per thousand. In the heaviest elements the nucleus's size matters more.

| Element | Atoms | Nearest neighbour (Å) | K at 20 K (meV) | K at 300 K | K at 600 K | Force constant (N/m) | 1000 ln β at 300 K | At 600 K |
| --- | --- | --- | --- | --- | --- | --- | --- | --- |
| F | 1 | 2.227 | 21.730 | 43.095 | 79.761 | 67 | 8.35 | 2.13 |
| F | 1 | 2.308 | 20.670 | 42.533 | 79.464 | 58 | 7.26 | 1.85 |
| F | 1 | 2.325 | 19.719 | 42.198 | 79.292 | 53 | 6.62 | 1.68 |
| F | 1 | 2.315 | 20.404 | 42.442 | 79.417 | 56 | 7.09 | 1.80 |
| F | 1 | 2.234 | 22.496 | 43.532 | 79.992 | 74 | 9.19 | 2.36 |
| F | 1 | 2.368 | 20.584 | 42.610 | 79.506 | 59 | 7.41 | 1.89 |
| F | 1 | 2.248 | 19.925 | 42.373 | 79.384 | 55 | 6.95 | 1.77 |
| F | 1 | 2.276 | 21.174 | 42.728 | 79.565 | 61 | 7.64 | 1.94 |
| F | 1 | 2.204 | 22.123 | 43.212 | 79.820 | 69 | 8.58 | 2.19 |
| F | 1 | 2.395 | 19.569 | 42.381 | 79.391 | 56 | 6.97 | 1.78 |
| F | 1 | 2.251 | 19.839 | 42.340 | 79.367 | 55 | 6.89 | 1.75 |
| F | 1 | 2.291 | 20.687 | 42.544 | 79.470 | 58 | 7.28 | 1.85 |
| Na | 1 | 2.308 | 16.069 | 41.181 | 78.772 | 45 | 3.87 | 0.98 |
| Na | 1 | 2.325 | 15.785 | 41.065 | 78.713 | 42 | 3.69 | 0.93 |
| Na | 1 | 2.204 | 16.023 | 41.289 | 78.830 | 47 | 4.05 | 1.03 |
| Na | 1 | 2.317 | 14.922 | 40.893 | 78.626 | 39 | 3.41 | 0.86 |
| Na | 1 | 2.315 | 14.895 | 40.879 | 78.619 | 39 | 3.39 | 0.86 |
| Na | 1 | 2.276 | 15.126 | 40.916 | 78.638 | 40 | 3.45 | 0.87 |
| Na | 1 | 2.227 | 15.504 | 41.123 | 78.746 | 44 | 3.78 | 0.96 |
| Na | 1 | 2.251 | 15.549 | 41.025 | 78.693 | 42 | 3.62 | 0.92 |
| Na | 1 | 2.672 | 11.298 | 39.953 | 78.147 | 22 | 1.89 | 0.48 |
| Na | 1 | 2.368 | 14.078 | 40.734 | 78.545 | 36 | 3.15 | 0.80 |
| Na | 1 | 2.318 | 15.326 | 40.967 | 78.663 | 41 | 3.53 | 0.89 |
| Na | 1 | 2.317 | 15.600 | 41.045 | 78.703 | 42 | 3.66 | 0.92 |
| Na | 1 | 2.307 | 15.266 | 40.980 | 78.671 | 41 | 3.55 | 0.90 |
| Na | 1 | 2.302 | 15.334 | 40.986 | 78.674 | 41 | 3.56 | 0.90 |
| Na | 1 | 2.234 | 16.219 | 41.280 | 78.825 | 46 | 4.03 | 1.02 |
| Na | 1 | 2.248 | 15.501 | 41.022 | 78.692 | 42 | 3.62 | 0.92 |
| Na | 1 | 2.633 | 11.594 | 40.005 | 78.174 | 23 | 1.98 | 0.50 |
| Na | 1 | 2.318 | 15.397 | 40.982 | 78.671 | 41 | 3.55 | 0.90 |
| Na | 1 | 2.256 | 13.790 | 40.858 | 78.612 | 39 | 3.35 | 0.85 |
| Na | 1 | 2.317 | 15.173 | 40.949 | 78.655 | 40 | 3.50 | 0.89 |
| Na | 1 | 2.311 | 15.506 | 41.020 | 78.691 | 42 | 3.62 | 0.91 |
| Na | 1 | 2.318 | 15.152 | 40.915 | 78.637 | 40 | 3.45 | 0.87 |
| Na | 1 | 2.237 | 15.852 | 41.220 | 78.796 | 45 | 3.94 | 1.00 |
| Na | 1 | 2.292 | 15.686 | 41.095 | 78.729 | 43 | 3.74 | 0.95 |
| Sr | 1 | 2.544 | 10.726 | 39.869 | 78.105 | 76 | 0.48 | 0.12 |
| Sr | 1 | 2.508 | 11.187 | 39.971 | 78.157 | 84 | 0.52 | 0.13 |
| Sr | 1 | 2.450 | 11.212 | 39.976 | 78.159 | 84 | 0.52 | 0.13 |
| Sr | 1 | 2.401 | 11.465 | 40.173 | 78.262 | 98 | 0.61 | 0.15 |
| Sr | 1 | 2.430 | 10.869 | 39.917 | 78.130 | 80 | 0.50 | 0.13 |
| Sr | 1 | 2.396 | 11.758 | 40.283 | 78.318 | 106 | 0.66 | 0.17 |
| Te | 1 | 3.182 | 8.426 | 39.462 | 77.900 | 70 | 0.21 | 0.05 |
| Te | 1 | 3.251 | 8.280 | 39.417 | 77.877 | 65 | 0.19 | 0.05 |
| Te | 1 | 3.214 | 7.845 | 39.347 | 77.841 | 58 | 0.17 | 0.04 |
| Te | 1 | 3.261 | 7.466 | 39.296 | 77.816 | 53 | 0.16 | 0.04 |
| Te | 1 | 3.276 | 8.483 | 39.465 | 77.901 | 70 | 0.21 | 0.05 |
| Te | 1 | 3.267 | 8.135 | 39.394 | 77.865 | 63 | 0.19 | 0.05 |
| Te | 1 | 3.189 | 7.864 | 39.350 | 77.843 | 58 | 0.17 | 0.04 |
| Te | 1 | 3.228 | 7.685 | 39.334 | 77.835 | 57 | 0.17 | 0.04 |
| Te | 1 | 3.270 | 8.127 | 39.410 | 77.873 | 64 | 0.19 | 0.05 |
| Te | 1 | 3.163 | 7.963 | 39.388 | 77.862 | 62 | 0.18 | 0.05 |
| Te | 1 | 3.235 | 7.824 | 39.346 | 77.841 | 58 | 0.17 | 0.04 |
| Te | 1 | 3.064 | 8.038 | 39.398 | 77.868 | 63 | 0.19 | 0.05 |

### Limits

As a test, six supercells were drawn from the harmonic phonons' own distribution of displacements, with zero-point motion. This is the rms force that the harmonic constants miss in them, as a share of the whole, at the first of 100, 300 and 600 K where it passes 40%. The test's supercell is smaller than the phonons', and has harmonic constants of its own. A large share need not shift an element's mean frequency much.

| T (K) | All atoms of F2 | F | Na | Sr | Te |
| --- | --- | --- | --- | --- | --- |
| 300 | 60% | 71% | 66% | 26% | 32% |

The motion is harmonic, so the peaks are symmetric. These values have no error bar of their own. In F2 60% of the rms force at 300 K isn't harmonic, so its values at that temperature and above are rough. No separate long-range electric term is added to the phonons, so the splitting of longitudinal from transverse optical modes is missing at Γ and rough near it. The Na–Te shell has no clear end, as the next distance after 3.472 Å is 3.709 Å. A shell ends at the widest gap in its distances that begins within 1.35 times the shortest. For loose contacts a small change of structure can move that end far, so their counts and means can't be compared between polymorphs. The Te–F contacts stop at 4.087 Å, and the next is at 5.460 Å.

## Optical properties of Na4SrTe2F2 in polymorph F2

Values are for ordering F2-1 (Pm) alone. It stands for 100% of this polymorph's weight at 300 K, which includes any orderings that have no DFT of their own.

#### Set-up

The cell has 54 atoms, and these vectors in Å, which fix the axes x, y and z and all fractional coordinates: a₁ = (0.0000, -4.6501, 0.0000); a₂ = (-13.9412, 0.0000, 0.0159); a₃ = (4.2505, 0.0000, -18.5247). The ground state is that of r²SCAN+rVV10 in VASP, at 600 eV on a 4×2×1 mesh, with 384 valence electrons.

```
       N       E                     dE             d eps       ncg     rms          rms(c)
DAV:   1    -0.648350985579E+03   -0.64835E+03   -0.96377E+00  3224   0.104E+01    0.254E+01
DAV:   2    -0.648327773608E+03    0.23212E-01   -0.91975E-01  3928   0.451E+00    0.159E+01
DAV:   3    -0.648309984193E+03    0.17789E-01   -0.36185E-01  4100   0.311E+00    0.324E+00
DAV:   4    -0.648299004086E+03    0.10980E-01   -0.13439E-01  4024   0.166E+00    0.222E+00
DAV:   5    -0.648296169365E+03    0.28347E-02   -0.10843E-02  4236   0.418E-01    0.346E-01
DAV:   6    -0.648295416675E+03    0.75269E-03   -0.24219E-03  4376   0.244E-01    0.430E-01
DAV:   7    -0.648294995059E+03    0.42162E-03   -0.50139E-04  3808   0.720E-02    0.141E-01
DAV:   8    -0.648294777957E+03    0.21710E-03   -0.20158E-04  3520   0.809E-02    0.507E-02
DAV:   9    -0.648294741359E+03    0.36598E-04   -0.55297E-05  2968   0.314E-02    0.293E-02
DAV:  10    -0.648294656758E+03    0.84601E-04   -0.21150E-05  2408   0.253E-02    0.185E-02
DAV:  11    -0.648294685296E+03   -0.28538E-04   -0.11415E-05  1928   0.155E-02    0.441E-03
DAV:  12    -0.648294683821E+03    0.14747E-05   -0.43633E-06  1888   0.137E-02
   1 F= -.64829468E+03 E0= -.64829468E+03  d E =-.321586E-37
```

Its density was then held while many empty bands were found on other meshes. ε₂ is the sum of the squared dipoles of all the vertical transitions at each energy, broadened by Gaussians of 0.1 eV, since tetrahedra need too much memory in so large a cell. This treats electrons and holes as independent, so it has no excitons, no local fields and no transitions that need a phonon. These are the optical run's main settings.

```
ENCUT = 600
NBANDS = 524
ISMEAR = 0
SIGMA = 0.1
METAGGA = R2SCAN
LUSE_VDW = True
BPARAM = 11.95
CPARAM = 0.0093
ICHARG = 11
LOPTICS = True
OMEGAMAX = 120
NEDOS = 12001
CSHIFT = 1e-06
```

#### Convergence

Both meshes are moved off Γ by half a step, along each axis that has more than one point. A point that lies right on a light band's edge gives that edge too much weight. Here the edge isn't at Γ, so the mesh whose least direct gap is nearer the true one may overshoot, and the other fall short.

On the 6×2×1 mesh VASP's real part begins with the static tensor:

```
  frequency dependent      REAL DIELECTRIC FUNCTION (independent particle, no local field effects) density-density
     E(ev)        X           Y           Z
    0.000000    4.204699    4.184615    4.094532
```

On the 8×3×2 mesh VASP's real part begins with the static tensor:

```
  frequency dependent      REAL DIELECTRIC FUNCTION (independent particle, no local field effects) density-density
     E(ev)        X           Y           Z
    0.000000    4.241910    4.219073    4.060687
```

| Mesh | Distinct points | Bands | Complete to (eV) | Least direct gap (eV) | ε₁(0) along x | Along y | Along z | Mean |
| --- | --- | --- | --- | --- | --- | --- | --- | --- |
| 6×2×1 | 3 | 528 | 22.63 | 2.710 | 4.204 | 4.184 | 4.094 | 4.161 |
| 8×3×2 | 12 | 528 | 22.62 | 2.496 | 4.241 | 4.218 | 4.060 | 4.173 |

A run is complete up to its top band's lowest level, measured from the valence top. VASP rounds the number of bands up to suit its processors, so two meshes can have unlike numbers. The finer mesh is the one used from here on. As a check, the static limit was also summed directly from the dipoles at the mesh's points, as ε = 1 + (8π e²/V) Σ w r²/ΔE, where r² is the squared dipole as a mean over x, y and z, with e² = 14.400 eV Å, V = 1200.61 Å³ and w each point's weight with its spins. That gives 4.173, against 4.174 from VASP. Up to 20 eV, where both runs are complete, this sum is 4.042 on the coarser mesh and 4.054 on the finer. The table shows how this sum and the oscillator strengths build up with the transitions' energy.

| Up to (eV) | ε₁(0) so far | Electrons' worth of strength |
| --- | --- | --- |
| 3 | 1.002 | 0.01 |
| 4 | 1.188 | 2.16 |
| 5 | 1.764 | 12.55 |
| 6 | 2.639 | 35.73 |
| 7 | 3.235 | 57.38 |
| 8 | 3.554 | 72.80 |
| 9 | 3.730 | 83.80 |
| 10 | 3.833 | 91.79 |
| 12 | 3.928 | 101.53 |
| 14 | 3.977 | 108.83 |
| 16 | 4.019 | 116.86 |
| 18 | 4.040 | 122.02 |
| 20 | 4.054 | 126.47 |
| 22 | 4.079 | 136.40 |
| 24 | 4.118 | 154.18 |
| 26 | 4.139 | 165.58 |
| 28 | 4.151 | 172.96 |
| 30 | 4.156 | 176.62 |
| all | 4.173 | 197.92 |

A complete set of bands would give about the cell's 384 electrons, so 186 are missing, all in transitions above 22.62 eV. One electron's strength at the energy ΔE adds (4π e² ħ²/mV)/ΔE² = 1.15 eV²/ΔE² to the static permittivity. So the permittivity here is too low, by at most 186 × 1.15/22.62² = 0.42, and by less as far as those transitions lie higher.

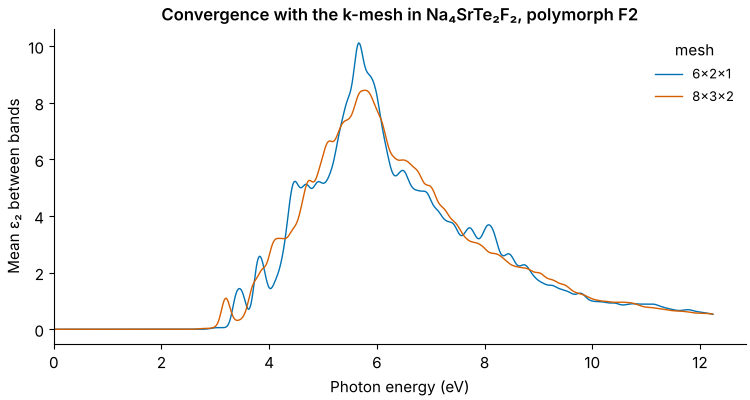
The mean ε₂ of transitions between bands on each k-mesh, as calculated, with no shift and no further smoothing.

#### The gap

The band edges were sought on the finer mesh and in a further run at the held density, at Γ and at the band edges' own points. These are VASP's levels in eV round the gap, where the edges and the least direct gap lie.

```
 k-point     2 :       0.0000    0.5000    0.0000
  band No.  band energies     occupation
    191       2.5955      2.00000
    192       2.6093      2.00000
    193       5.3173      0.00000
    194       5.4536      0.00000
 k-point     3 :       0.0000    0.0000    0.5000
  band No.  band energies     occupation
    191       2.5939      2.00000
    192       2.6080      2.00000
    193       4.8542      0.00000
    194       5.9055      0.00000
```

So r²SCAN+rVV10 has the valence top at (0, 0.5, 0) and the conduction bottom at (0, 0, 0.5), and its gap is 4.8542 − 2.6093 = 2.245 eV. The least direct gap is 2.246 eV, at (0, 0, 0.5).

A semilocal functional tends to make gaps too narrow, so the levels were calculated again in the hybrid HSE06. A gap needs fewer k-points than a spectrum does. It was run at 500 eV on a 4×2×1 mesh, with the band edges' own points added at no weight where the mesh lacks them. r²SCAN was run first with the same settings and no rVV10, to give the starting orbitals and a gap to compare with.

```
 k-point     4 :       0.0000    0.5000    0.0000
  band No.  band energies     occupation
    191       2.6133      2.00000
    192       2.6267      2.00000
    193       5.3658      0.00000
    194       5.5014      0.00000
 k-point     7 :       0.0000    0.0000    0.5000
  band No.  band energies     occupation
    191       2.6118      2.00000
    192       2.6252      2.00000
    193       4.9029      0.00000
    194       5.9673      0.00000
 k-point     1 :       0.0000    0.0000    0.0000
  band No.  band energies     occupation
    191       2.6121      2.00000
    192       2.6253      2.00000
    193       4.9030      0.00000
    194       5.6636      0.00000
```

Its gap is 4.9029 − 2.6267 = 2.276 eV, and its least direct gap among these few points 2.278 eV. The hybrid then took these settings and cycles.

```
ENCUT = 500
NBANDS = 224
GGA = PE
LHFCALC = True
HFSCREEN = 0.20787
PRECFOCK = Fast
```

```
       N       E                     dE             d eps       ncg     rms          rms(c)
DAV:   1    -0.268937197945E+03   -0.26894E+03   -0.29854E+00  3504   0.693E+00    0.650E+00
DAV:   2    -0.268983491106E+03   -0.46293E-01   -0.37476E-01  4672   0.194E+00    0.143E+01
DAV:   3    -0.268984296221E+03   -0.80511E-03   -0.13151E-02  5040   0.445E-01    0.120E+01
DAV:   4    -0.268983296131E+03    0.10001E-02   -0.14199E-03  2576   0.216E-01    0.912E+00
DAV:   5    -0.268982846803E+03    0.44933E-03   -0.99956E-04  2272   0.143E-01    0.695E+00
DAV:   6    -0.268982679213E+03    0.16759E-03   -0.66348E-04  2176   0.110E-01    0.527E+00
DAV:   7    -0.268982605945E+03    0.73268E-04   -0.43964E-04  1952   0.870E-02
   1 F= -.26898261E+03 E0= -.26898261E+03  d E =-.149916E-26
```

These are its levels at every point that was run.

```
 k-point     1 :       0.0000    0.0000    0.0000
  band No.  band energies     occupation
    191       2.3271      2.00000
    192       2.3348      2.00000
    193       4.9840      0.00000
    194       5.5408      0.00000
 k-point     2 :       0.2500    0.0000    0.0000
  band No.  band energies     occupation
    191       2.0726      2.00000
    192       2.1746      2.00000
    193       5.9231      0.00000
    194       6.1117      0.00000
 k-point     3 :       0.5000    0.0000    0.0000
  band No.  band energies     occupation
    191       2.1253      2.00000
    192       2.2558      2.00000
    193       5.7384      0.00000
    194       5.7778      0.00000
 k-point     4 :       0.0000    0.5000    0.0000
  band No.  band energies     occupation
    191       2.3238      2.00000
    192       2.3424      2.00000
    193       5.4553      0.00000
    194       5.5952      0.00000
 k-point     5 :       0.2500    0.5000    0.0000
  band No.  band energies     occupation
    191       1.8398      2.00000
    192       1.8904      2.00000
    193       6.0974      0.00000
    194       6.1297      0.00000
 k-point     6 :       0.5000    0.5000    0.0000
  band No.  band energies     occupation
    191       1.8823      2.00000
    192       1.9806      2.00000
    193       5.6764      0.00000
    194       5.7166      0.00000
 k-point     7 :       0.0000    0.0000    0.5000
  band No.  band energies     occupation
    191       2.3265      2.00000
    192       2.3352      2.00000
    193       4.9839      0.00000
    194       5.8820      0.00000
```

The valence top lies at (0, 0.5, 0) and the conduction bottom at (0, 0, 0.5), so the gap is 4.9839 − 2.3424 = 2.642 eV. Among these points the least direct gap is 2.649 eV, at (0, 0, 0.5). At the same settings the hybrid thus changes the gap by +0.365 eV. Those settings, with no rVV10, a lower cutoff and fewer points, take the gap from r²SCAN+rVV10's 2.245 to 2.276 eV, which no error bar here covers. Against the gap of the spectrum's own bands, HSE06's lies 2.6415 − 2.2449 = 0.3966 eV higher. Moving all their empty levels up by that puts their least direct gap at 2.246 + 0.397 = 2.64 eV.

For an error bar both were run again on a 3×1×1 mesh. First r²SCAN, then HSE06:

```
 k-point     3 :       0.0000    0.5000    0.0000
  band No.  band energies     occupation
    191       2.6307      2.00000
    192       2.6446      2.00000
    193       5.3708      0.00000
    194       5.5073      0.00000
 k-point     4 :       0.0000    0.0000    0.5000
  band No.  band energies     occupation
    191       2.6285      2.00000
    192       2.6439      2.00000
    193       4.9086      0.00000
    194       5.9722      0.00000
```

```
 k-point     3 :       0.0000    0.5000    0.0000
  band No.  band energies     occupation
    191       2.3338      2.00000
    192       2.3518      2.00000
    193       5.4679      0.00000
    194       5.6082      0.00000
 k-point     4 :       0.0000    0.0000    0.5000
  band No.  band energies     occupation
    191       2.3352      2.00000
    192       2.3453      2.00000
    193       5.0008      0.00000
    194       5.8964      0.00000
```

Here the gaps are 4.9086 − 2.6446 = 2.264 eV and 5.0008 − 2.3518 = 2.649 eV, so the hybrid's change is +0.385 eV. HSE06's gaps on the two meshes differ by |2.6415 − 2.6490| = 0.0075 eV.

Heavy atoms' orbitals make up part of the band edges, so r²SCAN was also run with spinors and spin–orbit coupling, self-consistently on a 3×1×1 mesh with the band edges' own points added. Without the coupling it gave edges that are already printed above. These are the edges with it, where each level holds one electron.

```
 k-point     1 :       0.0000    0.0000    0.0000
  band No.  band energies     occupation
    381       2.7071      1.00000
    382       2.7071      1.00000
    383       2.7258      1.00000
    384       2.7258      1.00000
    385       4.9094      0.00000
    386       4.9094      0.00000
    387       5.6700      0.00000
    388       5.6700      0.00000
 k-point     4 :       0.0000    0.0000    0.5000
  band No.  band energies     occupation
    381       2.7082      1.00000
    382       2.7082      1.00000
    383       2.7246      1.00000
    384       2.7246      1.00000
    385       4.9093      0.00000
    386       4.9093      0.00000
    387       5.9732      0.00000
    388       5.9732      0.00000
```

The gap goes from 4.9086 − 2.6446 = 2.264 eV to 4.9093 − 2.7258 = 2.183 eV, a change of -0.080 eV. Added to HSE06's gap, that gives 2.56 eV. The spectrum below leaves the coupling out.

#### Which transitions are allowed

A transition's oscillator strength along an axis is f = ΔE |r|² / (ħ²/2m), with r the dipole between its two states, read from VASP's file WAVEDER. It is added up over degenerate levels, for one spin. ħ²/2m is 3.810 eV Å². Here and below, physical constants are CODATA's. V1 is the highest filled band and C1 the lowest empty one. Here a transition counts as allowed if f reaches 0.05 along some axis, as forbidden if it stays under 0.001, and as weak in between. These are the lowest at the points of the further run, among those from at most the 11 highest filled bands to at most the 7 lowest empty ones, with r²SCAN+rVV10's own energies.

At (0.062, 0.167, 0.25):

| ΔE (eV) | From | To | r² along x, y, z (Å²) | f along x | f along y | f along z | Kind |
| --- | --- | --- | --- | --- | --- | --- | --- |
| 2.496 | V1 (Te p 96%) | C1 (Sr d 82% and Te d 10%) | 0.0001, 0.0000, 0.0004 | 0.0001 | 0.0000 | 0.0003 | forbidden |
| 2.510 | V2 (Te p 96%) | C1 (Sr d 82% and Te d 10%) | 0.0001, 0.0002, 0.0001 | 0.0001 | 0.0001 | 0.0001 | forbidden |
| 2.613 | V3 (Te p 95%) | C1 (Sr d 82% and Te d 10%) | 0.0002, 0.0030, 0.0003 | 0.0001 | 0.0021 | 0.0002 | weak |
| 2.704 | V4 (Te p 96%) | C1 (Sr d 82% and Te d 10%) | 0.0011, 0.0035, 0.0003 | 0.0008 | 0.0025 | 0.0002 | weak |
| 2.712 | V5 (Te p 94%) | C1 (Sr d 82% and Te d 10%) | 0.0145, 0.0001, 0.0023 | 0.0103 | 0.0000 | 0.0016 | weak |
| 2.760 | V6 (Te p 93%) | C1 (Sr d 82% and Te d 10%) | 0.0367, 0.0026, 0.0020 | 0.0266 | 0.0019 | 0.0014 | weak |
| 2.794 | V7 (Te p 96%) | C1 (Sr d 82% and Te d 10%) | 0.0004, 0.0042, 0.0002 | 0.0003 | 0.0031 | 0.0002 | weak |
| 2.813 | V8 (Te p 93%) | C1 (Sr d 82% and Te d 10%) | 0.0005, 0.0212, 0.0018 | 0.0004 | 0.0156 | 0.0013 | weak |
| 2.837 | V9 (Te p 93%) | C1 (Sr d 82% and Te d 10%) | 0.0056, 0.0018, 0.0003 | 0.0042 | 0.0014 | 0.0003 | weak |
| 2.864 | V10 (Te p 93%) | C1 (Sr d 82% and Te d 10%) | 0.0010, 0.0035, 0.0010 | 0.0008 | 0.0026 | 0.0008 | weak |
| 2.903 | V11 (Te p 90%) | C1 (Sr d 82% and Te d 10%) | 0.0023, 0.0020, 0.0002 | 0.0017 | 0.0015 | 0.0002 | weak |
| 3.361 | V1 (Te p 96%) | C2 (Te s 32%, Na s 31% and Sr s 12%) | 0.0003, 0.0438, 0.0046 | 0.0003 | 0.0387 | 0.0040 | weak |

At (0, 0.5, 0):

| ΔE (eV) | From | To | r² along x, y, z (Å²) | f along x | f along y | f along z | Kind |
| --- | --- | --- | --- | --- | --- | --- | --- |
| 2.708 | V1 (Te p 97%) | C1 (Sr d 77%) | 0.0000, 0.0002, 0.0000 | 0.0000 | 0.0001 | 0.0000 | forbidden |
| 2.722 | V2 (Te p 97%) | C1 (Sr d 77%) | 0.0000, 0.0000, 0.0000 | 0.0000 | 0.0000 | 0.0000 | forbidden |
| 2.828 | V3 (Te p 96%) | C1 (Sr d 77%) | 0.0000, 0.0086, 0.0000 | 0.0000 | 0.0064 | 0.0000 | weak |
| 2.844 | V1 (Te p 97%) | C2 (Sr d 76%) | 0.0000, 0.0096, 0.0000 | 0.0000 | 0.0072 | 0.0000 | weak |
| 2.858 | V2 (Te p 97%) | C2 (Sr d 76%) | 0.0000, 0.0000, 0.0000 | 0.0000 | 0.0000 | 0.0000 | forbidden |
| 2.910 | V4 (Te p 97%) | C1 (Sr d 77%) | 0.0000, 0.0003, 0.0000 | 0.0000 | 0.0002 | 0.0000 | forbidden |
| 2.965 | V3 (Te p 96%) | C2 (Sr d 76%) | 0.0000, 0.0064, 0.0000 | 0.0000 | 0.0050 | 0.0000 | weak |
| 3.012 | V5 (Te p 96%) | C1 (Sr d 77%) | 0.0000, 0.0082, 0.0000 | 0.0000 | 0.0065 | 0.0000 | weak |
| 3.025 | V6 (Te p 93%) | C1 (Sr d 77%) | 0.0000, 0.0055, 0.0000 | 0.0000 | 0.0044 | 0.0000 | weak |
| 3.046 | V4 (Te p 97%) | C2 (Sr d 76%) | 0.0000, 0.0013, 0.0000 | 0.0000 | 0.0010 | 0.0000 | weak |
| 3.053 | V7 (Te p 96%) | C1 (Sr d 77%) | 0.0000, 0.0190, 0.0000 | 0.0000 | 0.0152 | 0.0000 | weak |
| 3.138 | V8 (Te p 93%) | C1 (Sr d 77%) | 0.0000, 0.2280, 0.0000 | 0.0000 | 0.1878 | 0.0000 | allowed |

At (0, 0, 0.5):

| ΔE (eV) | From | To | r² along x, y, z (Å²) | f along x | f along y | f along z | Kind |
| --- | --- | --- | --- | --- | --- | --- | --- |
| 2.246 | V1 (Te p 96%) | C1 (Sr d 86% and Te d 11%) | 0.0000, 0.0003, 0.0000 | 0.0000 | 0.0002 | 0.0000 | forbidden |
| 2.260 | V2 (Te p 97%) | C1 (Sr d 86% and Te d 11%) | 0.0000, 0.0007, 0.0000 | 0.0000 | 0.0004 | 0.0000 | forbidden |
| 2.356 | V3 (Te p 96%) | C1 (Sr d 86% and Te d 11%) | 0.0000, 0.0063, 0.0000 | 0.0000 | 0.0039 | 0.0000 | weak |
| 2.454 | V4 (Te p 97%) | C1 (Sr d 86% and Te d 11%) | 0.0000, 0.0073, 0.0000 | 0.0000 | 0.0047 | 0.0000 | weak |
| 2.475 | V5 (Te p 94%) | C1 (Sr d 86% and Te d 11%) | 0.0347, 0.0000, 0.0004 | 0.0226 | 0.0000 | 0.0003 | weak |
| 2.533 | V6 (Te p 94%) | C1 (Sr d 86% and Te d 11%) | 0.0429, 0.0000, 0.0001 | 0.0285 | 0.0000 | 0.0000 | weak |
| 2.537 | V7 (Te p 97%) | C1 (Sr d 86% and Te d 11%) | 0.0000, 0.0000, 0.0000 | 0.0000 | 0.0000 | 0.0000 | forbidden |
| 2.557 | V8 (Te p 93%) | C1 (Sr d 86% and Te d 11%) | 0.0000, 0.0552, 0.0000 | 0.0000 | 0.0371 | 0.0000 | weak |
| 2.595 | V9 (Te p 93%) | C1 (Sr d 86% and Te d 11%) | 0.0002, 0.0000, 0.0000 | 0.0001 | 0.0000 | 0.0000 | forbidden |
| 2.601 | V10 (Te p 95%) | C1 (Sr d 86% and Te d 11%) | 0.0000, 0.0038, 0.0000 | 0.0000 | 0.0026 | 0.0000 | weak |
| 2.666 | V11 (Te p 93%) | C1 (Sr d 86% and Te d 11%) | 0.0000, 0.0002, 0.0000 | 0.0000 | 0.0002 | 0.0000 | forbidden |
| 3.297 | V1 (Te p 96%) | C2 (Sr d 24%, Te s 23%, Na s 19% and Sr s 13%) | 0.0000, 0.0064, 0.0000 | 0.0000 | 0.0055 | 0.0000 | weak |

At Γ:

| ΔE (eV) | From | To | r² along x, y, z (Å²) | f along x | f along y | f along z | Kind |
| --- | --- | --- | --- | --- | --- | --- | --- |
| 2.246 | V1 (Te p 96%) | C1 (Sr d 86% and Te d 11%) | 0.0000, 0.0006, 0.0000 | 0.0000 | 0.0003 | 0.0000 | forbidden |
| 2.260 | V2 (Te p 97%) | C1 (Sr d 86% and Te d 11%) | 0.0000, 0.0005, 0.0000 | 0.0000 | 0.0003 | 0.0000 | forbidden |
| 2.357 | V3 (Te p 96%) | C1 (Sr d 86% and Te d 11%) | 0.0000, 0.0065, 0.0000 | 0.0000 | 0.0040 | 0.0000 | weak |
| 2.452 | V4 (Te p 97%) | C1 (Sr d 86% and Te d 11%) | 0.0000, 0.0072, 0.0000 | 0.0000 | 0.0046 | 0.0000 | weak |
| 2.476 | V5 (Te p 94%) | C1 (Sr d 86% and Te d 11%) | 0.0387, 0.0000, 0.0004 | 0.0251 | 0.0000 | 0.0003 | weak |
| 2.531 | V6 (Te p 94%) | C1 (Sr d 86% and Te d 11%) | 0.0272, 0.0000, 0.0000 | 0.0181 | 0.0000 | 0.0000 | weak |
| 2.537 | V7 (Te p 97%) | C1 (Sr d 86% and Te d 11%) | 0.0000, 0.0000, 0.0000 | 0.0000 | 0.0000 | 0.0000 | forbidden |
| 2.558 | V8 (Te p 93%) | C1 (Sr d 86% and Te d 11%) | 0.0000, 0.0600, 0.0000 | 0.0000 | 0.0403 | 0.0000 | weak |
| 2.596 | V9 (Te p 93%) | C1 (Sr d 86% and Te d 11%) | 0.0077, 0.0000, 0.0000 | 0.0053 | 0.0000 | 0.0000 | weak |
| 2.600 | V10 (Te p 95%) | C1 (Sr d 86% and Te d 11%) | 0.0000, 0.0001, 0.0000 | 0.0000 | 0.0001 | 0.0000 | forbidden |
| 2.666 | V11 (Te p 93%) | C1 (Sr d 86% and Te d 11%) | 0.0000, 0.0002, 0.0000 | 0.0000 | 0.0001 | 0.0000 | forbidden |
| 2.988 | V1 (Te p 96%) | C2 (Te s 40%, Na s 37% and Sr s 15%) | 0.0000, 0.1303, 0.0000 | 0.0000 | 0.1022 | 0.0000 | allowed |

The lowest transition, at (0, 0, 0.5), goes from Te p 96% to Sr d 86% and Te d 11%. It is forbidden. The lowest allowed one at the points listed lies 0.742 eV higher, at Γ.

#### The spectrum

These are rows of VASP's imaginary part, every 0.1 eV and then every 0.5, on the 8×3×2 mesh, from just under the gap, before any shift.

```
  frequency dependent IMAGINARY DIELECTRIC FUNCTION (independent particle, no local field effects) density-density
     E(ev)      X         Y         Z
    2.000000    0.000000    0.000000    0.000000
    2.100000    0.000000    0.000000    0.000000
    2.200000    0.000000    0.000000    0.000000
    2.300000    0.000003    0.000003    0.000010
    2.400000    0.000066    0.000106    0.000194
    2.500000    0.000411    0.001102    0.000591
    2.600000    0.006733    0.004587    0.001220
    2.700000    0.036817    0.013887    0.004274
    2.800000    0.043289    0.032635    0.005719
    2.900000    0.052922    0.043850    0.004551
    3.000000    0.154276    0.181780    0.003040
    3.100000    0.799180    0.947149    0.002155
    3.200000    1.700640    1.436267    0.010143
    3.300000    0.983364    0.784376    0.051138
    3.400000    0.298025    0.519230    0.142741
    3.500000    0.516053    0.511478    0.207095
    3.600000    1.244810    1.127781    0.351024
    3.700000    1.670679    2.210577    0.893819
    3.800000    2.094478    2.514494    1.175685
    3.900000    2.862558    2.273837    1.262023
    4.000000    3.430883    2.656176    1.632839
    4.100000    3.968448    3.522732    2.026764
    4.200000    3.423919    3.405936    2.861511
    4.300000    3.042554    3.187681    3.337051
    4.400000    2.790811    3.457701    3.951452
    4.500000    2.986104    3.530918    4.653510
    4.600000    4.312837    4.445279    4.364617
    4.700000    5.419313    5.329785    4.719046
    4.800000    5.335646    4.967362    5.295829
    4.900000    5.840261    5.287706    5.302621
    5.000000    7.134499    5.918773    5.356782
    5.100000    8.313137    5.903556    5.685903
    5.200000    8.054203    6.228005    5.665673
    5.300000    7.521103    7.726288    5.856869
    5.400000    7.148949    8.369623    6.534810
    5.500000    7.169004    8.462090    6.941920
    5.600000    7.034719    8.667912    8.261899
    5.700000    7.105979    8.137525    9.928640
    5.800000    7.149115    7.424465   10.702110
    5.900000    7.083145    6.927603   10.531410
    6.000000    6.826564    6.748737    9.692353
    6.100000    6.679976    6.951644    8.206085
    6.200000    6.187815    6.754491    6.699138
    6.300000    6.192365    6.312868    5.860192
    6.400000    7.019876    5.612658    5.287978
    6.500000    7.361730    5.560999    5.021561
    6.600000    7.076936    5.739896    4.775059
    6.700000    6.734217    5.817372    4.550174
    6.800000    6.199213    5.754440    4.430611
    6.900000    5.235127    5.948674    4.206390
    7.000000    4.625870    6.296571    4.203204
    7.100000    4.095899    5.658719    4.241284
    7.200000    3.889795    4.726418    4.397993
    7.300000    3.767192    4.222261    4.370690
    7.400000    3.330276    3.800380    4.472447
    7.500000    3.089613    3.517093    4.378314
    7.600000    2.970370    2.949345    4.114239
    7.700000    2.855784    2.674531    3.916258
    7.800000    2.761486    2.714501    3.751789
    7.900000    2.778831    2.693364    3.534203
    8.000000    2.732761    2.550237    3.294736
    8.100000    2.662568    2.464150    2.978184
    8.200000    2.767815    2.442032    2.803162
    8.300000    2.944572    2.240404    2.568561
    8.400000    2.798411    2.169248    2.301854
    8.500000    2.613424    2.153622    2.050936
    8.600000    2.570060    2.101145    1.957520
    8.700000    2.560920    2.081441    1.879881
    8.800000    2.506786    2.087677    1.823049
    8.900000    2.186671    2.134142    1.806137
    9.000000    2.073965    2.161457    1.759914
    9.100000    1.935815    2.018304    1.711182
    9.200000    1.657023    1.979034    1.697828
    9.300000    1.400814    2.011236    1.717088
    9.400000    1.331792    1.850329    1.663609
    9.500000    1.271760    1.662890    1.736255
    9.600000    1.171871    1.377259    1.683592
    9.700000    1.134955    1.184600    1.566993
    9.800000    1.100091    1.107349    1.505805
    9.900000    1.017319    1.060855    1.411184
   10.000000    0.947368    0.999624    1.290547
   10.100000    0.906472    0.949501    1.219911
   10.200000    0.880003    0.934851    1.170315
   10.300000    0.883155    0.921665    1.124962
   10.400000    0.911478    0.904550    1.051848
   10.500000    0.948723    0.879456    1.025558
   10.600000    1.013245    0.836538    1.003647
   10.700000    1.017185    0.806301    0.993066
   10.800000    0.944992    0.796585    0.947277
   10.900000    0.824170    0.804075    0.858286
   11.000000    0.756864    0.773005    0.822082
   11.100000    0.736681    0.756532    0.806542
   11.200000    0.714830    0.728516    0.777127
   11.300000    0.700756    0.693711    0.748897
   11.400000    0.652778    0.663049    0.732734
   11.500000    0.622116    0.657437    0.689944
   11.600000    0.633315    0.636697    0.667190
   11.700000    0.627647    0.609113    0.653642
   11.800000    0.608294    0.612150    0.595005
   11.900000    0.580418    0.612172    0.536281
   12.000000    0.561208    0.621940    0.520800
   12.100000    0.549280    0.605837    0.525601
   12.200000    0.522031    0.609402    0.508431
   12.500000    0.476779    0.526048    0.511799
   13.000000    0.480186    0.467459    0.528351
   13.500000    0.498345    0.478838    0.522718
   14.000000    0.671639    0.468879    0.524491
   14.500000    0.492431    0.673856    0.528605
   15.000000    0.429087    0.508355    0.467559
   15.500000    0.512140    0.417158    0.418417
   16.000000    0.336716    0.321974    0.372978
   16.500000    0.271001    0.307117    0.315245
   17.000000    0.257760    0.277403    0.267916
   17.500000    0.255445    0.252119    0.230462
   18.000000    0.238342    0.230676    0.219842
   18.500000    0.210599    0.222334    0.211691
   19.000000    0.185871    0.214622    0.193602
   19.500000    0.201472    0.215780    0.193235
   20.000000    0.248477    0.240842    0.198733
   20.500000    0.297376    0.311633    0.342126
   21.000000    0.450635    0.408081    0.483729
   21.500000    0.419169    0.530147    0.521260
   22.000000    0.640814    0.600234    0.581800
   22.500000    0.712039    0.784761    0.755365
```

Every transition under 30 eV was moved up by the 0.397 eV that brings the gap to HSE06's, with its dipole kept, and ε₁ was found again. That takes the mean static permittivity from 4.17 to 3.98, with principal values from 3.88 to 4.04.

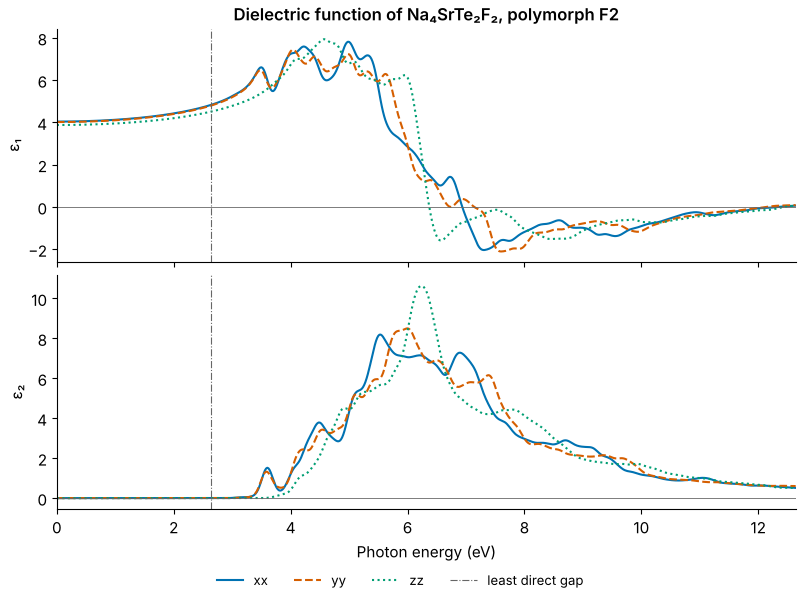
The real (top) and imaginary (bottom) diagonal parts of the dielectric tensor from independent transitions in r²SCAN+rVV10, moved up by 0.40 eV to HSE06's gap, smoothed by 0.05 eV.

The table gives the tensor that results, in the axes above, each value as a mean over 0.02 eV. The complex index is n + ik = √ε, the absorption coefficient is α = 4πk/λ, and the reflectance face on is |(√ε − 1)/(√ε + 1)|². In the table n, k and α are those of the mean of the tensor's diagonal, and R is the mean over its three principal polarisations.

| Energy (eV) | ε₁ xx | ε₁ yy | ε₁ zz | ε₁ xz | ε₂ xx | ε₂ yy | ε₂ zz | ε₂ xz | n | k | α (1/µm) | R (%) |
| --- | --- | --- | --- | --- | --- | --- | --- | --- | --- | --- | --- | --- |
| 0.0 | 4.04 | 4.02 | 3.88 | -0.01 | 0.00 | 0.00 | 0.00 | 0.00 | 1.995 | 0.000 | 0.00 | 11.0 |
| 0.5 | 4.06 | 4.04 | 3.90 | -0.01 | 0.00 | 0.00 | 0.00 | 0.00 | 2.000 | 0.000 | 0.00 | 11.1 |
| 1.0 | 4.12 | 4.10 | 3.95 | -0.01 | 0.00 | 0.00 | 0.00 | 0.00 | 2.015 | 0.000 | 0.00 | 11.3 |
| 1.5 | 4.24 | 4.22 | 4.05 | -0.01 | 0.00 | 0.00 | 0.00 | 0.00 | 2.042 | 0.000 | 0.00 | 11.7 |
| 1.7 | 4.31 | 4.28 | 4.10 | -0.01 | 0.00 | 0.00 | 0.00 | 0.00 | 2.057 | 0.000 | 0.00 | 11.9 |
| 1.8 | 4.34 | 4.32 | 4.13 | -0.01 | 0.00 | 0.00 | 0.00 | 0.00 | 2.065 | 0.000 | 0.00 | 12.1 |
| 1.9 | 4.38 | 4.36 | 4.16 | -0.01 | 0.00 | 0.00 | 0.00 | 0.00 | 2.074 | 0.000 | 0.00 | 12.2 |
| 2.0 | 4.43 | 4.40 | 4.20 | -0.01 | 0.00 | 0.00 | 0.00 | 0.00 | 2.084 | 0.000 | 0.00 | 12.3 |
| 2.1 | 4.47 | 4.45 | 4.24 | -0.01 | 0.00 | 0.00 | 0.00 | 0.00 | 2.094 | 0.000 | 0.00 | 12.5 |
| 2.2 | 4.53 | 4.50 | 4.28 | -0.01 | 0.00 | 0.00 | 0.00 | 0.00 | 2.106 | 0.000 | 0.00 | 12.7 |
| 2.3 | 4.58 | 4.56 | 4.33 | -0.01 | 0.00 | 0.00 | 0.00 | 0.00 | 2.119 | 0.000 | 0.00 | 12.9 |
| 2.4 | 4.65 | 4.62 | 4.37 | -0.01 | 0.00 | 0.00 | 0.00 | 0.00 | 2.132 | 0.000 | 0.00 | 13.1 |
| 2.5 | 4.72 | 4.69 | 4.43 | -0.01 | 0.00 | 0.00 | 0.00 | 0.00 | 2.147 | 0.000 | 0.00 | 13.3 |
| 2.6 | 4.80 | 4.76 | 4.49 | -0.01 | 0.00 | 0.00 | 0.00 | 0.00 | 2.164 | 0.000 | 0.00 | 13.5 |
| 2.7 | 4.88 | 4.85 | 4.55 | -0.01 | 0.00 | 0.00 | 0.00 | 0.00 | 2.182 | 0.000 | 0.00 | 13.8 |
| 2.8 | 4.98 | 4.95 | 4.62 | -0.01 | 0.00 | 0.00 | 0.00 | 0.00 | 2.203 | 0.000 | 0.00 | 14.1 |
| 2.9 | 5.10 | 5.06 | 4.70 | -0.01 | 0.00 | 0.00 | 0.00 | 0.00 | 2.225 | 0.000 | 0.00 | 14.4 |
| 3.0 | 5.24 | 5.19 | 4.78 | -0.01 | 0.01 | 0.00 | 0.00 | 0.00 | 2.252 | 0.001 | 0.03 | 14.8 |
| 3.1 | 5.40 | 5.35 | 4.88 | -0.01 | 0.04 | 0.01 | 0.00 | 0.00 | 2.282 | 0.004 | 0.13 | 15.2 |
| 3.2 | 5.56 | 5.53 | 4.98 | -0.01 | 0.04 | 0.03 | 0.01 | 0.00 | 2.314 | 0.006 | 0.19 | 15.7 |
| 3.3 | 5.83 | 5.79 | 5.09 | -0.01 | 0.05 | 0.05 | 0.00 | 0.00 | 2.360 | 0.008 | 0.25 | 16.4 |
| 3.4 | 6.25 | 6.23 | 5.22 | -0.01 | 0.15 | 0.17 | 0.00 | 0.00 | 2.429 | 0.022 | 0.77 | 17.3 |
| 3.5 | 6.79 | 6.63 | 5.38 | -0.02 | 0.84 | 0.93 | 0.00 | 0.00 | 2.506 | 0.118 | 4.18 | 18.5 |
| 3.6 | 6.00 | 5.81 | 5.58 | -0.01 | 1.77 | 1.49 | 0.01 | -0.01 | 2.418 | 0.226 | 8.24 | 17.8 |
| 3.7 | 5.29 | 5.55 | 5.82 | 0.01 | 0.90 | 0.77 | 0.06 | -0.02 | 2.359 | 0.122 | 4.57 | 16.6 |
| 3.8 | 6.03 | 6.09 | 6.05 | 0.03 | 0.29 | 0.51 | 0.15 | 0.02 | 2.462 | 0.064 | 2.46 | 17.9 |
| 3.9 | 6.87 | 6.69 | 6.31 | -0.01 | 0.52 | 0.52 | 0.21 | 0.07 | 2.575 | 0.081 | 3.21 | 19.4 |
| 4.0 | 7.32 | 7.50 | 6.75 | -0.08 | 1.24 | 1.15 | 0.36 | 0.06 | 2.686 | 0.171 | 6.91 | 21.1 |
| 4.1 | 7.24 | 7.34 | 7.05 | -0.10 | 1.67 | 2.22 | 0.89 | -0.02 | 2.701 | 0.295 | 12.27 | 21.7 |
| 4.2 | 7.68 | 6.83 | 6.97 | -0.04 | 2.12 | 2.49 | 1.15 | -0.04 | 2.700 | 0.356 | 15.14 | 21.9 |
| 4.3 | 7.43 | 6.75 | 7.26 | -0.04 | 2.96 | 2.32 | 1.27 | -0.04 | 2.703 | 0.403 | 17.58 | 22.2 |
| 4.4 | 7.23 | 7.24 | 7.54 | 0.00 | 3.49 | 2.73 | 1.67 | -0.01 | 2.750 | 0.478 | 21.33 | 23.2 |
| 4.5 | 6.37 | 6.84 | 7.84 | -0.05 | 3.91 | 3.48 | 2.07 | 0.03 | 2.711 | 0.582 | 26.54 | 23.4 |
| 4.6 | 5.92 | 6.33 | 7.99 | -0.08 | 3.37 | 3.37 | 2.89 | 0.02 | 2.666 | 0.602 | 28.07 | 22.8 |
| 4.7 | 6.09 | 6.55 | 7.69 | -0.13 | 3.06 | 3.20 | 3.36 | -0.02 | 2.671 | 0.601 | 28.61 | 22.8 |
| 4.8 | 6.49 | 6.66 | 7.77 | -0.07 | 2.79 | 3.50 | 4.00 | -0.08 | 2.715 | 0.632 | 30.73 | 23.5 |
| 4.9 | 7.49 | 6.94 | 7.03 | -0.11 | 3.03 | 3.55 | 4.61 | -0.02 | 2.759 | 0.676 | 33.57 | 24.4 |
| 5.0 | 7.96 | 7.40 | 6.70 | -0.15 | 4.37 | 4.45 | 4.36 | -0.15 | 2.821 | 0.779 | 39.49 | 25.8 |
| 5.1 | 7.28 | 6.58 | 6.98 | -0.04 | 5.36 | 5.37 | 4.75 | -0.21 | 2.793 | 0.924 | 47.74 | 26.7 |
| 5.2 | 6.88 | 6.11 | 6.49 | 0.04 | 5.35 | 4.96 | 5.31 | -0.16 | 2.722 | 0.957 | 50.42 | 26.3 |
| 5.3 | 7.24 | 6.51 | 6.10 | 0.02 | 5.92 | 5.27 | 5.32 | -0.15 | 2.759 | 0.998 | 53.59 | 27.0 |
| 5.4 | 7.04 | 6.19 | 6.04 | 0.11 | 7.19 | 5.96 | 5.38 | -0.16 | 2.769 | 1.115 | 61.04 | 28.2 |
| 5.5 | 5.66 | 5.81 | 5.91 | 0.12 | 8.34 | 5.91 | 5.66 | -0.05 | 2.702 | 1.228 | 68.47 | 28.9 |
| 5.6 | 4.18 | 6.40 | 5.71 | 0.04 | 8.00 | 6.29 | 5.67 | -0.07 | 2.647 | 1.256 | 71.31 | 29.1 |
| 5.7 | 3.58 | 6.05 | 6.05 | 0.11 | 7.49 | 7.79 | 5.87 | -0.08 | 2.646 | 1.332 | 76.96 | 30.1 |
| 5.8 | 3.37 | 4.71 | 6.02 | 0.06 | 7.15 | 8.41 | 6.51 | -0.05 | 2.591 | 1.419 | 83.44 | 30.7 |
| 5.9 | 3.13 | 3.82 | 6.16 | 0.12 | 7.15 | 8.36 | 6.95 | -0.13 | 2.553 | 1.466 | 87.68 | 31.3 |
| 6.0 | 2.84 | 2.99 | 6.30 | 0.21 | 7.03 | 8.58 | 8.34 | -0.03 | 2.549 | 1.566 | 95.25 | 32.6 |
| 6.1 | 2.62 | 1.77 | 5.14 | 0.15 | 7.10 | 8.17 | 9.94 | 0.03 | 2.466 | 1.704 | 105.35 | 34.1 |
| 6.2 | 2.25 | 1.39 | 3.21 | 0.24 | 7.17 | 7.45 | 10.69 | 0.04 | 2.348 | 1.797 | 112.90 | 34.8 |
| 6.3 | 1.71 | 1.15 | 1.30 | 0.14 | 7.08 | 6.91 | 10.59 | 0.30 | 2.202 | 1.861 | 118.80 | 35.4 |
| 6.4 | 1.45 | 1.36 | -0.54 | -0.12 | 6.82 | 6.75 | 9.64 | 0.18 | 2.065 | 1.874 | 121.53 | 35.6 |
| 6.5 | 1.09 | 0.98 | -1.49 | -0.11 | 6.68 | 6.96 | 8.16 | 0.04 | 1.932 | 1.881 | 123.90 | 36.4 |
| 6.6 | 0.97 | 0.42 | -1.62 | -0.05 | 6.17 | 6.75 | 6.66 | -0.05 | 1.796 | 1.817 | 121.55 | 35.7 |
| 6.7 | 1.49 | -0.02 | -1.29 | 0.05 | 6.21 | 6.26 | 5.85 | -0.02 | 1.756 | 1.739 | 118.10 | 34.6 |
| 6.8 | 1.30 | 0.07 | -1.04 | 0.06 | 7.06 | 5.59 | 5.27 | 0.08 | 1.744 | 1.713 | 118.04 | 34.1 |
| 6.9 | 0.29 | 0.40 | -0.74 | -0.01 | 7.35 | 5.57 | 5.01 | 0.11 | 1.727 | 1.731 | 121.07 | 34.0 |
| 7.0 | -0.51 | 0.36 | -0.72 | -0.12 | 7.08 | 5.76 | 4.78 | 0.09 | 1.672 | 1.756 | 124.57 | 34.6 |
| 7.1 | -1.13 | 0.08 | -0.53 | -0.16 | 6.72 | 5.83 | 4.54 | -0.08 | 1.611 | 1.767 | 127.17 | 35.1 |
| 7.2 | -1.86 | -0.10 | -0.50 | 0.00 | 6.16 | 5.75 | 4.40 | -0.17 | 1.530 | 1.777 | 129.71 | 35.9 |
| 7.3 | -2.07 | -0.22 | -0.33 | 0.12 | 5.20 | 5.95 | 4.20 | -0.06 | 1.470 | 1.742 | 128.87 | 35.8 |
| 7.4 | -1.98 | -1.00 | -0.20 | 0.06 | 4.61 | 6.29 | 4.21 | 0.05 | 1.429 | 1.761 | 132.10 | 36.6 |
| 7.5 | -1.79 | -2.01 | -0.12 | 0.00 | 4.08 | 5.61 | 4.24 | 0.01 | 1.326 | 1.750 | 133.04 | 37.4 |
| 7.6 | -1.52 | -2.11 | -0.17 | 0.02 | 3.89 | 4.72 | 4.42 | 0.01 | 1.275 | 1.702 | 131.09 | 37.1 |
| 7.7 | -1.60 | -2.08 | -0.37 | 0.03 | 3.76 | 4.19 | 4.39 | 0.00 | 1.221 | 1.685 | 131.51 | 37.6 |
| 7.8 | -1.58 | -1.94 | -0.51 | 0.06 | 3.32 | 3.80 | 4.45 | 0.07 | 1.171 | 1.647 | 130.22 | 37.7 |
| 7.9 | -1.32 | -2.00 | -0.86 | -0.04 | 3.08 | 3.51 | 4.36 | 0.10 | 1.121 | 1.629 | 130.40 | 37.9 |
| 8.0 | -1.18 | -1.88 | -1.05 | -0.08 | 2.97 | 2.93 | 4.12 | 0.04 | 1.059 | 1.577 | 127.90 | 37.7 |
| 8.1 | -1.06 | -1.46 | -1.16 | -0.09 | 2.85 | 2.67 | 3.90 | -0.01 | 1.036 | 1.516 | 124.48 | 36.1 |
| 8.2 | -0.91 | -1.21 | -1.26 | -0.06 | 2.75 | 2.72 | 3.74 | -0.05 | 1.036 | 1.482 | 123.19 | 34.7 |
| 8.3 | -0.80 | -1.22 | -1.39 | -0.04 | 2.78 | 2.70 | 3.54 | -0.06 | 1.019 | 1.475 | 124.06 | 34.8 |
| 8.4 | -0.80 | -1.18 | -1.52 | -0.02 | 2.73 | 2.55 | 3.29 | -0.11 | 0.980 | 1.458 | 124.10 | 35.1 |
| 8.5 | -0.69 | -1.06 | -1.51 | 0.08 | 2.67 | 2.46 | 2.98 | -0.10 | 0.956 | 1.414 | 121.84 | 34.3 |
| 8.6 | -0.59 | -1.06 | -1.50 | 0.08 | 2.78 | 2.43 | 2.80 | 0.00 | 0.953 | 1.400 | 122.02 | 34.1 |
| 8.7 | -0.77 | -1.04 | -1.50 | 0.05 | 2.94 | 2.24 | 2.55 | 0.00 | 0.922 | 1.397 | 123.21 | 35.0 |
| 8.8 | -0.98 | -0.89 | -1.46 | 0.04 | 2.78 | 2.17 | 2.29 | 0.03 | 0.880 | 1.372 | 122.34 | 35.2 |
| 8.9 | -0.98 | -0.83 | -1.29 | 0.00 | 2.61 | 2.15 | 2.04 | 0.01 | 0.854 | 1.328 | 119.83 | 34.6 |
| 9.0 | -0.98 | -0.78 | -1.11 | 0.01 | 2.57 | 2.10 | 1.95 | -0.02 | 0.851 | 1.297 | 118.30 | 33.6 |
| 9.1 | -1.03 | -0.72 | -1.01 | 0.04 | 2.56 | 2.08 | 1.88 | -0.02 | 0.849 | 1.281 | 118.13 | 33.0 |
| 9.2 | -1.26 | -0.67 | -0.89 | 0.05 | 2.50 | 2.08 | 1.82 | 0.01 | 0.834 | 1.279 | 119.30 | 33.2 |
| 9.3 | -1.33 | -0.68 | -0.82 | 0.03 | 2.17 | 2.14 | 1.80 | 0.03 | 0.807 | 1.262 | 118.95 | 33.6 |
| 9.4 | -1.26 | -0.78 | -0.76 | 0.02 | 2.07 | 2.16 | 1.76 | 0.01 | 0.798 | 1.253 | 119.42 | 33.6 |
| 9.5 | -1.37 | -0.88 | -0.72 | 0.03 | 1.93 | 2.02 | 1.71 | 0.03 | 0.755 | 1.249 | 120.22 | 34.8 |
| 9.6 | -1.38 | -0.82 | -0.62 | 0.01 | 1.65 | 1.98 | 1.70 | 0.04 | 0.731 | 1.214 | 118.11 | 34.8 |
| 9.7 | -1.23 | -0.95 | -0.64 | -0.03 | 1.40 | 2.01 | 1.72 | 0.02 | 0.712 | 1.202 | 118.15 | 35.5 |
| 9.8 | -1.05 | -1.10 | -0.60 | -0.01 | 1.33 | 1.85 | 1.66 | -0.03 | 0.686 | 1.177 | 116.92 | 35.5 |
| 9.9 | -1.00 | -1.17 | -0.59 | 0.03 | 1.27 | 1.65 | 1.74 | -0.01 | 0.664 | 1.168 | 117.18 | 36.2 |
| 10.0 | -0.90 | -1.16 | -0.71 | 0.03 | 1.17 | 1.36 | 1.68 | 0.02 | 0.615 | 1.141 | 115.62 | 37.6 |
| 10.1 | -0.80 | -0.99 | -0.72 | 0.02 | 1.13 | 1.18 | 1.57 | 0.03 | 0.593 | 1.091 | 111.64 | 36.9 |
| 10.2 | -0.76 | -0.86 | -0.72 | 0.01 | 1.10 | 1.11 | 1.51 | 0.04 | 0.585 | 1.059 | 109.44 | 36.1 |
| 10.3 | -0.71 | -0.77 | -0.74 | -0.01 | 1.01 | 1.06 | 1.41 | 0.02 | 0.563 | 1.030 | 107.54 | 36.1 |
| 10.4 | -0.62 | -0.70 | -0.70 | 0.00 | 0.94 | 0.99 | 1.28 | 0.02 | 0.545 | 0.985 | 103.81 | 35.4 |
| 10.5 | -0.53 | -0.60 | -0.64 | -0.01 | 0.90 | 0.95 | 1.22 | 0.02 | 0.543 | 0.942 | 100.21 | 33.7 |
| 10.6 | -0.44 | -0.52 | -0.59 | -0.01 | 0.88 | 0.93 | 1.17 | 0.00 | 0.549 | 0.905 | 97.24 | 31.9 |
| 10.7 | -0.35 | -0.47 | -0.57 | -0.01 | 0.88 | 0.92 | 1.12 | 0.01 | 0.554 | 0.880 | 95.39 | 30.5 |
| 10.8 | -0.29 | -0.43 | -0.52 | 0.00 | 0.91 | 0.90 | 1.05 | 0.00 | 0.560 | 0.852 | 93.28 | 29.1 |
| 10.9 | -0.24 | -0.40 | -0.46 | 0.01 | 0.95 | 0.88 | 1.03 | 0.01 | 0.572 | 0.834 | 92.17 | 27.8 |
| 11.0 | -0.26 | -0.37 | -0.44 | -0.01 | 1.02 | 0.84 | 1.01 | 0.01 | 0.575 | 0.828 | 92.33 | 27.5 |
| 11.1 | -0.33 | -0.32 | -0.42 | -0.01 | 1.02 | 0.81 | 0.99 | 0.00 | 0.570 | 0.823 | 92.59 | 27.6 |
| 11.2 | -0.39 | -0.26 | -0.44 | 0.00 | 0.94 | 0.79 | 0.94 | 0.00 | 0.548 | 0.814 | 92.46 | 28.3 |
| 11.3 | -0.38 | -0.24 | -0.40 | 0.00 | 0.82 | 0.80 | 0.85 | 0.01 | 0.526 | 0.784 | 89.79 | 28.5 |
| 11.4 | -0.30 | -0.22 | -0.33 | -0.01 | 0.75 | 0.77 | 0.82 | 0.00 | 0.524 | 0.747 | 86.28 | 27.2 |
| 11.5 | -0.24 | -0.20 | -0.30 | 0.00 | 0.74 | 0.76 | 0.81 | -0.01 | 0.528 | 0.725 | 84.46 | 26.1 |
| 11.6 | -0.21 | -0.18 | -0.27 | 0.01 | 0.71 | 0.73 | 0.78 | 0.00 | 0.526 | 0.703 | 82.70 | 25.5 |
| 11.7 | -0.18 | -0.15 | -0.24 | 0.01 | 0.70 | 0.69 | 0.75 | 0.00 | 0.524 | 0.683 | 80.93 | 24.8 |
| 11.8 | -0.17 | -0.11 | -0.22 | 0.01 | 0.65 | 0.66 | 0.73 | 0.01 | 0.519 | 0.658 | 78.70 | 24.3 |
| 11.9 | -0.10 | -0.07 | -0.20 | 0.00 | 0.62 | 0.66 | 0.69 | 0.01 | 0.521 | 0.628 | 75.79 | 23.0 |
| 12.0 | -0.06 | -0.05 | -0.15 | 0.00 | 0.63 | 0.64 | 0.67 | 0.01 | 0.530 | 0.608 | 73.97 | 21.8 |
| 12.1 | -0.04 | -0.01 | -0.15 | 0.00 | 0.63 | 0.61 | 0.65 | 0.00 | 0.532 | 0.592 | 72.64 | 21.1 |
| 12.2 | -0.03 | 0.03 | -0.14 | 0.00 | 0.61 | 0.61 | 0.59 | 0.00 | 0.529 | 0.572 | 70.74 | 20.7 |
| 12.3 | -0.01 | 0.06 | -0.08 | 0.00 | 0.58 | 0.61 | 0.54 | 0.00 | 0.531 | 0.542 | 67.56 | 19.7 |
| 12.4 | 0.02 | 0.07 | -0.01 | 0.01 | 0.56 | 0.62 | 0.52 | -0.01 | 0.545 | 0.521 | 65.49 | 18.1 |
| 12.5 | 0.04 | 0.08 | 0.03 | 0.01 | 0.55 | 0.61 | 0.53 | 0.00 | 0.553 | 0.506 | 64.13 | 17.2 |
| 12.6 | 0.06 | 0.09 | 0.06 | 0.01 | 0.52 | 0.61 | 0.51 | 0.01 | 0.555 | 0.491 | 62.73 | 16.6 |
| 13.0 | 0.22 | 0.14 | 0.19 | 0.00 | 0.48 | 0.49 | 0.50 | 0.00 | 0.594 | 0.410 | 54.08 | 12.4 |
| 13.5 | 0.31 | 0.30 | 0.29 | 0.00 | 0.48 | 0.47 | 0.55 | 0.01 | 0.664 | 0.375 | 51.32 | 8.7 |
| 14.0 | 0.46 | 0.38 | 0.35 | 0.00 | 0.52 | 0.47 | 0.54 | 0.01 | 0.722 | 0.354 | 50.23 | 6.6 |
| 14.5 | 0.36 | 0.50 | 0.38 | 0.00 | 0.67 | 0.48 | 0.53 | 0.00 | 0.744 | 0.376 | 55.29 | 6.6 |
| 15.0 | 0.35 | 0.46 | 0.37 | -0.01 | 0.49 | 0.74 | 0.51 | 0.00 | 0.739 | 0.393 | 59.69 | 7.1 |
| 15.5 | 0.46 | 0.35 | 0.41 | 0.00 | 0.45 | 0.48 | 0.46 | 0.00 | 0.714 | 0.324 | 50.93 | 6.2 |
| 16.0 | 0.37 | 0.40 | 0.42 | -0.01 | 0.48 | 0.41 | 0.40 | -0.01 | 0.702 | 0.307 | 49.86 | 6.1 |
| 16.5 | 0.41 | 0.47 | 0.44 | 0.00 | 0.32 | 0.31 | 0.35 | -0.01 | 0.701 | 0.233 | 38.96 | 4.9 |
| 17.0 | 0.51 | 0.55 | 0.50 | 0.00 | 0.26 | 0.33 | 0.31 | 0.00 | 0.748 | 0.200 | 34.48 | 3.4 |
| 17.5 | 0.59 | 0.55 | 0.54 | 0.00 | 0.26 | 0.27 | 0.26 | 0.00 | 0.768 | 0.170 | 30.17 | 2.6 |
| 18.0 | 0.63 | 0.62 | 0.61 | 0.00 | 0.26 | 0.24 | 0.23 | 0.00 | 0.800 | 0.153 | 27.90 | 1.9 |
| 18.5 | 0.66 | 0.67 | 0.66 | 0.00 | 0.23 | 0.23 | 0.21 | 0.00 | 0.826 | 0.135 | 25.30 | 1.4 |
| 19.0 | 0.72 | 0.73 | 0.72 | 0.00 | 0.21 | 0.22 | 0.21 | 0.00 | 0.860 | 0.124 | 23.86 | 1.0 |
| 19.5 | 0.79 | 0.80 | 0.78 | 0.00 | 0.19 | 0.21 | 0.19 | 0.00 | 0.895 | 0.110 | 21.66 | 0.6 |
| 20.0 | 0.91 | 0.91 | 0.87 | 0.00 | 0.25 | 0.27 | 0.20 | 0.00 | 0.956 | 0.126 | 25.47 | 0.5 |
| 20.5 | 1.03 | 1.03 | 1.06 | 0.00 | 0.35 | 0.32 | 0.28 | 0.00 | 1.032 | 0.154 | 31.94 | 0.6 |
| 21.0 | 1.02 | 0.98 | 0.98 | 0.00 | 0.37 | 0.37 | 0.30 | -0.01 | 1.011 | 0.169 | 36.00 | 0.7 |
| 21.5 | 0.87 | 0.96 | 0.92 | 0.00 | 0.39 | 0.40 | 0.48 | 0.00 | 0.982 | 0.216 | 47.18 | 1.2 |
| 22.0 | 1.05 | 0.98 | 0.96 | 0.00 | 0.48 | 0.55 | 0.54 | -0.02 | 1.031 | 0.255 | 56.81 | 1.6 |
| 22.5 | 0.95 | 1.00 | 0.94 | 0.02 | 0.66 | 0.67 | 0.61 | -0.01 | 1.029 | 0.316 | 72.08 | 2.4 |
| 23.0 | 0.80 | 0.74 | 0.75 | 0.04 | 0.70 | 0.75 | 0.71 | 0.03 | 0.952 | 0.377 | 87.93 | 3.7 |

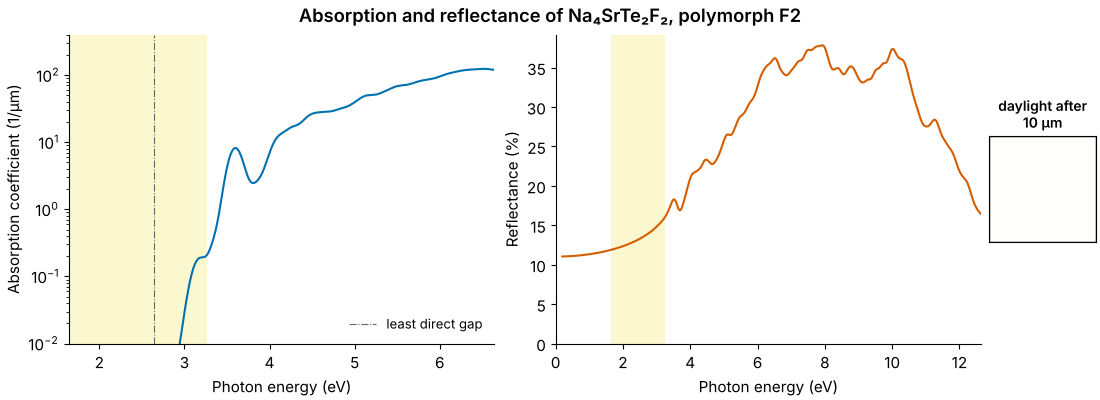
The absorption coefficient of the mean permittivity (left), and the reflectance face on as a mean over polarisations, smoothed by 0.05 eV (middle), moved up by 0.40 eV to HSE06's gap. Yellow marks the visible range. The square is the colour of daylight after 10 µm of the crystal, with no loss to reflection.

Daylight that has passed 10 µm of the crystal has the CIELAB coordinates L* 100, a* -1, b* 1, which is colourless. With no shift it has L* 99, a* -20, b* 52, which is yellow-green. Daylight and the eye are the CIE's standards, D65 and the observer of 1931. Excitons, which are left out, absorb below the gap, and so could colour it.

These are the most prominent peaks of the mean ε₂ between bands below 13 eV, after smoothing by 0.1 eV. The shares are those of the transitions within 0.25 eV of each, by the shells on which they start and end.

| Energy (eV) | ε₂ | Largest shares |
| --- | --- | --- |
| 3.60 | 0.74 | Te p → Sr d 69% and Te p → Te d 8% |
| 6.18 | 8.31 | Te p → Sr d 38%, Te p → Na s 13% and Te p → Te d 9% |

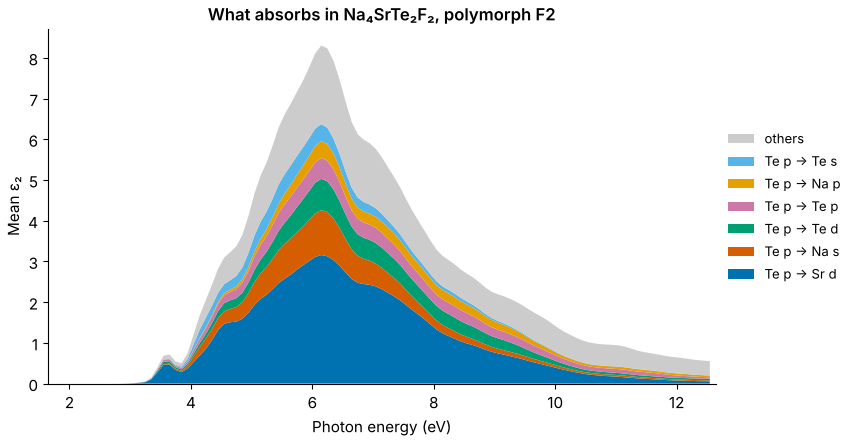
The mean ε₂, moved up by 0.40 eV to HSE06's gap, smoothed by 0.1 eV and split by the shells on which its transitions start and end. The shares are those at the coarser mesh's points, by the states' weights in the atoms' spheres.

#### Energy loss and films

A fast electron loses energy in proportion to −Im(1/ε), which peaks at a plasmon, where ε₁ passes through zero. A peak at which ε₁ stays far from zero comes from transitions between bands, and the main plasmon can lie above the range shown. Local fields, which are left out, move such peaks, and transitions above 30 eV count here only by their static part.

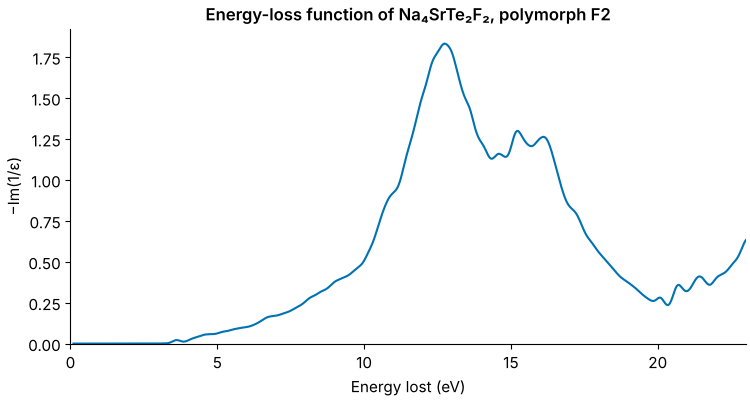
The loss function of the mean permittivity, as fast electrons would see it at small angles, moved up by 0.40 eV to HSE06's gap, smoothed by 0.1 eV.

| Peak (eV) | −Im(1/ε) | ε₁ there | ε₂ there |
| --- | --- | --- | --- |
| 12.74 | 1.83 | 0.11 | 0.52 |

A free-standing film of thickness d passes the share |(1 − r²) e^(iδ) / (1 − r² e^(2iδ))|² of the light, with r = (√ε − 1)/(√ε + 1) and δ = 2π √ε d/λ. The table gives it in %, for the mean permittivity.

| Wavelength (nm) | 50 nm | 200 nm | 1000 nm |
| --- | --- | --- | --- |
| 193 | 0.2 | 0.0 | 0.0 |
| 248 | 8.4 | 0.0 | 0.0 |
| 355 | 50.8 | 33.9 | 1.5 |
| 405 | 55.2 | 70.4 | 69.9 |
| 486 | 59.1 | 76.7 | 90.0 |
| 589 | 65.4 | 61.9 | 92.6 |
| 656 | 69.3 | 74.4 | 68.9 |
| 1064 | 84.4 | 78.6 | 83.4 |
| 1550 | 91.8 | 63.8 | 65.6 |
| 2500 | 96.6 | 71.4 | 66.3 |

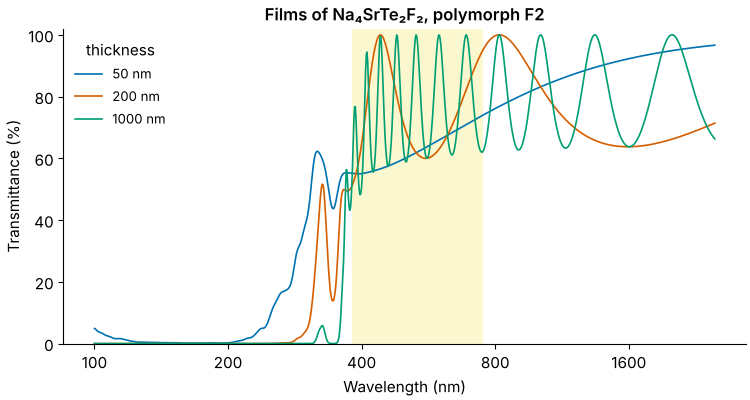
The transmittance of free-standing films of fine grains, with their interference fringes, moved up by 0.40 eV to HSE06's gap. Yellow marks the visible range.

#### Refractive index

Under the gap the principal indices are the roots of the tensor's eigenvalues, and the birefringence is the greatest less the least. The lattice's part, which lowers the index in the infrared, is left out.

| Wavelength (nm) | Least | Middle | Greatest | Mean | Birefringence |
| --- | --- | --- | --- | --- | --- |
| 589 | 2.059 | 2.109 | 2.116 | 2.095 | 0.057 |
| 656 | 2.040 | 2.086 | 2.093 | 2.073 | 0.053 |
| 1064 | 1.994 | 2.033 | 2.039 | 2.022 | 0.045 |
| 1550 | 1.981 | 2.018 | 2.023 | 2.007 | 0.043 |
| 2500 | 1.974 | 2.010 | 2.015 | 1.999 | 0.041 |
| 5000 | 1.970 | 2.006 | 2.011 | 1.996 | 0.041 |

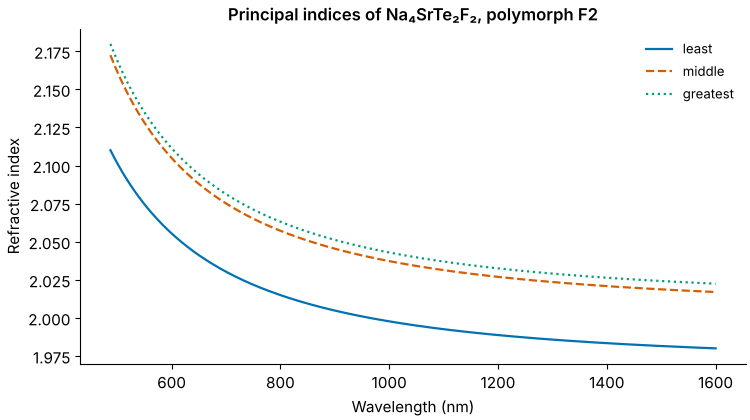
The three principal refractive indices where the crystal doesn't absorb by direct transitions, moved up by 0.40 eV to HSE06's gap. The lattice's part is left out.

Up to 1.98 eV the mean permittivity fits Sellmeier's form n² = 1.8459 + 2.1328 λ²/(λ² − 0.05593), with λ in µm, and misses by 4.5e-05 as a root mean square. From it come the group index, n − λ dn/dλ, and the dispersion of the group velocity, λ³/(2πc²) d²n/dλ². The lattice's part, which turns the dispersion negative in the infrared, is left out.

| Wavelength (nm) | Index | Group index | Dispersion (fs²/mm) |
| --- | --- | --- | --- |
| 656 | 2.073 | 2.250 | 721 |
| 1064 | 2.022 | 2.080 | 345 |
| 1550 | 2.007 | 2.033 | 219 |
| 2500 | 1.999 | 2.009 | 130 |

#### Excitons

The gap is indirect, so this is the exciton between the two band edges, and not the one that light makes directly. The band structure's run gave the edges' curvatures along x, y and z, as inverse masses in units of the free electron's: 0.021, 3.055, 0.010 for holes and 3.612, 3.486, 0.010 for electrons. Their means are 1.029 and 2.369, so the reduced mass is μ = 1/(1.029 + 2.369) = 0.294. With the electronic permittivity ε = 3.98, the hydrogen model binds an exciton by 13.606 eV × μ/ε² = 253 meV, at a radius of 0.529 Å × ε/μ = 7.2 Å. That radius is under 8 Å, the least at which the model is trusted here, so the number only says that the exciton is tightly bound.

#### As a solar absorber

A film of thickness d with a mirror behind it absorbs the share 1 − exp(−2αd) of each energy in the standard spectrum AM1.5G (ASTM G173, 1000 W/m²), which gives its short-circuit current J. Its dark current is taken as the emission of a perfect absorber with its gap of 2.6415 eV, without spin–orbit coupling, at 300 K: J₀ = 2πq (kT)³ (x² + 2x + 2) exp(−x)/(h³c²) = 1.23e-38 mA/cm², with q the electron's charge and x the gap over kT. So a weak edge lowers the current, and isn't allowed to raise the open-circuit voltage, V = kT ln(J/J₀ + 1)/q. The efficiency is the greatest power on the diode's curve, J × V × the fill factor, over the sunlight's. All the sunlight above the gap would give 4.6 mA/cm² and 9.9%, which is Shockley and Queisser's limit. Defects, reflection and transport are left out.

| Thickness (nm) | J (mA/cm²) | Share of the light above the gap (%) | V (V) | Fill factor | Efficiency (%) |
| --- | --- | --- | --- | --- | --- |
| 50 | 0.23 | 5 | 2.219 | 0.937 | 0.5 |
| 100 | 0.37 | 8 | 2.231 | 0.937 | 0.8 |
| 200 | 0.54 | 12 | 2.241 | 0.938 | 1.1 |
| 500 | 0.77 | 17 | 2.250 | 0.938 | 1.6 |
| 1000 | 0.96 | 21 | 2.256 | 0.938 | 2.0 |
| 2000 | 1.21 | 26 | 2.262 | 0.938 | 2.6 |
| 5000 | 1.59 | 35 | 2.269 | 0.938 | 3.4 |

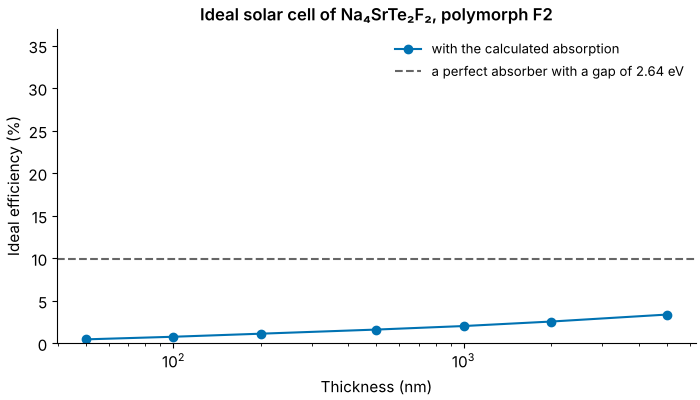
An ideal solar cell's efficiency against the film's thickness, with two passes of the light and a perfect absorber's dark current.

#### Error bars

Each value was found again from the coarser mesh's spectrum, and with the gap raised by its own error bar. Its error bar is the root of the sum of the two changes' squares. That covers the sampling of the Brillouin zone alone. The last column has each value with r²SCAN+rVV10's own gap, and so shows how much it hangs on the functional. Neither covers excitons, local fields or the lattice's motion.

|  | Finer mesh | Coarser mesh | Gap raised by its error bar | ± | With no shift |
| --- | --- | --- | --- | --- | --- |
| Mean electronic permittivity after the shift | 3.979 | 3.968 | 3.975 | 0.011 | 4.173 |
| Least principal permittivity | 3.877 | 3.906 | 3.874 | 0.029 | 4.060 |
| Greatest principal permittivity | 4.040 | 4.009 | 4.036 | 0.031 | 4.242 |
| Mean index at 589 nm | 2.0949 | 2.0905 | 2.0936 | 0.0045 | 2.1708 |
| Birefringence at 589 nm without local fields | 0.0568 | 0.0345 | 0.0566 | 0.0224 | 0.0691 |
| Energy at which absorption first reaches 1 per µm (eV) | 3.414 | 3.625 | 3.422 | 0.211 | 3.026 |
| Absorption 0.5 eV above the least direct gap (1/µm) | 0.17 | 0.01 | 0.17 | 0.16 | 0.15 |
| Absorption 1 eV above the least direct gap (1/µm) | 7.27 | 1.41 | 7.26 | 5.86 | 6.44 |
| Ideal solar efficiency of a 500 nm film (%) | 1.62 | 0.97 | 1.59 | 0.65 | 3.81 |
| Ideal solar efficiency of a 2 µm film (%) | 2.57 | 1.70 | 2.52 | 0.87 | 5.79 |
| Solar limit of a perfect absorber with the same gap (%) | 9.89 | 9.89 | 9.76 | 0.14 | 17.64 |
| Reflectance at 589 nm (%) | 12.51 | 12.45 | 12.50 | 0.07 | 13.63 |

The error bar of HSE06's gaps is the 0.0075 eV between its two meshes, and covers the mesh alone.

#### Limits

The shift rests on HSE06. Another hybrid can give another gap, which the error bars don't cover.

The exciton's radius is too small for the hydrogen model, so its binding is only a rough size.

Local fields differ between the axes, so they can change the birefringence by far more than its error bar here. A self-consistent response to a field includes them, and this spectrum doesn't.

Gaussians at a few k-points give the absorption just above the edge as separate bumps, and what they spill under the least direct gap is cut from ε₂ but kept in ε₁. So the onset and any thin film's efficiency are rough.



Further known sources of error: the limited number of empty bands.

## Carrier masses of Na4SrTe2F2 (F2)

The bands are VASP's, in r²SCAN, with a Hubbard U where the polymorph has one.

The values are those of state F2-1, which stands for the polymorph.

### The bands

The cell, in Å, is the one relaxed in r²SCAN+rVV10, with 54 atoms. Tensors below are in its Cartesian frame, directions in square brackets are the nearest short multiples of its vectors, within 8°, and k-points are fractions of its reciprocal vectors.

```
    0.0000    -4.6501     0.0000
  -13.9412     0.0000     0.0159
    4.2505     0.0000   -18.5247
```

The density was found in r²SCAN without spin–orbit coupling, in VASP, with plane waves to 500 eV on a 6×2×2 mesh. rVV10, which serves the forces, is left out.

VASP printed these iterations, with the energy, its change and the residuals:

```
       N       E                     dE             d eps       ncg     rms          rms(c)
DAV:   1    -0.661582576387E+03   -0.66158E+03   -0.94551E+00  8688   0.987E+00    0.256E+01
DAV:   2    -0.661559028643E+03    0.23548E-01   -0.86564E-01 10272   0.394E+00    0.154E+01
DAV:   3    -0.661537680417E+03    0.21348E-01   -0.31353E-01 10728   0.264E+00    0.234E+00
DAV:   4    -0.661528711408E+03    0.89690E-02   -0.10150E-01 10096   0.131E+00    0.187E+00
DAV:   5    -0.661525775615E+03    0.29358E-02   -0.86318E-03 11152   0.337E-01    0.297E-01
DAV:   6    -0.661525011466E+03    0.76415E-03   -0.20529E-03 10968   0.199E-01    0.313E-01
DAV:   7    -0.661524533576E+03    0.47789E-03   -0.39007E-04  8240   0.666E-02    0.776E-02
DAV:   8    -0.661524402401E+03    0.13117E-03   -0.21042E-04  6808   0.708E-02    0.294E-02
DAV:   9    -0.661524346097E+03    0.56304E-04   -0.56458E-05  5144   0.300E-02    0.207E-02
DAV:  10    -0.661524273841E+03    0.72255E-04   -0.24475E-05  5096   0.232E-02    0.121E-02
DAV:  11    -0.661524280544E+03   -0.67024E-05   -0.15284E-05  4872   0.181E-02
   1 F= -.66152428E+03 E0= -.66152428E+03  d E =-.356295E-16
```

Transport needs the bands' slopes within a few kT of each edge, which a uniform mesh smooths over where a valley is narrow. So the levels were found on a 10×4×4 mesh, and its spacing was then halved, up to three times, wherever a band bends sharply near an edge. That gave 141 distinct k-points, 60 of them on the uniform mesh. 24 valence and 4 conduction bands come within 1.2 eV of the edges, and BoltzTraP2 fitted each by a Fourier series that reaches 137 Å in real space. The density, the levels and the fit took 11302 s on 16 CPUs (Intel Xeon @ 2.80GHz).

These are the levels in eV that VASP returned at those k-points, beginning with the nearest to either edge. V1 is the highest valence level and C1 the lowest conduction level.

| k | V3 | V2 | V1 | C1 | C2 | C3 |
| --- | --- | --- | --- | --- | --- | --- |
| (0, 0.5, 0) | 2.5064 | 2.6119 | 2.6254 | 5.3670 | 5.5027 | 6.0869 |
| (0, 0, 0) | 2.5142 | 2.6107 | 2.6240 | 4.9049 | 5.6659 | 5.9764 |
| (0, 0, 0.25) | 2.5148 | 2.6106 | 2.6240 | 4.9049 | 5.7645 | 5.9769 |
| (0, 0, 0.5) | 2.5154 | 2.6104 | 2.6240 | 4.9049 | 5.9682 | 5.9970 |
| (0, 0, 0.125) | 2.5144 | 2.6107 | 2.6240 | 4.9049 | 5.6915 | 5.9765 |
| (0, 0, 0.375) | 2.5152 | 2.6105 | 2.6240 | 4.9049 | 5.8737 | 5.9777 |
| (0, 0.5, 0.125) | 2.5066 | 2.6120 | 2.6253 | 5.3669 | 5.5029 | 6.0838 |
| (0, 0.5, 0.25) | 2.5069 | 2.6122 | 2.6251 | 5.3667 | 5.5033 | 6.0891 |
| (0, 0.375, 0) | 2.5075 | 2.6120 | 2.6250 | 5.2281 | 5.6502 | 5.9915 |
| (0, 0.375, 0.125) | 2.5077 | 2.6119 | 2.6250 | 5.2281 | 5.6508 | 6.0468 |
| (0, 0.375, 0.25) | 2.5080 | 2.6120 | 2.6249 | 5.2281 | 5.6514 | 6.1131 |
| (0, 0.375, −0.125) | 2.5076 | 2.6122 | 2.6248 | 5.2281 | 5.6500 | 5.9725 |
| (0, 0.5, 0.375) | 2.5071 | 2.6123 | 2.6248 | 5.3665 | 5.5038 | 6.1044 |
| (0, 0.5, 0.5) | 2.5073 | 2.6124 | 2.6247 | 5.3664 | 5.5039 | 6.1131 |
| (0, 0.375, 0.375) | 2.5083 | 2.6122 | 2.6246 | 5.2281 | 5.6517 | 6.1277 |
| (0, 0.375, −0.25) | 2.5079 | 2.6124 | 2.6245 | 5.2280 | 5.6504 | 5.9931 |
| (0, 0.25, 0.25) | 2.5108 | 2.6116 | 2.6244 | 5.0649 | 5.8313 | 5.9897 |
| (0, 0.25, 0.125) | 2.5105 | 2.6116 | 2.6244 | 5.0649 | 5.8203 | 5.9083 |
| (0, 0.375, 0.5) | 2.5084 | 2.6124 | 2.6244 | 5.2280 | 5.6515 | 6.1002 |
| (0, 0.375, −0.375) | 2.5082 | 2.6125 | 2.6244 | 5.2280 | 5.6510 | 6.0443 |
| (0, 0.25, 0) | 2.5103 | 2.6118 | 2.6243 | 5.0649 | 5.8009 | 5.8738 |
| (0, 0.25, 0.375) | 2.5112 | 2.6117 | 2.6242 | 5.0648 | 5.8344 | 6.1013 |
| (0, 0.125, 0.125) | 2.5132 | 2.6110 | 2.6241 | 4.9480 | 5.7503 | 5.9563 |
| (0, 0.125, 0.25) | 2.5137 | 2.6108 | 2.6241 | 4.9479 | 5.8335 | 5.9582 |
| (0, 0.25, −0.125) | 2.5103 | 2.6120 | 2.6241 | 5.0649 | 5.7988 | 5.8689 |
| (0, 0.25, 0.5) | 2.5112 | 2.6119 | 2.6240 | 5.0648 | 5.8339 | 6.0601 |
| (0, 0.125, 0) | 2.5130 | 2.6111 | 2.6240 | 4.9480 | 5.7104 | 5.9551 |
| (0, 0.125, 0.375) | 2.5140 | 2.6108 | 2.6240 | 4.9479 | 5.9318 | 5.9758 |
| (0, 0.25, −0.25) | 2.5107 | 2.6122 | 2.6239 | 5.0649 | 5.8179 | 5.8906 |
| (0, 0.125, 0.5) | 2.5141 | 2.6109 | 2.6239 | 4.9479 | 5.9443 | 6.0103 |
| (0, 0.125, −0.125) | 2.5131 | 2.6113 | 2.6239 | 4.9480 | 5.7203 | 5.9542 |
| (0, 0.125, −0.375) | 2.5139 | 2.6111 | 2.6238 | 4.9479 | 5.8748 | 5.9570 |
| (0, 0.125, −0.25) | 2.5135 | 2.6113 | 2.6238 | 4.9479 | 5.7786 | 5.9542 |
| (0, 0.25, −0.375) | 2.5110 | 2.6121 | 2.6238 | 5.0648 | 5.8301 | 5.9597 |
| (0.05, 0.5, 0) | 2.4513 | 2.5604 | 2.5733 | 5.4312 | 5.5671 | 6.1496 |
| (0.05, 0.5, 0.125) | 2.4514 | 2.5604 | 2.5733 | 5.4311 | 5.5673 | 6.1443 |
| (0.05, 0.5, 0.25) | 2.4518 | 2.5604 | 2.5733 | 5.4309 | 5.5677 | 6.1496 |
| (0.05, 0.5, 0.375) | 2.4521 | 2.5605 | 2.5732 | 5.4307 | 5.5681 | 6.1676 |
| (0.05, 0.5, 0.5) | 2.4523 | 2.5605 | 2.5732 | 5.4306 | 5.5683 | 6.1780 |
| (0.05, 0.375, 0.125) | 2.4528 | 2.5602 | 2.5730 | 5.2920 | 5.7127 | 6.1019 |
| (0.05, 0.375, 0.25) | 2.4531 | 2.5601 | 2.5730 | 5.2919 | 5.7132 | 6.1742 |
| (0.05, 0.375, 0) | 2.4525 | 2.5602 | 2.5729 | 5.2920 | 5.7121 | 6.0456 |
| (0.05, 0.375, 0.375) | 2.4535 | 2.5602 | 2.5729 | 5.2919 | 5.7133 | 6.1911 |
| (0.05, 0.375, 0.5) | 2.4535 | 2.5603 | 2.5729 | 5.2919 | 5.7132 | 6.1626 |
| (0.05, 0.375, −0.125) | 2.4526 | 2.5604 | 2.5729 | 5.2919 | 5.7119 | 6.0269 |
| (0.05, 0.375, −0.375) | 2.4533 | 2.5604 | 2.5728 | 5.2919 | 5.7127 | 6.1028 |
| (0.05, 0.375, −0.25) | 2.4530 | 2.5604 | 2.5728 | 5.2919 | 5.7122 | 6.0488 |
| (0.05, 0.25, 0.25) | 2.4562 | 2.5594 | 2.5725 | 5.1266 | 5.8882 | 6.0403 |
| (0.05, 0.25, 0.125) | 2.4558 | 2.5595 | 2.5724 | 5.1267 | 5.8794 | 5.9584 |
| (0.05, 0.25, 0.375) | 2.4566 | 2.5595 | 2.5724 | 5.1266 | 5.8902 | 6.1471 |
| (0.05, 0.25, 0) | 2.4555 | 2.5596 | 2.5723 | 5.1267 | 5.8614 | 5.9236 |
| (0.05, 0.25, 0.5) | 2.4567 | 2.5596 | 2.5723 | 5.1266 | 5.8895 | 6.1161 |
| (0.05, 0.125, 0.25) | 2.4592 | 2.5583 | 2.5722 | 5.0077 | 5.8922 | 6.0016 |
| (0.05, 0.125, 0.375) | 2.4596 | 2.5583 | 2.5722 | 5.0077 | 5.9882 | 6.0186 |
| (0.05, 0.25, −0.375) | 2.4564 | 2.5597 | 2.5722 | 5.1266 | 5.8864 | 6.0149 |
| (0.05, 0.25, −0.25) | 2.4560 | 2.5598 | 2.5722 | 5.1266 | 5.8764 | 5.9432 |
| (0.05, 0.25, −0.125) | 2.4556 | 2.5598 | 2.5722 | 5.1267 | 5.8590 | 5.9195 |
| (0.05, 0, 0) | 2.4596 | 2.5579 | 2.5721 | 4.9640 | 5.7269 | 6.0194 |
| (0.05, 0, 0.125) | 2.4598 | 2.5579 | 2.5721 | 4.9640 | 5.7520 | 6.0195 |
| (0.05, 0, 0.25) | 2.4603 | 2.5578 | 2.5721 | 4.9639 | 5.8235 | 6.0198 |
| (0.05, 0, 0.375) | 2.4608 | 2.5577 | 2.5721 | 4.9639 | 5.9303 | 6.0206 |
| (0.05, 0, 0.5) | 2.4610 | 2.5577 | 2.5721 | 4.9639 | 6.0141 | 6.0417 |
| (0.05, 0.125, 0) | 2.4585 | 2.5585 | 2.5721 | 5.0078 | 5.7705 | 6.0001 |
| (0.05, 0.125, 0.125) | 2.4588 | 2.5584 | 2.5721 | 5.0077 | 5.8099 | 6.0008 |
| (0.05, 0.125, 0.5) | 2.4598 | 2.5583 | 2.5721 | 5.0077 | 5.9930 | 6.0617 |
| (0.05, 0.125, −0.375) | 2.4595 | 2.5585 | 2.5720 | 5.0077 | 5.9322 | 6.0032 |
| (0.05, 0.125, −0.25) | 2.4590 | 2.5586 | 2.5720 | 5.0077 | 5.8377 | 5.9999 |
| (0.05, 0.125, −0.125) | 2.4586 | 2.5586 | 2.5720 | 5.0077 | 5.7803 | 5.9996 |
| (0.5, 0, 0.5) | 2.2724 | 2.4011 | 2.5229 | 5.6185 | 5.6593 | 6.1736 |
| (0.5, 0, 0.375) | 2.2726 | 2.4011 | 2.5229 | 5.6187 | 5.6594 | 6.1741 |
| (0.5, 0, 0) | 2.2640 | 2.4008 | 2.5228 | 5.6195 | 5.6599 | 6.1769 |
| (0.5, 0, 0.25) | 2.2707 | 2.4010 | 2.5228 | 5.6190 | 5.6596 | 6.1753 |
| (0.5, 0, 0.125) | 2.2664 | 2.4008 | 2.5228 | 5.6194 | 5.6598 | 6.1764 |
| (0.45, 0, 0.5) | 2.2703 | 2.3985 | 2.5194 | 5.6353 | 5.6726 | 6.1890 |
| (0.45, 0, 0.25) | 2.2689 | 2.3984 | 2.5193 | 5.6357 | 5.6731 | 6.1939 |
| (0.45, 0, 0.375) | 2.2705 | 2.3985 | 2.5193 | 5.6355 | 5.6728 | 6.1905 |
| (0.45, 0, 0) | 2.2634 | 2.3983 | 2.5192 | 5.6361 | 5.6736 | 6.1982 |
| (0.45, 0, 0.125) | 2.2653 | 2.3983 | 2.5192 | 5.6360 | 5.6735 | 6.1970 |
| (0.4, 0, 0.5) | 2.2669 | 2.3911 | 2.5092 | 5.6838 | 5.7136 | 6.2309 |
| (0.4, 0, 0.25) | 2.2661 | 2.3912 | 2.5091 | 5.6840 | 5.7147 | 6.2427 |
| (0.4, 0, 0) | 2.2637 | 2.3912 | 2.5090 | 5.6843 | 5.7157 | 6.2542 |
| (0.5, 0.125, 0.375) | 2.2680 | 2.3677 | 2.4881 | 5.6090 | 5.6497 | 6.1970 |
| (0.5, 0.125, 0.5) | 2.2766 | 2.3677 | 2.4881 | 5.6090 | 5.6493 | 6.1963 |
| (0.5, 0.125, 0) | 2.2590 | 2.3671 | 2.4880 | 5.6098 | 5.6503 | 6.1993 |
| (0.5, 0.125, 0.125) | 2.2562 | 2.3673 | 2.4880 | 5.6096 | 5.6504 | 6.1992 |
| (0.5, 0.125, 0.25) | 2.2600 | 2.3676 | 2.4880 | 5.6092 | 5.6501 | 6.1982 |
| (0.5, 0.125, −0.375) | 2.2803 | 2.3676 | 2.4880 | 5.6092 | 5.6492 | 6.1965 |
| (0.5, 0.125, −0.25) | 2.2767 | 2.3673 | 2.4880 | 5.6095 | 5.6494 | 6.1974 |
| (0.5, 0.125, −0.125) | 2.2678 | 2.3671 | 2.4880 | 5.6098 | 5.6499 | 6.1986 |
| (0.45, 0.125, 0.25) | 2.2568 | 2.3648 | 2.4844 | 5.6251 | 5.6663 | 6.2001 |
| (0.45, 0.125, 0.375) | 2.2644 | 2.3649 | 2.4844 | 5.6248 | 5.6658 | 6.1979 |
| (0.45, 0.125, 0.5) | 2.2729 | 2.3649 | 2.4844 | 5.6247 | 5.6654 | 6.1976 |
| (0.45, 0.125, −0.375) | 2.2766 | 2.3647 | 2.4844 | 5.6249 | 5.6654 | 6.1995 |
| (0.45, 0.125, 0) | 2.2559 | 2.3644 | 2.4843 | 5.6255 | 5.6667 | 6.2044 |
| (0.45, 0.125, 0.125) | 2.2533 | 2.3646 | 2.4843 | 5.6254 | 5.6667 | 6.2029 |
| (0.45, 0.125, −0.25) | 2.2731 | 2.3646 | 2.4843 | 5.6252 | 5.6658 | 6.2021 |
| (0.45, 0.125, −0.125) | 2.2644 | 2.3644 | 2.4843 | 5.6254 | 5.6663 | 6.2041 |
| (0.3, 0, 0.5) | 2.2779 | 2.3670 | 2.4750 | 5.8356 | 5.8910 | 6.1733 |
| (0.3, 0, 0.25) | 2.2777 | 2.3676 | 2.4747 | 5.8390 | 5.8910 | 6.1758 |
| (0.3, 0, 0) | 2.2776 | 2.3682 | 2.4744 | 5.8425 | 5.8911 | 6.1784 |
| (0.2, 0, 0.5) | 2.2949 | 2.3493 | 2.4357 | 5.5899 | 6.0643 | 6.1670 |
| (0.2, 0, 0.25) | 2.2942 | 2.3505 | 2.4353 | 5.5900 | 6.0704 | 6.1628 |
| (0.2, 0, 0) | 2.2936 | 2.3518 | 2.4348 | 5.5901 | 6.0785 | 6.1583 |
| (0.1, 0.5, 0.5) | 2.3027 | 2.4194 | 2.4334 | 5.6033 | 5.7447 | 6.3170 |
| (0.1, 0.5, 0.25) | 2.3021 | 2.4197 | 2.4327 | 5.6036 | 5.7443 | 6.2735 |
| (0.1, 0.25, 0.5) | 2.3093 | 2.4172 | 2.4324 | 5.2905 | 6.0295 | 6.2422 |
| (0.1, 0.25, −0.25) | 2.3087 | 2.4175 | 2.4319 | 5.2906 | 6.0195 | 6.0812 |
| (0.1, 0.5, 0) | 2.3014 | 2.4203 | 2.4319 | 5.6039 | 5.7440 | 6.2590 |
| (0.1, 0.25, 0.25) | 2.3089 | 2.4174 | 2.4318 | 5.2906 | 6.0308 | 6.1592 |
| (0.1, 0, 0.5) | 2.4044 | 2.4155 | 2.4317 | 5.1211 | 6.0938 | 6.1616 |
| (0.1, 0, 0.25) | 2.4042 | 2.4154 | 2.4315 | 5.1211 | 5.9677 | 6.1133 |
| (0.1, 0.25, 0) | 2.3082 | 2.4178 | 2.4313 | 5.2907 | 6.0107 | 6.0528 |
| (0.1, 0, 0) | 2.4040 | 2.4152 | 2.4311 | 5.1210 | 5.8801 | 6.1123 |
| (0.5, 0.25, 0.5) | 2.2711 | 2.2939 | 2.3914 | 5.5880 | 5.6274 | 6.2519 |
| (0.5, 0.25, 0.25) | 2.2624 | 2.2830 | 2.3912 | 5.5881 | 5.6287 | 6.2542 |
| (0.5, 0.25, −0.25) | 2.2696 | 2.2896 | 2.3911 | 5.5885 | 5.6278 | 6.2522 |
| (0.5, 0.25, 0) | 2.2585 | 2.2806 | 2.3909 | 5.5885 | 5.6291 | 6.2546 |
| (0.4, 0.25, 0.5) | 2.2583 | 2.2767 | 2.3760 | 5.6508 | 5.7015 | 6.2436 |
| (0.4, 0.25, 0.25) | 2.2477 | 2.2684 | 2.3758 | 5.6512 | 5.7026 | 6.2446 |
| (0.4, 0.25, −0.25) | 2.2570 | 2.2733 | 2.3755 | 5.6513 | 5.7022 | 6.2494 |
| (0.4, 0.25, 0) | 2.2441 | 2.2673 | 2.3753 | 5.6517 | 5.7034 | 6.2505 |
| (0.3, 0.25, 0.5) | 2.2244 | 2.2381 | 2.3376 | 5.8235 | 5.9051 | 6.2701 |
| (0.3, 0.25, 0.25) | 2.2108 | 2.2383 | 2.3371 | 5.8246 | 5.9048 | 6.2732 |
| (0.3, 0.25, −0.25) | 2.2215 | 2.2392 | 2.3368 | 5.8259 | 5.9060 | 6.2772 |
| (0.3, 0.25, 0) | 2.2071 | 2.2402 | 2.3362 | 5.8269 | 5.9058 | 6.2804 |
| (0.5, 0.5, 0.5) | 2.1531 | 2.1789 | 2.3057 | 5.5623 | 5.6005 | 6.3393 |
| (0.2, 0.25, 0.5) | 2.1751 | 2.2203 | 2.2942 | 5.7558 | 6.0880 | 6.1947 |
| (0.2, 0.25, 0.25) | 2.1750 | 2.2229 | 2.2929 | 5.7560 | 6.0863 | 6.1899 |
| (0.2, 0.25, −0.25) | 2.1715 | 2.2234 | 2.2928 | 5.7564 | 6.0930 | 6.1931 |
| (0.2, 0.25, 0) | 2.1687 | 2.2269 | 2.2909 | 5.7566 | 6.0916 | 6.1881 |
| (0.5, 0.5, 0.25) | 2.1532 | 2.1865 | 2.2897 | 5.5624 | 5.6018 | 6.3408 |
| (0.4, 0.5, 0.5) | 2.1310 | 2.1671 | 2.2867 | 5.6385 | 5.6689 | 6.2997 |
| (0.5, 0.5, 0) | 2.1525 | 2.1913 | 2.2728 | 5.5624 | 5.6031 | 6.3424 |
| (0.4, 0.5, 0.25) | 2.1299 | 2.1789 | 2.2718 | 5.6382 | 5.6707 | 6.3005 |
| (0.4, 0.5, 0) | 2.1339 | 2.1836 | 2.2564 | 5.6379 | 5.6725 | 6.3022 |
| (0.3, 0.5, 0.5) | 2.0905 | 2.1419 | 2.2381 | 5.8477 | 5.8670 | 6.3653 |
| (0.3, 0.5, 0.25) | 2.0938 | 2.1631 | 2.2267 | 5.8468 | 5.8693 | 6.3687 |
| (0.3, 0.5, 0) | 2.1198 | 2.1648 | 2.2166 | 5.8458 | 5.8718 | 6.3725 |
| (0.2, 0.5, 0.5) | 2.0676 | 2.1156 | 2.1809 | 6.0107 | 6.1517 | 6.2492 |
| (0.2, 0.5, 0.25) | 2.0670 | 2.1418 | 2.1785 | 6.0125 | 6.1458 | 6.2498 |
| (0.2, 0.5, 0) | 2.1028 | 2.1388 | 2.1782 | 6.0144 | 6.1401 | 6.2504 |

BoltzTraP2 returned 2.6254 eV for the valence band's top and 4.9049 eV for the conduction band's bottom. Their difference is a gap of 2.280 eV, against 2.247 eV in the run that relaxed the cell, which had rVV10 and other settings. A semilocal gap is too narrow, and a hybrid functional widens it by mixing in exact exchange. In separate runs in our DFT code, the dielectric-dependent hybrid of r²SCAN made this state's gap 1.316 eV wider than r²SCAN did, so for transport the two sides were moved that much further apart. That matters only for carriers that heat excites across it, and leaves the masses as they are.

A series can swing between its points, so 28 further k-points beside the edges were calculated and kept out of the fit:

| k | V1 calculated | V1 fitted | C1 calculated | C1 fitted |
| --- | --- | --- | --- | --- |
| (0.003, −0.018, −0.011) | 2.6238 | 2.6239 | 4.9060 | 4.9059 |
| (−0.016, −0.013, 0.028) | 2.6187 | 2.6197 | 4.9114 | 4.9114 |
| (−0.01, 0.048, −0.071) | 2.6220 | 2.6224 | 4.9137 | 4.9133 |
| (−0.041, 0.088, 0.057) | 2.5890 | 2.5904 | 4.9669 | 4.9668 |
| (0.003, −0.018, 0.239) | 2.6238 | 2.6238 | 4.9060 | 4.9059 |
| (−0.016, −0.013, 0.278) | 2.6187 | 2.6197 | 4.9114 | 4.9114 |
| (−0.01, 0.048, 0.179) | 2.6220 | 2.6225 | 4.9136 | 4.9133 |
| (−0.041, 0.088, 0.307) | 2.5890 | 2.5905 | 4.9668 | 4.9667 |
| (0.003, −0.018, 0.489) | 2.6238 | 2.6239 | 4.9060 | 4.9059 |
| (−0.016, −0.013, −0.472) | 2.6187 | 2.6197 | 4.9113 | 4.9114 |
| (−0.01, 0.048, 0.429) | 2.6220 | 2.6224 | 4.9136 | 4.9133 |
| (−0.041, 0.088, −0.443) | 2.5889 | 2.5903 | 4.9668 | 4.9667 |
| (0.003, 0.232, −0.011) | 2.6240 | 2.6241 | 5.0450 | 5.0463 |
| (−0.016, 0.237, 0.028) | 2.6190 | 2.6195 | 5.0563 | 5.0574 |
| (−0.01, 0.298, −0.071) | 2.6224 | 2.6226 | 5.1259 | 5.1215 |
| (−0.041, 0.338, 0.057) | 2.5897 | 2.5903 | 5.2201 | 5.2149 |
| (0.003, 0.232, 0.239) | 2.6241 | 2.6242 | 5.0449 | 5.0463 |
| (−0.016, 0.237, 0.278) | 2.6191 | 2.6196 | 5.0563 | 5.0573 |
| (−0.01, 0.298, 0.179) | 2.6226 | 2.6228 | 5.1259 | 5.1215 |
| (−0.041, 0.338, 0.307) | 2.5897 | 2.5902 | 5.2200 | 5.2148 |
| (0.003, 0.482, −0.011) | 2.6252 | 2.6252 | 5.3615 | 5.3634 |
| (−0.016, 0.487, 0.028) | 2.6201 | 2.6202 | 5.3703 | 5.3709 |
| (−0.01, −0.452, −0.071) | 2.6233 | 2.6233 | 5.3351 | 5.3429 |
| (−0.041, −0.412, 0.057) | 2.5900 | 2.5904 | 5.3228 | 5.3292 |
| (0.003, 0.482, 0.239) | 2.6249 | 2.6250 | 5.3612 | 5.3631 |
| (−0.016, 0.487, 0.278) | 2.6198 | 2.6199 | 5.3700 | 5.3706 |
| (−0.01, −0.452, 0.179) | 2.6231 | 2.6231 | 5.3350 | 5.3427 |
| (−0.041, −0.412, 0.307) | 2.5898 | 2.5902 | 5.3227 | 5.3290 |

Over all the bands, weighted by how near each level is to its edge, the root mean square miss is 1.5 meV. The series doesn't overshoot the calculated edges.

### Valleys and band edges

A valley is a minimum of a band's distance from the gap. Minima with a barrier of under 15 meV between them count as one valley, which is placed at a point of symmetry if it holds one, and its depth is that of its lowest point. These lie within 0.3 eV of their edge. Copies are those that symmetry makes, less any that are joined in that way, and more copies or bands hold more carriers at the same energy.

| Carriers | k | Depth (eV) | Copies | Bands |
| --- | --- | --- | --- | --- |
| holes | (0, 0.5, 0) | 0.000 | 1 | 1 |
| holes | (0, 0.5, 0.5) | 0.013 | 1 | 1 |
| holes | (0.5, 0, 0.5) | 0.102 | 1 | 1 |
| holes | (0, 0, 0.5) | 0.110 | 1 | 1 |
| holes | (0, 0.5, 0) | 0.201 | 1 | 1 |
| holes | (0.5, 0, 0.5) | 0.224 | 1 | 1 |
| holes | (0, 0, 0.5) | 0.230 | 1 | 1 |
| holes | (0, 0, 0) | 0.280 | 1 | 1 |
| holes | (0, 0, 0.5) | 0.291 | 1 | 1 |
| electrons | (0, 0, 0.5) | 0.000 | 1 | 1 |

The highest valence band is 0.45 eV wide among the calculated points, and the lowest conduction band 1.11 eV.

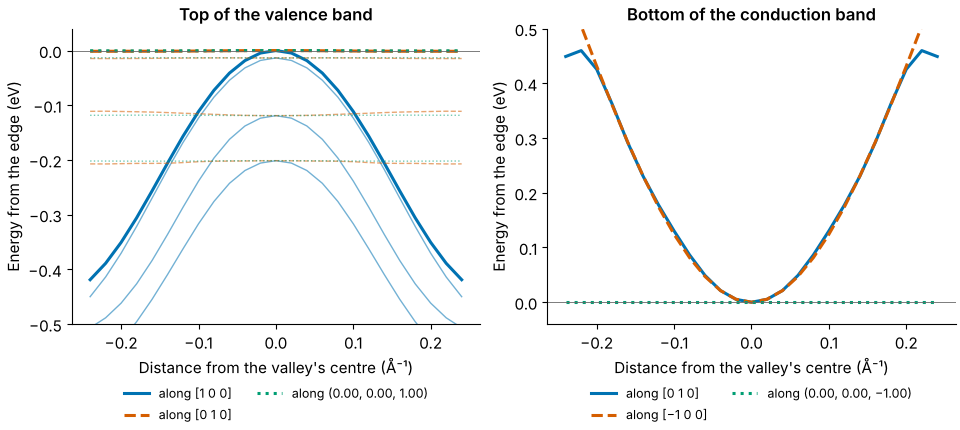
The interpolated bands of Na4SrTe2F2 (F2) near each edge, in r²SCAN, along the three principal axes of that side's conductivity. Thick lines are the band at the edge, and thin ones any of the next three that come into view. The two panels have their own scales.

The band at the holes' edge, in eV from that edge, through k = (0, 0.5, 0):

| Distance (Å⁻¹) | Along [1 0 0] | Along [0 1 0] | Along (0.00, 0.00, 1.00) |
| --- | --- | --- | --- |
| −0.24 | −0.4189 | −0.0014 | −0.0004 |
| −0.22 | −0.3889 | −0.0014 | −0.0005 |
| −0.20 | −0.3507 | −0.0013 | −0.0006 |
| −0.18 | −0.3059 | −0.0013 | −0.0007 |
| −0.16 | −0.2566 | −0.0013 | −0.0007 |
| −0.14 | −0.2058 | −0.0012 | −0.0006 |
| −0.12 | −0.1566 | −0.0011 | −0.0005 |
| −0.10 | −0.1115 | −0.0009 | −0.0004 |
| −0.08 | −0.0726 | −0.0006 | −0.0003 |
| −0.06 | −0.0412 | −0.0004 | −0.0002 |
| −0.04 | −0.0184 | −0.0002 | −0.0001 |
| −0.02 | −0.0046 | −0.0001 | 0.0000 |
| 0.00 | 0.0000 | 0.0000 | 0.0000 |
| 0.02 | −0.0046 | −0.0001 | 0.0000 |
| 0.04 | −0.0184 | −0.0002 | −0.0001 |
| 0.06 | −0.0412 | −0.0004 | −0.0002 |
| 0.08 | −0.0726 | −0.0006 | −0.0003 |
| 0.10 | −0.1115 | −0.0009 | −0.0004 |
| 0.12 | −0.1566 | −0.0011 | −0.0005 |
| 0.14 | −0.2058 | −0.0012 | −0.0006 |
| 0.16 | −0.2566 | −0.0013 | −0.0007 |
| 0.18 | −0.3059 | −0.0013 | −0.0007 |
| 0.20 | −0.3507 | −0.0013 | −0.0006 |
| 0.22 | −0.3889 | −0.0014 | −0.0005 |
| 0.24 | −0.4189 | −0.0014 | −0.0004 |

Its rise is its mean move away from the gap at ±0.04 Å⁻¹, and a parabola has m/mₑ = 3.81 eV Å² × k² over that rise. These masses are the fitted series' at this one point, and the next section's average over all the warm carriers.

| Along | Rise (meV) | Mass (mₑ) |
| --- | --- | --- |
| [1 0 0] | 18.40 | 0.33 |
| [0 1 0] | 0.20 | flat |
| (0.00, 0.00, 1.00) | 0.10 | flat |

The band at the electrons' edge, in eV from that edge, through k = (0, 0, 0.5):

| Distance (Å⁻¹) | Along [0 1 0] | Along [−1 0 0] | Along (0.00, 0.00, −1.00) |
| --- | --- | --- | --- |
| −0.24 | 0.4491 | 0.5784 | 0.0000 |
| −0.22 | 0.4599 | 0.5049 | 0.0000 |
| −0.20 | 0.4258 | 0.4315 | 0.0000 |
| −0.18 | 0.3621 | 0.3603 | 0.0000 |
| −0.16 | 0.2921 | 0.2929 | 0.0000 |
| −0.14 | 0.2302 | 0.2306 | 0.0000 |
| −0.12 | 0.1776 | 0.1740 | 0.0000 |
| −0.10 | 0.1303 | 0.1241 | 0.0000 |
| −0.08 | 0.0865 | 0.0815 | 0.0000 |
| −0.06 | 0.0489 | 0.0469 | 0.0000 |
| −0.04 | 0.0213 | 0.0212 | 0.0000 |
| −0.02 | 0.0052 | 0.0054 | 0.0000 |
| 0.00 | 0.0000 | 0.0000 | 0.0000 |
| 0.02 | 0.0052 | 0.0054 | 0.0000 |
| 0.04 | 0.0213 | 0.0212 | 0.0000 |
| 0.06 | 0.0489 | 0.0469 | 0.0000 |
| 0.08 | 0.0865 | 0.0815 | 0.0000 |
| 0.10 | 0.1303 | 0.1241 | 0.0000 |
| 0.12 | 0.1776 | 0.1740 | 0.0000 |
| 0.14 | 0.2302 | 0.2306 | 0.0000 |
| 0.16 | 0.2921 | 0.2929 | 0.0000 |
| 0.18 | 0.3621 | 0.3603 | 0.0000 |
| 0.20 | 0.4258 | 0.4315 | 0.0000 |
| 0.22 | 0.4599 | 0.5049 | 0.0000 |
| 0.24 | 0.4491 | 0.5784 | 0.0000 |

Its rises and masses are found in the same way.

| Along | Rise (meV) | Mass (mₑ) |
| --- | --- | --- |
| [0 1 0] | 21.30 | 0.29 |
| [−1 0 0] | 21.20 | 0.29 |
| (0.00, 0.00, −1.00) | 0.00 | flat |

### Effective masses

The mass that counts for conduction averages over every valley and band that the carriers occupy. With one time τ between collisions, σ = ne²τ/m, so the calculated σ/τ and n give the tensor 1/m without any knowledge of τ.

For holes at 300 K, BoltzTraP2 returned these densities and conductivities, with σ/τ in 10¹⁶ S/(m s):

| Fermi level into the band (eV) | Holes per cm³ | xx | xy | xz | yy | yz | zz |
| --- | --- | --- | --- | --- | --- | --- | --- |
| −0.250 | 1.05×10¹⁶ | 0.0008 | 0.0000 | 0.0000 | 0.0872 | 0.0000 | 0.0000 |
| −0.230 | 2.27×10¹⁶ | 0.0018 | 0.0000 | 0.0000 | 0.1889 | 0.0000 | 0.0000 |
| −0.210 | 4.91×10¹⁶ | 0.0038 | 0.0000 | 0.0000 | 0.4095 | 0.0000 | 0.0000 |
| −0.190 | 1.06×10¹⁷ | 0.0083 | 0.0000 | 0.0000 | 0.8875 | 0.0000 | 0.0000 |
| −0.170 | 2.31×10¹⁷ | 0.0180 | 0.0000 | 0.0000 | 1.9230 | 0.0000 | 0.0000 |
| −0.150 | 4.99×10¹⁷ | 0.0390 | 0.0000 | 0.0000 | 4.1644 | 0.0000 | 0.0001 |
| −0.130 | 1.08×10¹⁸ | 0.0845 | 0.0000 | −0.0001 | 9.0088 | 0.0000 | 0.0002 |
| −0.110 | 2.33×10¹⁸ | 0.1830 | 0.0000 | −0.0001 | 19.4433 | 0.0000 | 0.0004 |
| −0.090 | 5.01×10¹⁸ | 0.3967 | 0.0000 | −0.0003 | 41.7557 | 0.0000 | 0.0008 |
| −0.070 | 1.06×10¹⁹ | 0.8593 | 0.0000 | −0.0006 | 88.7406 | 0.0000 | 0.0016 |
| −0.050 | 2.21×10¹⁹ | 1.8601 | 0.0000 | −0.0014 | 184.6280 | 0.0000 | 0.0032 |
| −0.030 | 4.42×10¹⁹ | 4.0217 | 0.0000 | −0.0033 | 368.8640 | 0.0000 | 0.0059 |
| −0.010 | 8.24×10¹⁹ | 8.6755 | 0.0000 | −0.0078 | 687.7770 | 0.0000 | 0.0097 |

Between those rows, the 1.0×10¹⁷ holes per cm³ of a net doping of 10¹⁷ have this σ/τ, in the same unit:

```
    0.0078     0.0000     0.0000
    0.0000     0.8340     0.0000
    0.0000     0.0000     0.0000
```

Dividing by ne²/mₑ = 0.2818, also in that unit, gives 1/m in 1/mₑ:

```
    0.028     0.000     0.000
    0.000     2.960     0.000
    0.000     0.000     0.000
```

Its principal masses are 0.34 along [−1 0 0], over 30 along [0 −1 0] and over 30 along (0.00, 0.00, 1.00). The conductivity mass of grains side by side is their harmonic mean, 1.00 mₑ. The Fermi level lies 0.192 eV from the edge, inside the gap, where one parabolic band of free electrons would hold 1.52×10¹⁶ per cm³. The density-of-states mass is therefore (1.00×10¹⁷/1.52×10¹⁶)^(2/3) = 3.52 mₑ.

With four different tenths of the k-points left out of the fit, though never the two at the edges, the conductivity mass is 1.005, 1.005, 1.004 and 1.003. Its largest change, 0.0012 mₑ, is taken as the error from the sampling.

For electrons at 300 K, BoltzTraP2 returned these densities and conductivities, with σ/τ in 10¹⁶ S/(m s):

| Fermi level into the band (eV) | Electrons per cm³ | xx | xy | xz | yy | yz | zz |
| --- | --- | --- | --- | --- | --- | --- | --- |
| −0.190 | 1.07×10¹⁶ | 0.1074 | 0.0000 | −0.0001 | 0.1018 | 0.0000 | 0.0000 |
| −0.170 | 2.32×10¹⁶ | 0.2326 | 0.0000 | −0.0003 | 0.2207 | 0.0000 | 0.0000 |
| −0.150 | 5.02×10¹⁶ | 0.5039 | 0.0000 | −0.0006 | 0.4779 | 0.0000 | 0.0000 |
| −0.130 | 1.09×10¹⁷ | 1.0903 | 0.0000 | −0.0012 | 1.0341 | 0.0000 | 0.0000 |
| −0.110 | 2.35×10¹⁷ | 2.3544 | 0.0000 | −0.0027 | 2.2329 | 0.0000 | 0.0000 |
| −0.090 | 5.05×10¹⁷ | 5.0621 | 0.0000 | −0.0058 | 4.7999 | 0.0000 | 0.0000 |
| −0.070 | 1.08×10¹⁸ | 10.7843 | 0.0000 | −0.0123 | 10.2218 | 0.0000 | 0.0000 |
| −0.050 | 2.25×10¹⁸ | 22.5511 | 0.0000 | −0.0257 | 21.3577 | 0.0000 | 0.0000 |
| −0.030 | 4.54×10¹⁸ | 45.5138 | 0.0000 | −0.0519 | 43.0385 | 0.0000 | 0.0001 |
| −0.010 | 8.64×10¹⁸ | 86.4879 | 0.0000 | −0.0987 | 81.5634 | 0.0000 | 0.0002 |
| +0.010 | 1.51×10¹⁹ | 150.7780 | 0.0000 | −0.1721 | 141.6420 | 0.0000 | 0.0003 |
| +0.030 | 2.40×10¹⁹ | 237.7970 | 0.0000 | −0.2714 | 222.5080 | 0.0000 | 0.0005 |
| +0.050 | 3.47×10¹⁹ | 340.8510 | 0.0000 | −0.3890 | 318.3900 | 0.0000 | 0.0007 |
| +0.070 | 4.68×10¹⁹ | 451.6740 | 0.0000 | −0.5154 | 422.9700 | 0.0000 | 0.0010 |
| +0.090 | 5.96×10¹⁹ | 564.1700 | 0.0000 | −0.6438 | 532.0270 | 0.0000 | 0.0012 |
| +0.110 | 7.31×10¹⁹ | 674.9350 | 0.0000 | −0.7702 | 643.1640 | 0.0000 | 0.0016 |

Between those rows, the 1.0×10¹⁷ electrons per cm³ of a net doping of 10¹⁷ have this σ/τ, in the same unit:

```
    1.0033     0.0000    -0.0011
    0.0000     0.9516     0.0000
   -0.0011     0.0000     0.0000
```

Dividing by ne²/mₑ = 0.2818, also in that unit, gives 1/m in 1/mₑ:

```
    3.560     0.000    -0.004
    0.000     3.377     0.000
   -0.004     0.000     0.000
```

Its principal masses are 0.28 along [0 −1 0], 0.30 along [−1 0 0] and over 30 along (0.00, 0.00, 1.00). The conductivity mass of grains side by side is their harmonic mean, 0.432 mₑ. The Fermi level lies 0.132 eV from the edge, inside the gap, where one parabolic band of free electrons would hold 1.51×10¹⁷ per cm³. The density-of-states mass is therefore (1.00×10¹⁷/1.51×10¹⁷)^(2/3) = 0.760 mₑ.

With four different tenths of the k-points left out of the fit, though never the two at the edges, the conductivity mass is 0.4326, 0.4325, 0.4321 and 0.4322. Its largest change, 3.4×10⁻⁴ mₑ, is taken as the error from the sampling. BoltzTraP2's four fits and sums, for both carriers, took 13 s on 4 CPUs (AMD EPYC).

Hotter carriers reach further from the edge, where a band is no longer a parabola and other valleys begin:

| Carriers | T (K) | Lightest | Middle | Heaviest | Conductivity mass | Density-of-states mass |
| --- | --- | --- | --- | --- | --- | --- |
| holes | 300 | 0.338 | over 30 | over 30 | 1.00 | 3.52 |
| holes | 600 | 0.386 | 4.40 | over 30 | 1.06 | 2.66 |
| holes | 900 | 0.496 | 2.51 | over 30 | 1.24 | 2.49 |
| electrons | 300 | 0.281 | 0.296 | over 30 | 0.432 | 0.760 |
| electrons | 600 | 0.295 | 0.310 | over 30 | 0.454 | 0.612 |
| electrons | 900 | 0.311 | 0.321 | over 30 | 0.474 | 0.543 |

### The undoped crystal

A band holds carriers as N = 2(m kT/2πħ²)^(3/2) levels at its edge would, with m the density-of-states mass above. Heat then excites nᵢ = √(N_c N_v) exp(−E_g/2kT) of each kind. The gap is 2.280 + 1.316 = 3.596 eV, with the correction from the dielectric-dependent hybrid of r²SCAN, and is kept at its value for atoms at rest. Hybrids differ in how much exact exchange they mix in, and so in the gap. In the calculation of this polymorph's optics, HSE06 widens it by 2.642 − 2.245 = 0.397 eV. That would multiply nᵢ at 300 K by exp((1.316 − 0.397) eV/2kT), which is about 5.2×10⁷, and shows how uncertain nᵢ is.

| T (K) | N_c (per cm³) | N_v (per cm³) | E_g/2kT | nᵢ (per cm³) | Fermi level above the valence top (eV) |
| --- | --- | --- | --- | --- | --- |
| 300 | 1.66×10¹⁹ | 1.66×10²⁰ | 69.54 | 3.30×10⁻¹¹ | 1.827 |
| 600 | 3.39×10¹⁹ | 3.08×10²⁰ | 34.77 | 81100 | 1.855 |
| 900 | 5.22×10¹⁹ | 5.13×10²⁰ | 23.18 | 1.40×10¹⁰ | 1.886 |

### The Hall effect

With one kind of carrier alone, a Hall measurement gives n/r in place of the carriers' density n. With one time between collisions, the factor r is 1 for a single parabolic band, and departs from it where bands are warped or where light and heavy carriers conduct together. The sums were taken on a mesh of 105×35×27. For each carrier, S is the sum of v²(−∂f/∂E) along an axis, in 1/mₑ, and A is that of the slopes times the band's curvature in the plane of two axes, in 1/mₑ². For a field along axis 3, r₃ = A₁₂/(S₁S₂), and likewise for the others. None is given where the carriers would have to move along an axis with a mass over 3, since they would hop. A time that changes with energy would raise r. The fit and these sums took 6 s on 16 CPUs (AMD EPYC).

For electrons, axes 1, 2 and 3 lie along [0 1 0], [−1 0 0] and (0.00, 0.00, −1.00).

| T (K) | Per cm³ | S₁ | S₂ | S₃ | A₂₃ | A₁₃ | A₁₂ | r₃ |
| --- | --- | --- | --- | --- | --- | --- | --- | --- |
| 300 | 10¹⁷ | 3.556 | 3.374 | 3.201×10⁻⁶ | 5.115×10⁻⁶ | 7.916×10⁻⁶ | 11.99 | 1.00 |
| 300 | 10¹⁹ | 3.548 | 3.344 | 3.050×10⁻⁶ | 4.174×10⁻⁶ | 8.065×10⁻⁶ | 11.85 | 1.00 |
| 300 | 10²⁰ | 3.119 | 3.047 | 4.726×10⁻⁶ | −2.062×10⁻⁵ | 1.365×10⁻⁵ | 9.397 | 0.99 |
| 600 | 10¹⁷ | 3.387 | 3.222 | 4.019×10⁻⁶ | −2.658×10⁻⁶ | 9.690×10⁻⁶ | 10.89 | 1.00 |
| 600 | 10¹⁹ | 3.361 | 3.200 | 4.156×10⁻⁶ | −3.806×10⁻⁶ | 9.960×10⁻⁶ | 10.73 | 1.00 |
| 600 | 10²⁰ | 3.059 | 3.019 | 7.944×10⁻⁶ | −8.230×10⁻⁶ | 1.432×10⁻⁵ | 9.104 | 0.99 |
| 900 | 10¹⁷ | 3.210 | 3.116 | 3.574×10⁻⁵ | 9.769×10⁻⁵ | 1.132×10⁻⁴ | 9.940 | 0.99 |
| 900 | 10¹⁹ | 3.185 | 3.100 | 3.890×10⁻⁵ | 1.072×10⁻⁴ | 1.234×10⁻⁴ | 9.802 | 0.99 |
| 900 | 10²⁰ | 2.942 | 2.970 | 9.248×10⁻⁵ | 2.808×10⁻⁴ | 2.977×10⁻⁴ | 8.549 | 0.98 |

### Limits

A mass's error bar is its largest change when a tenth of the k-points is left out of the fit. That covers the sampling alone, and not the functional or the model. Along [0 −1 0] and (0.00, 0.00, 1.00) the holes' mass is over 3, so their motion that way would be by hopping, and band transport's values along it aren't to be believed. Along (0.00, 0.00, 1.00) the electrons' mass is over 3, so their motion that way would be by hopping, and band transport's values along it aren't to be believed. Spin–orbit coupling is left out of F2-1, though heavy elements make up much of a band edge in the run that relaxed the cell, so that side's mass is uncertain. No Boltzmann mobility is given. The scattering wasn't calculated. Whether the crystal can be doped is a question for its defects.

## The gap against temperature of Na4SrTe2F2 in polymorph F2

Structure: F2-1 (Pm), 54 atoms; these results are for that ordering alone

Atoms move even at 0 K, and that moves the band edges. The shift is found here by freezing the motion. In a supercell every phonon is given its root mean square amplitude at a temperature, with a random sign, and DFT gives the levels of that one arrangement. Each pattern of signs is calculated forward and reversed, which cancels every term that is odd in the displacements, and several patterns show how much is left of the cross terms between modes. The same signs serve at every temperature. Freezing the atoms is sound between levels that lie far more than a phonon's energy apart, and is rough for closer ones.

The levels are from VASP with r²SCAN+rVV10 at a cutoff of 500 eV. The density is summed at the one wave vector (¼, ¼, ¼) of the supercell, which can split degenerate levels a little, and the wave vectors of the band edges are added with no weight. The weighted point alone sets the Fermi level, so the occupations that VASP prints at the others mean nothing, and the edges are found by counting bands. Only differences from the same supercell at rest are used. A single edge's shift is measured from the cell's mean electrostatic potential, and only the gap's is free of that reference.

### The supercells and their phonons

A displaced supercell samples only the phonons whose waves fit it, so it should be wide in every direction. Among the multiples of the cell of its size, the roundest was taken, and a smaller one to show how much the size matters.

| Supercell | Atoms | Rows, in the cell's vectors | Lengths (Å) | Volume (Å³) |
| --- | --- | --- | --- | --- |
| Main | 108 | 2 0 0; 1 1 0; 0 0 1 | 9.30, 14.70, 19.01 | 2401 |
| Small | 54 | 1 0 0; 0 1 0; 0 0 1 | 4.65, 13.94, 19.01 | 1201 |

The phonons come from PET-MAD, a potential learned from r²SCAN, which is the one meant here unless another is named, by displacements of 0.02 Å at DFT's lattice. Its atoms were first relaxed, and moved by at most 0.051 Å. The modes are then laid on DFT's own positions. All of that took 171 s of wall time on 16 virtual x86-64 CPUs (AMD EPYC), loading included. The main supercell has 321 modes besides the translations, all real. Their frequencies in THz are:

```
0.89 0.95 1.11 1.11 1.17 1.40 1.43 1.47 1.53 1.54 1.57 1.61 1.71 1.71 1.72 1.75
1.79 1.80 1.85 1.85 1.88 1.92 1.94 1.95 1.98 2.00 2.02 2.05 2.05 2.08 2.10 2.14
2.16 2.17 2.19 2.21 2.21 2.21 2.26 2.28 2.30 2.31 2.32 2.35 2.35 2.36 2.37 2.39
2.40 2.41 2.41 2.45 2.49 2.49 2.50 2.52 2.54 2.55 2.56 2.59 2.61 2.62 2.65 2.67
2.73 2.74 2.78 2.83 2.85 2.86 2.86 2.88 2.89 2.90 2.94 2.95 2.98 2.98 2.98 3.00
3.01 3.04 3.05 3.06 3.07 3.10 3.11 3.15 3.16 3.19 3.22 3.23 3.24 3.26 3.28 3.29
3.33 3.34 3.35 3.35 3.37 3.38 3.39 3.39 3.42 3.43 3.45 3.45 3.46 3.47 3.51 3.51
3.53 3.54 3.57 3.57 3.58 3.58 3.59 3.60 3.60 3.62 3.64 3.65 3.67 3.71 3.72 3.74
3.75 3.78 3.79 3.80 3.82 3.83 3.85 3.88 3.89 3.89 3.89 3.90 3.94 3.94 3.98 4.00
4.01 4.02 4.02 4.03 4.06 4.06 4.07 4.08 4.09 4.11 4.17 4.19 4.20 4.21 4.23 4.26
4.26 4.29 4.29 4.32 4.32 4.33 4.34 4.37 4.37 4.39 4.41 4.42 4.43 4.49 4.51 4.56
4.62 4.64 4.71 4.72 4.72 4.74 4.75 4.76 4.79 4.79 4.82 4.91 4.91 4.97 5.01 5.02
5.11 5.12 5.12 5.13 5.17 5.18 5.19 5.23 5.24 5.25 5.30 5.32 5.35 5.36 5.39 5.40
5.42 5.45 5.45 5.47 5.48 5.51 5.52 5.53 5.56 5.58 5.60 5.62 5.71 5.72 5.76 5.76
5.77 5.81 5.84 5.84 5.84 5.87 5.87 5.92 5.99 5.99 6.00 6.02 6.08 6.09 6.16 6.23
6.24 6.24 6.34 6.40 6.42 6.48 6.49 6.50 6.52 6.54 6.62 6.67 6.74 6.78 6.87 6.88
6.90 6.91 6.92 6.95 6.96 7.01 7.04 7.07 7.11 7.14 7.18 7.18 7.19 7.24 7.25 7.32
7.35 7.36 7.38 7.40 7.41 7.45 7.45 7.45 7.47 7.51 7.53 7.60 7.62 7.66 7.70 7.72
7.73 7.80 7.82 7.85 7.86 7.92 7.95 7.95 8.04 8.11 8.18 8.21 8.32 8.33 8.37 8.52
8.52 8.53 8.55 8.66 8.69 8.69 8.87 8.92 9.00 9.13 9.21 9.29 9.36 9.60 9.78 9.91
10.60
```

A mode of angular frequency ω has the mean square amplitude σ² = (ħ/2ω) coth(ħω/2kT), in coordinates weighted by the square root of the mass. Summed over the modes, that gives each element's root mean square displacement along one axis, in pm:

| T (K) | F | Na | Sr | Te |
| --- | --- | --- | --- | --- |
| 0 | 6.7 | 7.2 | 4.4 | 4.1 |
| 75 | 7.2 | 8.1 | 5.5 | 5.4 |
| 150 | 8.5 | 10.2 | 7.2 | 7.2 |
| 300 | 11.2 | 13.8 | 10.0 | 10.0 |
| 600 | 15.5 | 19.2 | 14.1 | 14.1 |

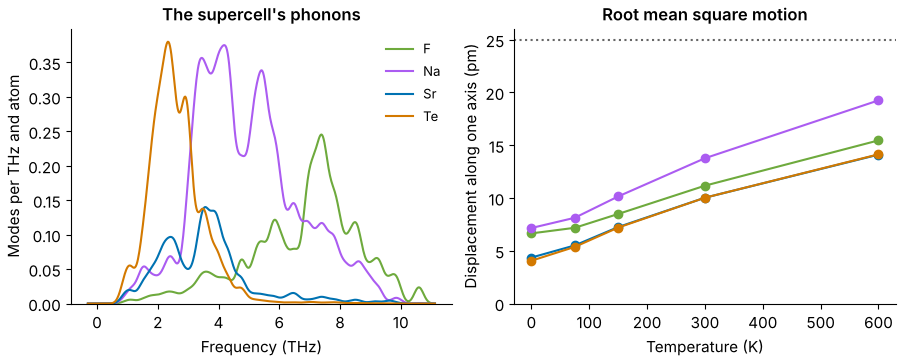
The phonons from which the supercell of 108 atoms is displaced, divided among the elements by their shares of each mode's kinetic energy (left), and each element's harmonic motion (right). Temperatures at which any element passes the dotted line aren't used.

Harmonic motion is taken as a guide only up to 25 pm, and the supercells are displaced as at 0, 300 and 600 K.

### The main supercell, of 108 atoms

At rest its 768 electrons fill 384 bands. VASP's settings, its cycles and its levels round the gap were:

```
ENCUT = 500
EDIFF = 3.24e-05
NBANDS = 482
ISMEAR = 0
SIGMA = 0.02
METAGGA = R2SCAN
LUSE_VDW = True
BPARAM = 11.95
CPARAM = 0.0093
ISYM = -1
```

```
       N       E                     dE             d eps       ncg     rms          rms(c)
DAV:   1    -0.129687942238E+04   -0.12969E+04   -0.18566E+01  3270   0.982E+00    0.339E+01
DAV:   2    -0.129682085433E+04    0.58568E-01   -0.18042E+00  3960   0.410E+00    0.203E+01
DAV:   3    -0.129677905656E+04    0.41798E-01   -0.61653E-01  4155   0.268E+00    0.282E+00
DAV:   4    -0.129676167333E+04    0.17383E-01   -0.20050E-01  3900   0.128E+00    0.244E+00
DAV:   5    -0.129675561786E+04    0.60555E-02   -0.17753E-02  3975   0.343E-01    0.440E-01
DAV:   6    -0.129675435304E+04    0.12648E-02   -0.38135E-03  4365   0.183E-01    0.443E-01
DAV:   7    -0.129675294749E+04    0.14055E-02   -0.71009E-04  4080   0.774E-02    0.174E-01
DAV:   8    -0.129675295818E+04   -0.10685E-04   -0.40840E-04  3945   0.579E-02    0.405E-02
DAV:   9    -0.129675286976E+04    0.88421E-04   -0.51675E-05  2685   0.173E-02    0.307E-02
DAV:  10    -0.129675274677E+04    0.12298E-03   -0.13985E-05  2295   0.268E-02    0.919E-03
DAV:  11    -0.129675269849E+04    0.48280E-04   -0.18646E-05  1920   0.117E-02    0.855E-03
DAV:  12    -0.129675270492E+04   -0.64326E-05   -0.86735E-06  1830   0.100E-02
   1 F= -.12967527E+04 E0= -.12967527E+04  d E =-.416458E-27
```

```
 k-point     2 :       0.0000   -0.5000    0.0000
  band No.  band energies     occupation
    379       2.3792      2.00000
    380       2.4031      2.00000
    381       2.4853      1.83247
    382       2.5024      1.13519
    383       2.5926      0.00000
    384       2.6068      0.00000
    385       5.3166      0.00000
    386       5.4538      0.00000
    387       5.5660      0.00000
    388       5.6068      0.00000
    389       6.0252      0.00000
    390       6.1039      0.00000
 k-point     3 :       0.0000    0.0000   -0.5000
  band No.  band energies     occupation
    379       2.3174      2.00000
    380       2.3745      2.00000
    381       2.3959      2.00000
    382       2.4944      1.53844
    383       2.5905      0.00000
    384       2.6060      0.00000
    385       4.8537      0.00000
    386       5.5077      0.00000
    387       5.5460      0.00000
    388       5.9034      0.00000
    389       5.9361      0.00000
    390       5.9705      0.00000
```

In the supercell's zone the valence edge lies at (0, −0.5, 0), and the conduction edge at (0, 0, −0.5). The gap at rest is 4.8537 − 2.6068 = 2.2469 eV, the energy is −1296.7527 eV, and the root mean square force 0.011 eV/Å.

Vibrations mix levels that are closer than a phonon's energy, which here reaches 44 meV. So each edge is followed as the mean of a group of levels, cut off at the widest spacing that starts within 44 meV of the edge and ends beyond 35 meV. That is the mean of 2 levels within 0.014 eV for the valence edge, at 2.5997 eV, and one level for the conduction edge, at 4.8537 eV. Their separation at rest is 2.2540 eV, and its change is taken as the gap's shift.

#### Main supercell at 0 K

Pattern 1, forward: 12 cycles, energy −1295.1699 eV, root mean square force 0.214 eV/Å.

```
 k-point     2 :       0.0000   -0.5000    0.0000
  band No.  band energies     occupation
    379       2.3716      2.00000
    380       2.4021      2.00000
    381       2.4545      2.00000
    382       2.5282      2.00000
    383       2.6112      1.98113
    384       2.7470      0.00000
    385       5.2811      0.00000
    386       5.4975      0.00000
    387       5.5380      0.00000
    388       5.5902      0.00000
    389       5.9586      0.00000
    390       6.0115      0.00000
 k-point     3 :       0.0000    0.0000   -0.5000
  band No.  band energies     occupation
    379       2.3367      2.00000
    380       2.3978      2.00000
    381       2.4128      2.00000
    382       2.4571      2.00000
    383       2.6145      1.96539
    384       2.7451      0.00000
    385       4.8552      0.00000
    386       5.4826      0.00000
    387       5.5264      0.00000
    388       5.8417      0.00000
    389       5.9142      0.00000
    390       5.9337      0.00000
```

Pattern 1, reversed: 12 cycles, energy −1295.2190 eV, root mean square force 0.207 eV/Å.

```
 k-point     2 :       0.0000   -0.5000    0.0000
  band No.  band energies     occupation
    379       2.4031      2.00000
    380       2.4205      2.00000
    381       2.4336      2.00000
    382       2.5248      0.22332
    383       2.5694      0.00001
    384       2.5956      0.00000
    385       5.2533      0.00000
    386       5.4707      0.00000
    387       5.5764      0.00000
    388       5.5948      0.00000
    389       5.9911      0.00000
    390       6.0864      0.00000
 k-point     3 :       0.0000    0.0000   -0.5000
  band No.  band energies     occupation
    379       2.3708      2.00000
    380       2.3993      2.00000
    381       2.4097      2.00000
    382       2.4422      2.00000
    383       2.5682      0.00002
    384       2.5944      0.00000
    385       4.8408      0.00000
    386       5.5179      0.00000
    387       5.5334      0.00000
    388       5.8741      0.00000
    389       5.9154      0.00000
    390       5.9697      0.00000
```

Pattern 2, forward: 12 cycles, energy −1295.1900 eV, root mean square force 0.208 eV/Å.

```
 k-point     2 :       0.0000   -0.5000    0.0000
  band No.  band energies     occupation
    379       2.3598      2.00000
    380       2.3784      2.00000
    381       2.4305      2.00000
    382       2.4652      2.00000
    383       2.4917      2.00000
    384       2.6982      0.00000
    385       5.3290      0.00000
    386       5.5000      0.00000
    387       5.5994      0.00000
    388       5.6279      0.00000
    389       6.0197      0.00000
    390       6.0692      0.00000
 k-point     3 :       0.0000    0.0000   -0.5000
  band No.  band energies     occupation
    379       2.3300      2.00000
    380       2.3730      2.00000
    381       2.4175      2.00000
    382       2.4423      2.00000
    383       2.4778      2.00000
    384       2.7011      0.00000
    385       4.9004      0.00000
    386       5.5460      0.00000
    387       5.5667      0.00000
    388       5.8737      0.00000
    389       5.9473      0.00000
    390       5.9636      0.00000
```

Pattern 2, reversed: 12 cycles, energy −1295.1756 eV, root mean square force 0.220 eV/Å.

```
 k-point     2 :       0.0000   -0.5000    0.0000
  band No.  band energies     occupation
    379       2.3790      2.00000
    380       2.4763      2.00000
    381       2.5194      2.00000
    382       2.5415      2.00000
    383       2.6251      0.34592
    384       2.7967      0.00000
    385       5.2649      0.00000
    386       5.4186      0.00000
    387       5.5013      0.00000
    388       5.5942      0.00000
    389       5.9671      0.00000
    390       6.0348      0.00000
 k-point     3 :       0.0000    0.0000   -0.5000
  band No.  band energies     occupation
    379       2.3540      2.00000
    380       2.4748      2.00000
    381       2.5033      2.00000
    382       2.5283      2.00000
    383       2.5472      2.00000
    384       2.7936      0.00000
    385       4.8122      0.00000
    386       5.4451      0.00000
    387       5.5223      0.00000
    388       5.8349      0.00000
    389       5.8931      0.00000
    390       5.9603      0.00000
```

Pattern 3, forward: 12 cycles, energy −1295.2375 eV, root mean square force 0.194 eV/Å.

```
 k-point     2 :       0.0000   -0.5000    0.0000
  band No.  band energies     occupation
    379       2.3346      2.00000
    380       2.3869      2.00000
    381       2.4357      2.00000
    382       2.4638      2.00000
    383       2.5513      0.13980
    384       2.6991      0.00000
    385       5.4193      0.00000
    386       5.5116      0.00000
    387       5.6760      0.00000
    388       5.7216      0.00000
    389       6.0358      0.00000
    390       6.0491      0.00000
 k-point     3 :       0.0000    0.0000   -0.5000
  band No.  band energies     occupation
    379       2.3327      2.00000
    380       2.3429      2.00000
    381       2.4381      2.00000
    382       2.4472      2.00000
    383       2.5446      0.31416
    384       2.7026      0.00000
    385       4.9513      0.00000
    386       5.6086      0.00000
    387       5.6538      0.00000
    388       5.8513      0.00000
    389       5.9216      0.00000
    390       6.0209      0.00000
```

Pattern 3, reversed: 12 cycles, energy −1295.1323 eV, root mean square force 0.214 eV/Å.

```
 k-point     2 :       0.0000   -0.5000    0.0000
  band No.  band energies     occupation
    379       2.4846      2.00000
    380       2.4929      2.00000
    381       2.5278      2.00000
    382       2.5816      1.99010
    383       2.5857      1.97800
    384       2.6589      0.00386
    385       5.1844      0.00000
    386       5.3975      0.00000
    387       5.4462      0.00000
    388       5.4682      0.00000
    389       5.9412      0.00000
    390       6.0751      0.00000
 k-point     3 :       0.0000    0.0000   -0.5000
  band No.  band energies     occupation
    379       2.4417      2.00000
    380       2.4662      2.00000
    381       2.4906      2.00000
    382       2.5337      2.00000
    383       2.5860      1.97674
    384       2.6508      0.02088
    385       4.7627      0.00000
    386       5.3824      0.00000
    387       5.4129      0.00000
    388       5.8328      0.00000
    389       5.8487      0.00000
    390       6.0134      0.00000
```

| Pattern | Separation, forward (eV) | Reversed (eV) | Their mean (eV) | Less that at rest (meV) | Valence edge's shift (meV) | Conduction edge's shift (meV) |
| --- | --- | --- | --- | --- | --- | --- |
| 1 | 2.1761 | 2.2583 | 2.2172 | −36.8 | +31.1 | −5.7 |
| 2 | 2.3055 | 2.1013 | 2.2034 | −50.6 | +53.2 | +2.6 |
| 3 | 2.3261 | 2.1404 | 2.2332 | −20.8 | +24.1 | +3.3 |

The mean shift of the gap is −36.1 meV, with a standard error of 8.6 meV over the 3 patterns.

#### Main supercell at 300 K

Pattern 1, forward: 12 cycles, energy −1291.9907 eV, root mean square force 0.381 eV/Å.

```
 k-point     2 :       0.0000   -0.5000    0.0000
  band No.  band energies     occupation
    379       2.3899      2.00000
    380       2.4097      2.00000
    381       2.4439      2.00000
    382       2.5358      2.00000
    383       2.6259      1.97130
    384       2.8108      0.00000
    385       5.2028      0.00000
    386       5.4861      0.00000
    387       5.5187      0.00000
    388       5.5554      0.00000
    389       5.8531      0.00000
    390       5.9293      0.00000
 k-point     3 :       0.0000    0.0000   -0.5000
  band No.  band energies     occupation
    379       2.3726      2.00000
    380       2.4040      2.00000
    381       2.4315      2.00000
    382       2.4432      2.00000
    383       2.6288      1.95249
    384       2.8094      0.00000
    385       4.8335      0.00000
    386       5.4467      0.00000
    387       5.4787      0.00000
    388       5.7517      0.00000
    389       5.8527      0.00000
    390       5.9052      0.00000
```

Pattern 1, reversed: 12 cycles, energy −1292.3078 eV, root mean square force 0.340 eV/Å.

```
 k-point     2 :       0.0000   -0.5000    0.0000
  band No.  band energies     occupation
    379       2.4169      2.00000
    380       2.4332      2.00000
    381       2.4554      2.00000
    382       2.5600      1.99998
    383       2.5667      1.99985
    384       2.5945      1.93216
    385       5.1812      0.00000
    386       5.4714      0.00000
    387       5.5728      0.00000
    388       5.5826      0.00000
    389       5.8950      0.00000
    390       6.0059      0.00000
 k-point     3 :       0.0000    0.0000   -0.5000
  band No.  band energies     occupation
    379       2.3821      2.00000
    380       2.4172      2.00000
    381       2.4466      2.00000
    382       2.4758      2.00000
    383       2.5642      1.99993
    384       2.5898      1.96889
    385       4.8367      0.00000
    386       5.5070      0.00000
    387       5.5203      0.00000
    388       5.7780      0.00000
    389       5.8995      0.00000
    390       5.9211      0.00000
```

Pattern 2, forward: 12 cycles, energy −1292.1203 eV, root mean square force 0.343 eV/Å.

```
 k-point     2 :       0.0000   -0.5000    0.0000
  band No.  band energies     occupation
    379       2.3688      2.00000
    380       2.3955      2.00000
    381       2.4096      2.00000
    382       2.4656      2.00000
    383       2.4986      2.00000
    384       2.7414      0.00000
    385       5.2710      0.00000
    386       5.4978      0.00000
    387       5.5564      0.00000
    388       5.6368      0.00000
    389       5.9719      0.00000
    390       6.0026      0.00000
 k-point     3 :       0.0000    0.0000   -0.5000
  band No.  band energies     occupation
    379       2.3589      2.00000
    380       2.3711      2.00000
    381       2.4269      2.00000
    382       2.4546      2.00000
    383       2.4827      2.00000
    384       2.7444      0.00000
    385       4.9144      0.00000
    386       5.5013      0.00000
    387       5.5671      0.00000
    388       5.8037      0.00000
    389       5.8930      0.00000
    390       5.9474      0.00000
```

Pattern 2, reversed: 12 cycles, energy −1292.2729 eV, root mean square force 0.361 eV/Å.

```
 k-point     2 :       0.0000   -0.5000    0.0000
  band No.  band energies     occupation
    379       2.3842      2.00000
    380       2.5249      2.00000
    381       2.5309      2.00000
    382       2.5775      2.00000
    383       2.6934      1.99875
    384       2.9318      0.00000
    385       5.2135      0.00000
    386       5.4047      0.00000
    387       5.4349      0.00000
    388       5.6014      0.00000
    389       5.8786      0.00000
    390       6.0023      0.00000
 k-point     3 :       0.0000    0.0000   -0.5000
  band No.  band energies     occupation
    379       2.3929      2.00000
    380       2.5287      2.00000
    381       2.5359      2.00000
    382       2.5579      2.00000
    383       2.6061      2.00000
    384       2.9291      0.00000
    385       4.8063      0.00000
    386       5.3819      0.00000
    387       5.5179      0.00000
    388       5.7481      0.00000
    389       5.8460      0.00000
    390       5.9239      0.00000
```

Pattern 3, forward: 12 cycles, energy −1292.3579 eV, root mean square force 0.318 eV/Å.

```
 k-point     2 :       0.0000   -0.5000    0.0000
  band No.  band energies     occupation
    379       2.3834      2.00000
    380       2.4108      2.00000
    381       2.4468      2.00000
    382       2.4649      2.00000
    383       2.5341      1.99993
    384       2.7406      0.00000
    385       5.4188      0.00000
    386       5.5367      0.00000
    387       5.7012      0.00000
    388       5.7526      0.00000
    389       5.9860      0.00000
    390       5.9928      0.00000
 k-point     3 :       0.0000    0.0000   -0.5000
  band No.  band energies     occupation
    379       2.3703      2.00000
    380       2.3877      2.00000
    381       2.4355      2.00000
    382       2.5023      2.00000
    383       2.5254      2.00000
    384       2.7442      0.00000
    385       5.0018      0.00000
    386       5.6255      0.00000
    387       5.6716      0.00000
    388       5.7889      0.00000
    389       5.8651      0.00000
    390       6.0351      0.00000
```

Pattern 3, reversed: 12 cycles, energy −1291.9167 eV, root mean square force 0.380 eV/Å.

```
 k-point     2 :       0.0000   -0.5000    0.0000
  band No.  band energies     occupation
    379       2.5006      2.00000
    380       2.5263      2.00000
    381       2.5680      2.00000
    382       2.6255      2.00000
    383       2.6481      2.00000
    384       2.7129      1.99822
    385       5.1196      0.00000
    386       5.3357      0.00000
    387       5.4086      0.00000
    388       5.4493      0.00000
    389       5.8653      0.00000
    390       6.0195      0.00000
 k-point     3 :       0.0000    0.0000   -0.5000
  band No.  band energies     occupation
    379       2.4953      2.00000
    380       2.4985      2.00000
    381       2.5401      2.00000
    382       2.5700      2.00000
    383       2.6266      2.00000
    384       2.7079      1.99951
    385       4.7432      0.00000
    386       5.3252      0.00000
    387       5.3603      0.00000
    388       5.7804      0.00000
    389       5.7999      0.00000
    390       5.9846      0.00000
```

| Pattern | Separation, forward (eV) | Reversed (eV) | Their mean (eV) | Less that at rest (meV) | Valence edge's shift (meV) | Conduction edge's shift (meV) |
| --- | --- | --- | --- | --- | --- | --- |
| 1 | 2.1151 | 2.2561 | 2.1856 | −68.4 | +49.8 | −18.6 |
| 2 | 2.2944 | 1.9937 | 2.1441 | −109.9 | +116.6 | +6.7 |
| 3 | 2.3645 | 2.0627 | 2.2136 | −40.4 | +59.2 | +18.8 |

The mean shift of the gap is −72.9 meV, with a standard error of 20.2 meV over the 3 patterns.

#### Main supercell at 600 K

Pattern 1, forward: 12 cycles, energy −1286.8898 eV, root mean square force 0.650 eV/Å.

```
 k-point     2 :       0.0000   -0.5000    0.0000
  band No.  band energies     occupation
    379       2.3910      2.00000
    380       2.4264      2.00000
    381       2.4398      2.00000
    382       2.5614      2.00000
    383       2.6400      2.00000
    384       2.8815      0.00000
    385       5.1285      0.00000
    386       5.4379      0.00000
    387       5.5025      0.00000
    388       5.5500      0.00000
    389       5.7543      0.00000
    390       5.8534      0.00000
 k-point     3 :       0.0000    0.0000   -0.5000
  band No.  band energies     occupation
    379       2.3962      2.00000
    380       2.4197      2.00000
    381       2.4281      2.00000
    382       2.4745      2.00000
    383       2.6426      2.00000
    384       2.8808      0.00000
    385       4.8190      0.00000
    386       5.4012      0.00000
    387       5.4422      0.00000
    388       5.6703      0.00000
    389       5.7741      0.00000
    390       5.8527      0.00000
```

Pattern 1, reversed: 12 cycles, energy −1287.9136 eV, root mean square force 0.512 eV/Å.

```
 k-point     2 :       0.0000   -0.5000    0.0000
  band No.  band energies     occupation
    379       2.4618      2.00000
    380       2.4782      2.00000
    381       2.5317      2.00000
    382       2.5582      2.00000
    383       2.6247      2.00000
    384       2.6311      2.00000
    385       5.0946      0.00000
    386       5.4498      0.00000
    387       5.5027      0.00000
    388       5.5632      0.00000
    389       5.7515      0.00000
    390       5.9112      0.00000
 k-point     3 :       0.0000    0.0000   -0.5000
  band No.  band energies     occupation
    379       2.4121      2.00000
    380       2.4678      2.00000
    381       2.5271      2.00000
    382       2.5530      2.00000
    383       2.5626      2.00000
    384       2.6278      2.00000
    385       4.8132      0.00000
    386       5.4423      0.00000
    387       5.4787      0.00000
    388       5.6652      0.00000
    389       5.8475      0.00000
    390       5.8594      0.00000
```

Pattern 2, forward: 12 cycles, energy −1287.5210 eV, root mean square force 0.512 eV/Å.

```
 k-point     2 :       0.0000   -0.5000    0.0000
  band No.  band energies     occupation
    379       2.3903      2.00000
    380       2.4203      2.00000
    381       2.4493      2.00000
    382       2.4828      2.00000
    383       2.5386      2.00000
    384       2.8070      0.00000
    385       5.2205      0.00000
    386       5.4829      0.00000
    387       5.5434      0.00000
    388       5.6411      0.00000
    389       5.8812      0.00000
    390       5.9391      0.00000
 k-point     3 :       0.0000    0.0000   -0.5000
  band No.  band energies     occupation
    379       2.3700      2.00000
    380       2.4157      2.00000
    381       2.4297      2.00000
    382       2.4819      2.00000
    383       2.5565      2.00000
    384       2.8102      0.00000
    385       4.9310      0.00000
    386       5.4726      0.00000
    387       5.5653      0.00000
    388       5.7122      0.00000
    389       5.8257      0.00000
    390       5.9100      0.00000
```

Pattern 2, reversed: 12 cycles, energy −1287.9004 eV, root mean square force 0.545 eV/Å.

```
 k-point     2 :       0.0000   -0.5000    0.0000
  band No.  band energies     occupation
    379       2.4373      2.00000
    380       2.5266      2.00000
    381       2.5529      2.00000
    382       2.6262      2.00000
    383       2.7685      2.00000
    384       3.0516      0.00000
    385       5.1458      0.00000
    386       5.3616      0.00000
    387       5.3904      0.00000
    388       5.5659      0.00000
    389       5.7805      0.00000
    390       5.9614      0.00000
 k-point     3 :       0.0000    0.0000   -0.5000
  band No.  band energies     occupation
    379       2.4564      2.00000
    380       2.5311      2.00000
    381       2.5548      2.00000
    382       2.6227      2.00000
    383       2.6788      2.00000
    384       3.0488      0.00000
    385       4.7971      0.00000
    386       5.3110      0.00000
    387       5.4764      0.00000
    388       5.6446      0.00000
    389       5.7827      0.00000
    390       5.8675      0.00000
```

Pattern 3, forward: 12 cycles, energy −1287.9931 eV, root mean square force 0.482 eV/Å.

```
 k-point     2 :       0.0000   -0.5000    0.0000
  band No.  band energies     occupation
    379       2.4223      2.00000
    380       2.4423      2.00000
    381       2.4716      2.00000
    382       2.5265      2.00000
    383       2.5375      2.00000
    384       2.8060      0.00000
    385       5.4317      0.00000
    386       5.5351      0.00000
    387       5.7233      0.00000
    388       5.7927      0.00000
    389       5.9151      0.00000
    390       5.9290      0.00000
 k-point     3 :       0.0000    0.0000   -0.5000
  band No.  band energies     occupation
    379       2.3775      2.00000
    380       2.4442      2.00000
    381       2.4549      2.00000
    382       2.5265      2.00000
    383       2.5837      2.00000
    384       2.8093      0.00000
    385       5.0621      0.00000
    386       5.6428      0.00000
    387       5.6664      0.00000
    388       5.7032      0.00000
    389       5.7995      0.00000
    390       6.0557      0.00000
```

Pattern 3, reversed: 12 cycles, energy −1286.5433 eV, root mean square force 0.717 eV/Å.

```
 k-point     2 :       0.0000   -0.5000    0.0000
  band No.  band energies     occupation
    379       2.5440      2.00000
    380       2.5807      2.00000
    381       2.6156      2.00000
    382       2.6847      2.00000
    383       2.7322      2.00000
    384       2.7651      2.00000
    385       5.0513      0.00000
    386       5.2586      0.00000
    387       5.3363      0.00000
    388       5.4370      0.00000
    389       5.7650      0.00000
    390       5.9406      0.00000
 k-point     3 :       0.0000    0.0000   -0.5000
  band No.  band energies     occupation
    379       2.5199      2.00000
    380       2.5531      2.00000
    381       2.5969      2.00000
    382       2.6639      2.00000
    383       2.6837      2.00000
    384       2.7610      2.00000
    385       4.7190      0.00000
    386       5.2520      0.00000
    387       5.2906      0.00000
    388       5.6806      0.00000
    389       5.7507      0.00000
    390       5.9407      0.00000
```

| Pattern | Separation, forward (eV) | Reversed (eV) | Their mean (eV) | Less that at rest (meV) | Valence edge's shift (meV) | Conduction edge's shift (meV) |
| --- | --- | --- | --- | --- | --- | --- |
| 1 | 2.0583 | 2.1853 | 2.1218 | −132.2 | +94.6 | −37.6 |
| 2 | 2.2582 | 1.8871 | 2.0726 | −181.4 | +191.7 | +10.4 |
| 3 | 2.3903 | 1.9704 | 2.1803 | −73.7 | +110.5 | +36.9 |

The mean shift of the gap is −129.1 meV, with a standard error of 31.1 meV over the 3 patterns.

### The small supercell, of 54 atoms

At rest its 384 electrons fill 192 bands. VASP's settings, its cycles and its levels round the gap were:

```
ENCUT = 500
EDIFF = 1.62e-05
NBANDS = 241
ISMEAR = 0
SIGMA = 0.02
METAGGA = R2SCAN
LUSE_VDW = True
BPARAM = 11.95
CPARAM = 0.0093
ISYM = -1
```

```
       N       E                     dE             d eps       ncg     rms          rms(c)
DAV:   1    -0.649908050560E+03   -0.64991E+03   -0.90149E+00  1740   0.941E+00    0.251E+01
DAV:   2    -0.649878079707E+03    0.29971E-01   -0.84446E-01  2025   0.379E+00    0.150E+01
DAV:   3    -0.649859934238E+03    0.18145E-01   -0.30805E-01  2235   0.250E+00    0.202E+00
DAV:   4    -0.649850334534E+03    0.95997E-02   -0.10033E-01  2085   0.123E+00    0.183E+00
DAV:   5    -0.649847418200E+03    0.29163E-02   -0.75544E-03  2025   0.309E-01    0.278E-01
DAV:   6    -0.649846806170E+03    0.61203E-03   -0.19539E-03  2355   0.193E-01    0.352E-01
DAV:   7    -0.649846172327E+03    0.63384E-03   -0.33670E-04  1995   0.631E-02    0.945E-02
DAV:   8    -0.649846150219E+03    0.22108E-04   -0.21509E-04  2085   0.605E-02    0.316E-02
DAV:   9    -0.649846107228E+03    0.42991E-04   -0.36182E-05  1410   0.173E-02    0.228E-02
DAV:  10    -0.649846029935E+03    0.77292E-04   -0.11463E-05  1245   0.271E-02    0.799E-03
DAV:  11    -0.649846033447E+03   -0.35117E-05   -0.82797E-06   990   0.105E-02    0.429E-03
DAV:  12    -0.649846032793E+03    0.65427E-06   -0.23020E-06   990   0.603E-03
   1 F= -.64984603E+03 E0= -.64984603E+03  d E =-.167758E-54
```

```
 k-point     2 :       0.0000   -0.5000    0.0000
  band No.  band energies     occupation
    187       2.2672      2.00000
    188       2.2805      2.00000
    189       2.3798      2.00000
    190       2.4599      1.62433
    191       2.5647      0.00000
    192       2.5781      0.00000
    193       5.2986      0.00000
    194       5.4364      0.00000
    195       6.0101      0.00000
    196       6.0942      0.00000
    197       6.2691      0.00000
    198       6.3731      0.00000
 k-point     3 :       0.0000    0.0000   -0.5000
  band No.  band energies     occupation
    187       2.2897      2.00000
    188       2.3345      2.00000
    189       2.3727      2.00000
    190       2.4692      1.18288
    191       2.5643      0.00000
    192       2.5754      0.00000
    193       4.8349      0.00000
    194       5.8898      0.00000
    195       5.9187      0.00000
    196       5.9580      0.00000
    197       6.2245      0.00000
    198       6.3249      0.00000
```

In the supercell's zone the valence edge lies at (0, −0.5, 0), and the conduction edge at (0, 0, −0.5). The gap at rest is 4.8349 − 2.5781 = 2.2568 eV, the energy is −649.8460 eV, and the root mean square force 0.019 eV/Å.

Vibrations mix levels that are closer than a phonon's energy, which here reaches 41 meV. So each edge is followed as the mean of a group of levels, cut off at the widest spacing that starts within 41 meV of the edge and ends beyond 35 meV. That is the mean of 2 levels within 0.013 eV for the valence edge, at 2.5714 eV, and one level for the conduction edge, at 4.8349 eV. Their separation at rest is 2.2635 eV, and its change is taken as the gap's shift.

#### Small supercell at 300 K

Pattern 1, forward: 12 cycles, energy −647.5611 eV, root mean square force 0.323 eV/Å.

```
 k-point     2 :       0.0000   -0.5000    0.0000
  band No.  band energies     occupation
    187       2.1689      2.00000
    188       2.2271      2.00000
    189       2.3948      2.00000
    190       2.4142      2.00000
    191       2.5592      1.99920
    192       2.6344      0.04969
    193       5.1854      0.00000
    194       5.4476      0.00000
    195       5.9973      0.00000
    196       6.0456      0.00000
    197       6.1589      0.00000
    198       6.3459      0.00000
 k-point     3 :       0.0000    0.0000   -0.5000
  band No.  band energies     occupation
    187       2.2264      2.00000
    188       2.3887      2.00000
    189       2.4202      2.00000
    190       2.4924      2.00000
    191       2.5755      1.97250
    192       2.6258      0.17616
    193       4.8025      0.00000
    194       5.8082      0.00000
    195       5.8706      0.00000
    196       5.9147      0.00000
    197       6.1270      0.00000
    198       6.2656      0.00000
```

Pattern 1, reversed: 12 cycles, energy −647.5958 eV, root mean square force 0.351 eV/Å.

```
 k-point     2 :       0.0000   -0.5000    0.0000
  band No.  band energies     occupation
    187       2.3702      2.00000
    188       2.4282      2.00000
    189       2.4353      1.99998
    190       2.4804      1.72573
    191       2.5599      0.00001
    192       2.7093      0.00000
    193       5.3017      0.00000
    194       5.4083      0.00000
    195       5.9590      0.00000
    196       5.9931      0.00000
    197       6.1823      0.00000
    198       6.3430      0.00000
 k-point     3 :       0.0000    0.0000   -0.5000
  band No.  band energies     occupation
    187       2.3726      2.00000
    188       2.4165      2.00000
    189       2.4403      1.99992
    190       2.5163      0.14813
    191       2.5450      0.00052
    192       2.7123      0.00000
    193       4.8218      0.00000
    194       5.7693      0.00000
    195       5.8727      0.00000
    196       5.9403      0.00000
    197       6.2146      0.00000
    198       6.2884      0.00000
```

Pattern 2, forward: 12 cycles, energy −647.5543 eV, root mean square force 0.340 eV/Å.

```
 k-point     2 :       0.0000   -0.5000    0.0000
  band No.  band energies     occupation
    187       2.3400      2.00000
    188       2.3976      2.00000
    189       2.4615      1.97601
    190       2.5298      0.01013
    191       2.6057      0.00000
    192       2.6849      0.00000
    193       5.3969      0.00000
    194       5.5390      0.00000
    195       5.9311      0.00000
    196       5.9576      0.00000
    197       6.2345      0.00000
    198       6.2998      0.00000
 k-point     3 :       0.0000    0.0000   -0.5000
  band No.  band energies     occupation
    187       2.3886      2.00000
    188       2.4326      1.99998
    189       2.4599      1.98222
    190       2.5496      0.00007
    191       2.5963      0.00000
    192       2.6901      0.00000
    193       4.9758      0.00000
    194       5.7451      0.00000
    195       5.8276      0.00000
    196       5.9391      0.00000
    197       6.2514      0.00000
    198       6.3794      0.00000
```

Pattern 2, reversed: 12 cycles, energy −647.5830 eV, root mean square force 0.341 eV/Å.

```
 k-point     2 :       0.0000   -0.5000    0.0000
  band No.  band energies     occupation
    187       2.2541      2.00000
    188       2.3870      2.00000
    189       2.4603      2.00000
    190       2.5496      1.99999
    191       2.7427      0.00000
    192       2.8149      0.00000
    193       5.1382      0.00000
    194       5.2426      0.00000
    195       5.8463      0.00000
    196       6.0328      0.00000
    197       6.1251      0.00000
    198       6.2167      0.00000
 k-point     3 :       0.0000    0.0000   -0.5000
  band No.  band energies     occupation
    187       2.3891      2.00000
    188       2.4637      2.00000
    189       2.4689      2.00000
    190       2.5483      2.00000
    191       2.7475      0.00000
    192       2.8098      0.00000
    193       4.7057      0.00000
    194       5.7476      0.00000
    195       5.8073      0.00000
    196       5.9687      0.00000
    197       5.9991      0.00000
    198       6.0830      0.00000
```

| Pattern | Separation, forward (eV) | Reversed (eV) | Their mean (eV) | Less that at rest (meV) | Valence edge's shift (meV) | Conduction edge's shift (meV) |
| --- | --- | --- | --- | --- | --- | --- |
| 1 | 2.2057 | 2.1872 | 2.1965 | −67.1 | +44.3 | −22.8 |
| 2 | 2.3305 | 1.9269 | 2.1287 | −134.8 | +140.6 | +5.8 |

The mean shift of the gap is −100.9 meV, with a standard error of 33.9 meV over the 2 patterns.

### Wider groups of levels

Displacements also make the edge's levels repel those a little further out. That narrows the gap in the real crystal too, but a supercell holds only a few of those levels, and one that happens to lie close can push far too hard. In a flat band the outermost level is also just that of the site which the displacements favour most. The mean of a wider group, cut off at the widest spacing between 0.15 and 0.35 eV from the edge, has none of these effects among its own levels, real or not, though it keeps those with deeper ones, and may take in other bands that move differently. Its difference from the edge's own shift is counted as an error. In the main supercell the wide groups have 4 and 1 of the valence and conduction levels, whose means lie 2.3069 eV apart at rest. In the small supercell the wide groups have 4 and 1 of the valence and conduction levels, whose means lie 2.3393 eV apart at rest.

| Supercell | T (K) | Pattern | Separation, forward (eV) | Reversed (eV) | Their mean less that at rest (meV) |
| --- | --- | --- | --- | --- | --- |
| Main | 0 | 1 | 2.2700 | 2.3099 | −17.0 |
| Main | 0 | 2 | 2.3790 | 2.1915 | −21.7 |
| Main | 0 | 3 | 2.4138 | 2.1742 | −12.9 |
| Main | 300 | 1 | 2.2294 | 2.2926 | −45.9 |
| Main | 300 | 2 | 2.3856 | 2.1229 | −52.7 |
| Main | 300 | 3 | 2.4552 | 2.1046 | −27.0 |
| Main | 600 | 1 | 2.1883 | 2.2268 | −99.4 |
| Main | 600 | 2 | 2.3616 | 2.0473 | −102.5 |
| Main | 600 | 3 | 2.4767 | 2.0196 | −58.8 |
| Small | 300 | 1 | 2.3018 | 2.2756 | −50.6 |
| Small | 300 | 2 | 2.4053 | 2.0638 | −104.7 |

### The amplitudes against DFT's forces

The displaced supercells also test the amplitudes. DFT's forces F do the work W = −F·u against the displacements u, which for harmonic motion is twice the energy E above rest. So 2E − W/2 is the quadratic part of DFT's energy, which should equal the potential's harmonic energy, and W/2 − E is the quartic part.

| T (K) | Pattern | Potential's harmonic energy (eV) | E, mean of the pair (eV) | W, mean of the pair (eV) | Quadratic part (eV) | Quartic part (eV) |
| --- | --- | --- | --- | --- | --- | --- |
| 0 | 1 | 1.557 | 1.558 | 3.187 | 1.523 | 0.035 |
| 0 | 2 | 1.557 | 1.570 | 3.210 | 1.535 | 0.035 |
| 0 | 3 | 1.557 | 1.568 | 3.219 | 1.526 | 0.042 |
| 300 | 1 | 4.380 | 4.603 | 9.791 | 4.311 | 0.292 |
| 300 | 2 | 4.380 | 4.556 | 9.481 | 4.372 | 0.184 |
| 300 | 3 | 4.380 | 4.615 | 9.926 | 4.268 | 0.348 |
| 600 | 1 | 8.415 | 9.351 | 20.754 | 8.325 | 1.026 |
| 600 | 2 | 8.415 | 9.042 | 19.274 | 8.447 | 0.595 |
| 600 | 3 | 8.415 | 9.485 | 21.751 | 8.094 | 1.391 |

The mean work over twice the potential's mean harmonic energy is r = 1.030 at 0 K, r = 1.111 at 300 K and r = 1.224 at 600 K. A ratio above 1, from either part, means that DFT's own amplitudes would be smaller. Their squares, and with them the shift, go as 1/√r at 0 K and nearer to 1/r when warm.

### Polar waves longer than the supercell

The Born charges haven't been calculated, so the part of the polar phonons whose waves are longer than the supercell isn't given. It would narrow the gap further.

### Thermal expansion

The supercells keep the static lattice. In the calculation of compression and biaxial strain, VASP's relaxations under pressure changed this polymorph's gap by dE/d ln V = 1.59 eV. The calculation of thermal expansion and heat capacity works to first order in the phonons' Grüneisen tensors, in the structure search's learned potential, which isn't PET-MAD. It gave the volume's expansion coefficient, in 10⁻⁶/K, as 55.5 at 100 K, 73.4 at 200 K, 78.2 at 300 K, 80.0 at 400 K and 81.4 at 600 K. That is joined by straight lines from zero at 0 K and integrated. This leaves out the expansion by zero-point motion, and takes the cell to swell in the shape in which it shrinks under pressure.

| T (K) | ΔV/V | Shift of the gap (meV) |
| --- | --- | --- |
| 300 | 0.01680 | 1.59 eV × 0.01680 = +26.8 |
| 600 | 0.04085 | 1.59 eV × 0.04085 = +65.1 |

### Error bars and the sum

The sampling error is the standard error over the patterns. The error from the choice of levels is the difference from the wide groups' mean shifts, of −17.2 meV at 0 K, −41.9 meV at 300 K and −86.9 meV at 600 K. The error from the size is the difference between the two supercells' wide groups at 300 K, |−41.9 − (−77.6)| = 35.7 meV, or that difference's standard error of 28.1 meV if it is more. It includes the smaller supercell's sampling noise and its coarser sum over the electrons' wave vectors, and tests no direction in which the two are equally long. At another temperature it is multiplied by the ratio of the wide groups' shifts, capped at 2. The error from the amplitudes is the shift times |1/√r − 1| at 0 K, and times |1/r − 1| above.

| T (K) | Sampling (meV) | Choice of levels (meV) | Supercell's size, by the wider groups (meV) | Amplitudes (meV) | In quadrature (meV) | DFT's restoring work over the harmonic one |
| --- | --- | --- | --- | --- | --- | --- |
| 0 | 8.6 | 18.9 | 14.7 | 0.5 | 25.4 | 1.03 |
| 300 | 20.2 | 31.0 | 35.7 | 7.3 | 52.0 | 1.11 |
| 600 | 31.1 | 42.2 | 71.5 | 23.6 | 91.7 | 1.22 |

The parts add up as follows, and their bars in quadrature.

| T (K) | In the supercell (meV) | By expansion (meV) | In all (meV) |
| --- | --- | --- | --- |
| 0 | −36 ± 25 | 0 | −36 ± 25 |
| 300 | −73 ± 52 | +27 | −46 ± 52 |
| 600 | −129 ± 92 | +65 | −64 ± 92 |

Between 300 and 600 K the slope is (−64 − (−46))/300 = −0.060 meV/K. The patterns' own slopes in the supercell are −0.213, −0.238 and −0.111 meV/K, with a standard error of 0.039. The errors from the levels, the size and the amplitudes change between those temperatures by 0.037, 0.119 and 0.054 meV/K, and all four in quadrature give ±0.142 meV/K.

If one phonon of energy E did it all, the supercell's shift would be A coth(E/2kT). A least-squares fit to the three temperatures gives A = −36.8 meV and E = 30.0 meV, and misses by at most 2.6 meV. Fitted one at a time, the patterns give 29.3, 30.6 and 30.1 meV, a standard error of 0.4. Fitted in the same way, the wider groups of levels give 20.4. The supercell's mean phonon has 19.4 meV.

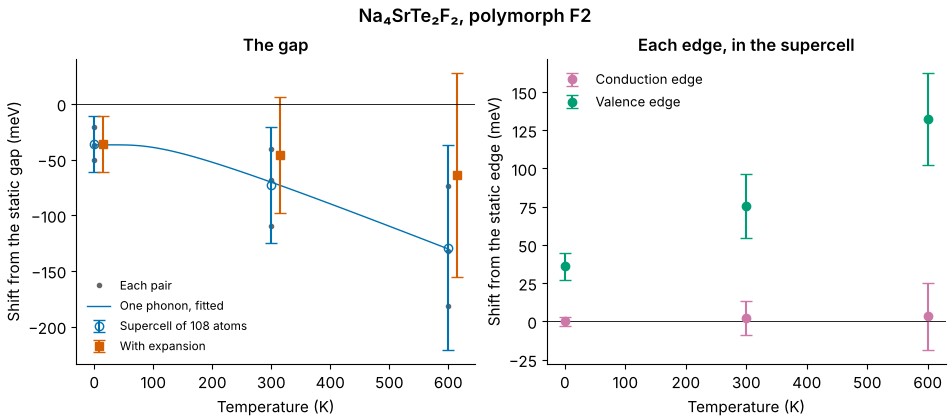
The gap's shift from its value with the atoms at rest, with its error bars (left), and each edge's shift in the main supercell, with its standard error (right). Points of one temperature are set a little apart.

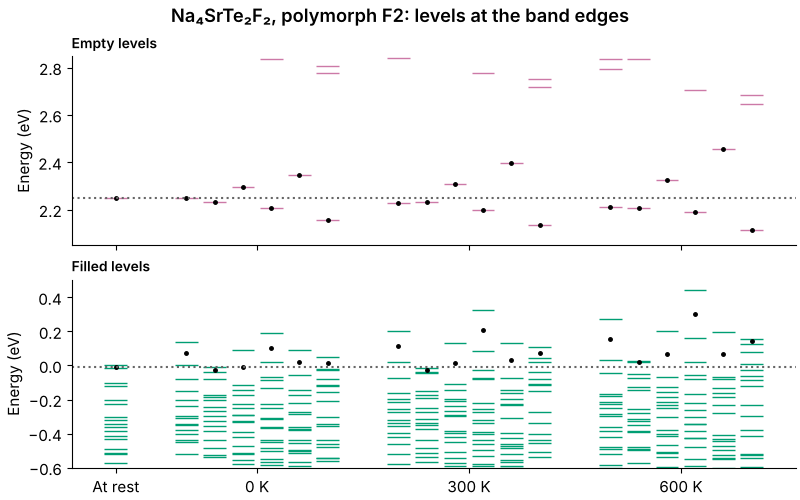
The levels at each band edge's wave vector in the main supercell, at rest and in each displaced arrangement that is used, measured from the highest filled level at rest. Black dots are the means that stand for the edges, and the dotted lines are those at rest.

### Limits

No bar covers the functional's error in the coupling, or the error of the expansion's part. Self-trapping and spin–orbit coupling are left out. Each edge is followed at one wave vector, and another may pass it.

The polar waves longer than the supercell are left out, and would narrow the gap further.

The expansion by zero-point motion is left out.

### Wall time and hardware

Phonons by finite displacements in PET-MAD, supercells of 108 and 54 atoms: 171 s of wall time on 16 virtual x86-64 CPUs (AMD EPYC), loading included
VASP, r²SCAN+rVV10, self-consistent supercell of 108 atoms: 9 min of wall time in one run, on 60 virtual x86-64 CPUs of shared hosts
VASP, r²SCAN+rVV10, self-consistent supercell of 108 atoms: a median of 39 min of wall time each (22 to 71 over 18 runs, to the nearest minute), on 16 virtual x86-64 CPUs of shared hosts
VASP, r²SCAN+rVV10, self-consistent supercell of 54 atoms: a median of 2 min of wall time each (2 to 7 over 5 runs, to the nearest minute), on 60 virtual x86-64 CPUs of shared hosts

## Absorption with the atoms in motion, of Na4SrTe2F2 in polymorph F2

Structure: F2-1 (Pm), 54 atoms; these results are for that ordering alone

Displacing a supercell's atoms lets light drive transitions that the static crystal forbids, by momentum or by symmetry, and it shifts and smears the allowed ones. So the independent-particle spectrum of the main supercell of 108 atoms, from the calculation of the gap against temperature, is compared at rest and as displaced for 300 K. Each is VASP's, in r²SCAN+rVV10 at the held density, on a 4×2×2 mesh of 8 distinct wave vectors, with Gaussians of 0.1 eV. It is used up to 6.05 eV, within which the empty bands cover every transition. The density comes from one wave vector and the mesh need not have the crystal's symmetry, so directions that should be alike can differ a little.

### At rest

The least gap on the mesh is 2.5167 eV. VASP printed these diagonal components:

```
  frequency dependent IMAGINARY DIELECTRIC FUNCTION (independent particle, no local field effects) density-density
     E(ev)      X         Y         Z
    2.000000    0.000000    0.000000    0.000000
    2.100000    0.000000    0.000000    0.000000
    2.200000    0.000000    0.000000    0.000000
    2.300000    0.000001    0.000001    0.000003
    2.400000    0.000028    0.000043    0.000091
    2.500000    0.000151    0.000553    0.000409
    2.600000    0.001470    0.002951    0.000813
    2.700000    0.015406    0.009460    0.002971
    2.800000    0.033506    0.026489    0.005629
    2.900000    0.035887    0.039381    0.005918
    3.000000    0.089809    0.116497    0.012066
    3.100000    0.360603    0.602257    0.013310
    3.200000    1.053370    1.256552    0.010000
    3.300000    1.090959    1.514928    0.045980
    3.400000    0.422938    1.463062    0.115134
    3.500000    0.616050    0.707667    0.169879
    3.600000    1.427688    0.768559    0.295948
    3.700000    2.598535    1.315014    0.785721
    3.800000    2.706658    1.754379    1.366034
    3.900000    2.395679    1.934766    1.489825
    4.000000    3.393186    2.484828    1.588375
    4.100000    3.362121    4.034305    2.093412
    4.200000    3.482123    4.158642    2.671412
    4.300000    3.066462    3.623410    3.017079
    4.400000    2.869053    3.521123    4.073446
    4.500000    3.659480    3.380813    4.855315
    4.600000    4.721793    4.506819    4.317105
    4.700000    5.056542    5.128299    4.619272
    4.800000    5.059765    4.757831    5.395686
    4.900000    6.004138    5.313204    5.256631
    5.000000    6.603392    5.860514    5.246353
    5.100000    6.680504    5.957051    5.639963
    5.200000    6.783925    5.911789    5.769301
    5.300000    6.930202    7.333860    6.108831
    5.400000    7.396588    8.686533    6.600093
    5.500000    7.567136    8.951004    6.730161
    5.600000    7.758810    8.649957    8.147066
    5.700000    8.394330    8.123719   10.091369
    5.800000    8.396424    7.162953   10.811329
    5.900000    8.086841    6.936184   10.374248
    6.000000    7.803891    7.069797    9.485029
```

### At 300 K, pattern 1, forward

The least gap on the mesh is 2.2715 eV. VASP printed these diagonal components:

```
  frequency dependent IMAGINARY DIELECTRIC FUNCTION (independent particle, no local field effects) density-density
     E(ev)      X         Y         Z
    2.000000    0.000000    0.000000    0.000000
    2.100000    0.000006    0.000005    0.000001
    2.200000    0.000068    0.000064    0.000015
    2.300000    0.000208    0.000234    0.000092
    2.400000    0.000900    0.000931    0.000446
    2.500000    0.003018    0.001738    0.001018
    2.600000    0.009772    0.009002    0.003071
    2.700000    0.024923    0.038840    0.009090
    2.800000    0.043865    0.072154    0.016735
    2.900000    0.091936    0.154834    0.018782
    3.000000    0.305916    0.591591    0.029045
    3.100000    0.747258    0.994815    0.081207
    3.200000    1.029109    0.990123    0.150500
    3.300000    0.752153    1.008784    0.194655
    3.400000    0.842867    1.021219    0.289620
    3.500000    1.323649    0.948497    0.516148
    3.600000    2.467265    1.373005    0.762522
    3.700000    2.666910    1.808574    1.052734
    3.800000    2.341431    1.991679    1.284951
    3.900000    2.577519    2.438284    1.622857
    4.000000    3.040356    3.320178    1.908969
    4.100000    3.154622    3.680744    2.266342
    4.200000    3.491036    3.919402    2.848732
    4.300000    3.802585    3.633404    3.846520
    4.400000    3.849796    3.576046    4.605380
    4.500000    4.138307    4.152481    4.517826
    4.600000    4.866345    4.411473    4.305887
    4.700000    5.399243    4.455048    4.438858
    4.800000    5.744152    4.725717    4.930957
    4.900000    6.142787    5.118064    5.437826
    5.000000    6.209432    5.669159    5.800534
    5.100000    6.377727    6.196917    6.013202
    5.200000    6.647813    6.825437    5.967143
    5.300000    6.923269    7.639419    6.085173
    5.400000    7.335889    8.387441    6.772077
    5.500000    7.938018    8.339273    7.486724
    5.600000    8.149003    7.847907    8.121976
    5.700000    7.905950    7.404866    8.723976
    5.800000    7.709548    6.979969    9.091867
    5.900000    7.467546    6.728559    9.132864
    6.000000    7.171981    6.568039    8.477165
```

### At 300 K, pattern 1, reversed

The least gap on the mesh is 2.4770 eV. VASP printed these diagonal components:

```
  frequency dependent IMAGINARY DIELECTRIC FUNCTION (independent particle, no local field effects) density-density
     E(ev)      X         Y         Z
    2.000000    0.000000    0.000000    0.000000
    2.100000    0.000000    0.000000    0.000000
    2.200000    0.000000    0.000001    0.000000
    2.300000    0.000028    0.000067    0.000018
    2.400000    0.001115    0.001230    0.000445
    2.500000    0.006707    0.004122    0.002116
    2.600000    0.008191    0.007775    0.003481
    2.700000    0.012694    0.028735    0.004881
    2.800000    0.044851    0.100140    0.006402
    2.900000    0.130261    0.360781    0.009183
    3.000000    0.230089    0.721833    0.024265
    3.100000    0.611266    0.663261    0.059397
    3.200000    1.114572    0.450229    0.112194
    3.300000    0.693821    0.500160    0.243283
    3.400000    0.800294    0.803598    0.371054
    3.500000    1.279604    1.181959    0.486877
    3.600000    2.177981    1.677409    0.719515
    3.700000    2.418931    2.257463    1.139762
    3.800000    2.128443    2.149455    1.350166
    3.900000    2.563780    2.050127    1.522010
    4.000000    3.036538    2.801560    1.800084
    4.100000    3.234311    3.680534    2.319901
    4.200000    3.332664    3.884077    2.752224
    4.300000    3.243065    3.489502    3.096680
    4.400000    4.013582    3.616638    4.019857
    4.500000    4.491916    3.776347    4.408447
    4.600000    4.522713    4.458192    4.365665
    4.700000    4.858234    5.288394    4.723424
    4.800000    5.150485    5.277752    5.077317
    4.900000    5.714346    5.255360    5.354655
    5.000000    6.191034    5.633879    5.622186
    5.100000    6.369421    6.319695    5.598531
    5.200000    6.526779    6.892051    5.690512
    5.300000    6.829237    7.634254    6.104312
    5.400000    7.032252    8.316052    6.524382
    5.500000    7.579736    8.767564    7.171639
    5.600000    8.258962    9.285511    7.709883
    5.700000    8.326721    8.262162    8.795581
    5.800000    8.027268    7.142050    9.870457
    5.900000    7.630365    6.967335    9.621688
    6.000000    7.092693    6.744873    8.709241
```

### At 300 K, pattern 2, forward

The least gap on the mesh is 2.4171 eV. VASP printed these diagonal components:

```
  frequency dependent IMAGINARY DIELECTRIC FUNCTION (independent particle, no local field effects) density-density
     E(ev)      X         Y         Z
    2.000000    0.000000    0.000000    0.000000
    2.100000    0.000000    0.000000    0.000000
    2.200000    0.000003    0.000015    0.000004
    2.300000    0.000076    0.000441    0.000127
    2.400000    0.000369    0.001934    0.000548
    2.500000    0.003103    0.002901    0.000992
    2.600000    0.017687    0.003829    0.002547
    2.700000    0.023865    0.008727    0.003421
    2.800000    0.041986    0.031574    0.006387
    2.900000    0.099573    0.117969    0.011654
    3.000000    0.353138    0.491707    0.019057
    3.100000    0.675326    0.863333    0.033047
    3.200000    0.873619    1.039667    0.051817
    3.300000    0.824795    1.060378    0.103683
    3.400000    0.913386    0.964419    0.254577
    3.500000    1.299053    1.299598    0.488269
    3.600000    2.265046    1.806205    0.873982
    3.700000    2.504947    1.817760    1.294129
    3.800000    2.304908    1.767356    1.466590
    3.900000    2.572029    2.227675    1.541639
    4.000000    2.856849    3.000983    1.902158
    4.100000    3.108423    3.665078    2.440438
    4.200000    3.451393    4.197601    3.031068
    4.300000    3.702652    4.137658    4.030661
    4.400000    3.714722    3.598086    4.514275
    4.500000    4.175287    3.556190    4.380082
    4.600000    4.364976    3.964706    4.385132
    4.700000    4.604112    4.579172    4.737212
    4.800000    5.179338    5.266061    5.150524
    4.900000    5.864847    5.334299    5.260584
    5.000000    6.006735    5.430074    5.162456
    5.100000    6.222642    5.885012    5.237575
    5.200000    6.409568    6.387367    5.721877
    5.300000    6.966413    7.370694    5.944615
    5.400000    7.545067    8.467982    6.156821
    5.500000    7.645746    9.393272    6.619227
    5.600000    7.773783    8.704886    7.411877
    5.700000    8.137237    7.816542    8.745371
    5.800000    8.147525    7.345439    9.698908
    5.900000    7.542229    7.015609    9.713760
    6.000000    6.937661    6.615586    8.759785
```

### At 300 K, pattern 2, reversed

The least gap on the mesh is 2.1281 eV. VASP printed these diagonal components:

```
  frequency dependent IMAGINARY DIELECTRIC FUNCTION (independent particle, no local field effects) density-density
     E(ev)      X         Y         Z
    2.000000    0.000023    0.000057    0.000020
    2.100000    0.000115    0.000303    0.000096
    2.200000    0.000134    0.000475    0.000088
    2.300000    0.000730    0.000909    0.000321
    2.400000    0.005361    0.005399    0.001679
    2.500000    0.011304    0.016834    0.002499
    2.600000    0.011558    0.018811    0.003250
    2.700000    0.022199    0.016056    0.005561
    2.800000    0.032311    0.027318    0.007916
    2.900000    0.058535    0.077762    0.011251
    3.000000    0.130396    0.235228    0.017803
    3.100000    0.423202    0.848968    0.029867
    3.200000    1.162647    1.281659    0.059393
    3.300000    1.113924    1.500770    0.122782
    3.400000    0.762737    1.199506    0.242847
    3.500000    1.064337    0.729728    0.435938
    3.600000    1.720323    0.916523    0.652563
    3.700000    2.956266    1.649062    1.023811
    3.800000    2.977844    2.096151    1.319809
    3.900000    3.141301    2.397361    1.449907
    4.000000    3.015962    3.203888    1.705634
    4.100000    3.044687    3.838974    2.227707
    4.200000    3.259955    3.766141    2.583516
    4.300000    3.203701    3.912406    3.137559
    4.400000    3.502952    3.797809    4.152562
    4.500000    4.084910    4.091299    4.953048
    4.600000    4.896403    4.282126    4.838177
    4.700000    5.686145    4.302112    4.719272
    4.800000    6.084798    4.737826    4.900058
    4.900000    6.289290    5.355470    5.317069
    5.000000    6.268778    5.783519    5.737058
    5.100000    6.433372    6.338988    6.187645
    5.200000    6.616497    7.283522    6.439427
    5.300000    6.879968    8.061897    6.485341
    5.400000    7.135710    8.449667    6.945446
    5.500000    7.604037    8.673758    7.704273
    5.600000    8.087787    8.286626    8.347883
    5.700000    8.295404    7.455129    9.164333
    5.800000    8.220589    6.937091    9.945417
    5.900000    7.880179    6.552915    9.483484
    6.000000    7.260605    6.368685    8.341273
```

### The onset and the weight

VASP's data file has the same curves more finely. Averaged over the three directions, over steps of 0.02 eV, and over each pair of arrangements, they are:

```
E (eV), at rest, pattern 1, pattern 2
2.06 0.0000 0.0000 0.0001
2.08 0.0000 0.0000 0.0001
2.10 0.0000 0.0000 0.0001
2.12 0.0000 0.0000 0.0001
2.14 0.0000 0.0000 0.0001
2.16 0.0000 0.0000 0.0001
2.18 0.0000 0.0000 0.0001
2.20 0.0000 0.0000 0.0001
2.22 0.0000 0.0000 0.0001
2.24 0.0000 0.0000 0.0002
2.26 0.0000 0.0000 0.0002
2.28 0.0000 0.0001 0.0003
2.30 0.0000 0.0001 0.0004
2.32 0.0000 0.0002 0.0006
2.34 0.0000 0.0003 0.0010
2.36 0.0000 0.0004 0.0014
2.38 0.0000 0.0006 0.0019
2.40 0.0000 0.0008 0.0026
2.42 0.0001 0.0012 0.0033
2.44 0.0001 0.0016 0.0040
2.46 0.0002 0.0021 0.0048
2.48 0.0003 0.0026 0.0056
2.50 0.0004 0.0031 0.0063
2.52 0.0005 0.0037 0.0069
2.54 0.0007 0.0043 0.0076
2.56 0.0009 0.0050 0.0082
2.58 0.0013 0.0058 0.0089
2.60 0.0018 0.0069 0.0096
2.62 0.0025 0.0084 0.0103
2.64 0.0035 0.0104 0.0110
2.66 0.0049 0.0130 0.0117
2.68 0.0069 0.0162 0.0124
2.70 0.0093 0.0199 0.0133
2.72 0.0121 0.0241 0.0145
2.74 0.0150 0.0287 0.0162
2.76 0.0179 0.0339 0.0184
2.78 0.0202 0.0400 0.0212
2.80 0.0218 0.0475 0.0246
2.82 0.0228 0.0570 0.0288
2.84 0.0233 0.0691 0.0341
2.86 0.0238 0.0845 0.0409
2.88 0.0249 0.1039 0.0502
2.90 0.0272 0.1279 0.0631
2.92 0.0310 0.1570 0.0805
2.94 0.0370 0.1912 0.1034
2.96 0.0453 0.2300 0.1323
2.98 0.0568 0.2725 0.1674
3.00 0.0732 0.3171 0.2082
3.02 0.0969 0.3621 0.2544
3.04 0.1312 0.4061 0.3052
3.06 0.1796 0.4482 0.3601
3.08 0.2447 0.4882 0.4184
3.10 0.3262 0.5261 0.4790
3.12 0.4204 0.5615 0.5402
3.14 0.5203 0.5932 0.5999
3.16 0.6171 0.6188 0.6555
3.18 0.7028 0.6352 0.7043
3.20 0.7722 0.6404 0.7441
3.22 0.8234 0.6339 0.7735
3.24 0.8578 0.6180 0.7918
3.26 0.8780 0.5975 0.7994
3.28 0.8862 0.5783 0.7973
3.30 0.8832 0.5662 0.7874
3.32 0.8679 0.5657 0.7719
3.34 0.8384 0.5788 0.7541
3.36 0.7937 0.6054 0.7376
3.38 0.7349 0.6431 0.7262
3.40 0.6670 0.6883 0.7236
3.42 0.5985 0.7373 0.7320
3.44 0.5397 0.7874 0.7525
3.46 0.5002 0.8383 0.7851
3.48 0.4863 0.8931 0.8298
3.50 0.4994 0.9571 0.8870
3.52 0.5366 1.0369 0.9575
3.54 0.5923 1.1369 1.0424
3.56 0.6611 1.2572 1.1415
3.58 0.7403 1.3917 1.2529
3.60 0.8318 1.5289 1.3726
3.62 0.9401 1.6551 1.4945
3.64 1.0702 1.7580 1.6117
3.66 1.2231 1.8306 1.7173
3.68 1.3927 1.8727 1.8056
3.70 1.5654 1.8897 1.8730
3.72 1.7226 1.8899 1.9192
3.74 1.8458 1.8822 1.9472
3.76 1.9227 1.8738 1.9631
3.78 1.9513 1.8700 1.9746
3.80 1.9410 1.8751 1.9894
3.82 1.9099 1.8925 2.0135
3.84 1.8791 1.9252 2.0498
3.86 1.8677 1.9755 2.0983
3.88 1.8876 2.0442 2.1567
3.90 1.9420 2.1300 2.2219
3.92 2.0265 2.2293 2.2916
3.94 2.1318 2.3369 2.3651
3.96 2.2478 2.4465 2.4429
3.98 2.3675 2.5523 2.5260
4.00 2.4890 2.6507 2.6145
4.02 2.6142 2.7405 2.7068
4.04 2.7460 2.8231 2.7999
4.06 2.8850 2.9014 2.8904
4.08 3.0267 2.9785 2.9756
4.10 3.1622 3.0561 3.0538
4.12 3.2800 3.1336 3.1252
4.14 3.3702 3.2081 3.1912
4.16 3.4262 3.2749 3.2543
4.18 3.4470 3.3298 3.3172
4.20 3.4358 3.3705 3.3818
4.22 3.4005 3.3987 3.4484
4.24 3.3511 3.4196 3.5156
4.26 3.2998 3.4414 3.5801
4.28 3.2585 3.4727 3.6380
4.30 3.2373 3.5198 3.6869
4.32 3.2421 3.5853 3.7269
4.34 3.2740 3.6669 3.7612
4.36 3.3297 3.7591 3.7949
4.38 3.4032 3.8546 3.8335
4.40 3.4883 3.9463 3.8807
4.42 3.5797 4.0289 3.9375
4.44 3.6743 4.0997 4.0023
4.46 3.7703 4.1582 4.0713
4.48 3.8672 4.2064 4.1405
4.50 3.9653 4.2474 4.2064
4.52 4.0657 4.2856 4.2666
4.54 4.1700 4.3256 4.3201
4.56 4.2797 4.3713 4.3677
4.58 4.3954 4.4255 4.4117
4.60 4.5152 4.4889 4.4555
4.62 4.6336 4.5603 4.5031
4.64 4.7421 4.6368 4.5577
4.66 4.8315 4.7146 4.6209
4.68 4.8954 4.7899 4.6927
4.70 4.9335 4.8601 4.7717
4.72 4.9523 4.9240 4.8561
4.74 4.9640 4.9824 4.9444
4.76 4.9819 5.0376 5.0353
4.78 5.0164 5.0930 5.1277
4.80 5.0724 5.1514 5.2196
4.82 5.1486 5.2145 5.3082
4.84 5.2390 5.2825 5.3901
4.86 5.3360 5.3545 5.4620
4.88 5.4326 5.4288 5.5219
4.90 5.5242 5.5038 5.5696
4.92 5.6095 5.5781 5.6068
4.94 5.6888 5.6508 5.6371
4.96 5.7639 5.7212 5.6650
4.98 5.8355 5.7889 5.6953
5.00 5.9030 5.8542 5.7320
5.02 5.9643 5.9173 5.7779
5.04 6.0160 5.9783 5.8338
5.06 6.0551 6.0370 5.8993
5.08 6.0801 6.0929 5.9724
5.10 6.0919 6.1458 6.0511
5.12 6.0942 6.1965 6.1332
5.14 6.0934 6.2469 6.2174
5.16 6.0978 6.3000 6.3027
5.18 6.1162 6.3588 6.3890
5.20 6.1568 6.4255 6.4765
5.22 6.2258 6.5009 6.5659
5.24 6.3262 6.5844 6.6579
5.26 6.4576 6.6746 6.7532
5.28 6.6153 6.7700 6.8513
5.30 6.7914 6.8695 6.9515
5.32 6.9750 6.9721 7.0520
5.34 7.1537 7.0771 7.1517
5.36 7.3159 7.1835 7.2503
5.38 7.4526 7.2897 7.3492
5.40 7.5591 7.3945 7.4503
5.42 7.6353 7.4968 7.5548
5.44 7.6846 7.5962 7.6611
5.46 7.7139 7.6931 7.7648
5.48 7.7321 7.7878 7.8595
5.50 7.7502 7.8803 7.9388
5.52 7.7802 7.9694 7.9990
5.54 7.8336 8.0523 8.0403
5.56 7.9187 8.1255 8.0669
5.58 8.0380 8.1849 8.0854
5.60 8.1864 8.2278 8.1024
5.62 8.3514 8.2533 8.1232
5.64 8.5168 8.2632 8.1507
5.66 8.6659 8.2610 8.1853
5.68 8.7852 8.2508 8.2256
5.70 8.8673 8.2364 8.2690
5.72 8.9103 8.2200 8.3118
5.74 8.9170 8.2023 8.3495
5.76 8.8938 8.1830 8.3769
5.78 8.8487 8.1613 8.3889
5.80 8.7898 8.1366 8.3811
5.82 8.7242 8.1082 8.3510
5.84 8.6569 8.0747 8.2985
5.86 8.5909 8.0344 8.2253
5.88 8.5273 7.9849 8.1349
5.90 8.4658 7.9239 8.0307
5.92 8.4055 7.8504 7.9157
5.94 8.3443 7.7649 7.7920
5.96 8.2789 7.6694 7.6607
5.98 8.2051 7.5669 7.5230
6.00 8.1185 7.4606 7.3805
6.02 8.0157 7.3528 7.2357
```

Each is summed from zero, a row standing for 0.01 eV on either side, and the table gives the photon energy by which the area reaches each value. Areas are used since the mesh leaves spikes in the curve itself.

| Area under ε₂ from zero (eV) | Reached at rest by (eV) | At 300 K, pattern 1 (eV) | At 300 K, pattern 2 (eV) | Shift (meV) |
| --- | --- | --- | --- | --- |
| 0.01 | 3.013 | 2.872 | 2.924 | −115 ± 26 |
| 0.03 | 3.112 | 2.985 | 3.037 | −101 ± 26 |
| 0.1 | 3.222 | 3.141 | 3.177 | −63 ± 18 |
| 0.3 | 3.496 | 3.455 | 3.441 | −48 ± 7 |
| 1 | 3.968 | 3.890 | 3.888 | −79 ± 1 |
| 3 | 4.565 | 4.501 | 4.498 | −66 ± 2 |

The area in each window, in eV, shows how the motion changes the absorption there.

| Window (eV) | At rest | At 300 K |
| --- | --- | --- |
| 2.0 to 2.5 | 0.0000 | 0.0004 ± 0.0002 |
| 2.5 to 3.0 | 0.0090 | 0.0272 ± 0.0072 |
| 3.0 to 3.5 | 0.2931 | 0.3162 ± 0.0112 |
| 3.5 to 4.0 | 0.7738 | 0.9206 ± 0.0011 |
| 4.0 to 4.5 | 1.6559 | 1.7395 ± 0.0030 |
| 4.5 to 5.0 | 2.4992 | 2.5020 ± 0.0024 |
| 5.0 to 5.5 | 3.3446 | 3.3722 ± 0.0031 |
| 5.5 to 6.0 | 4.2287 | 4.0402 ± 0.0127 |

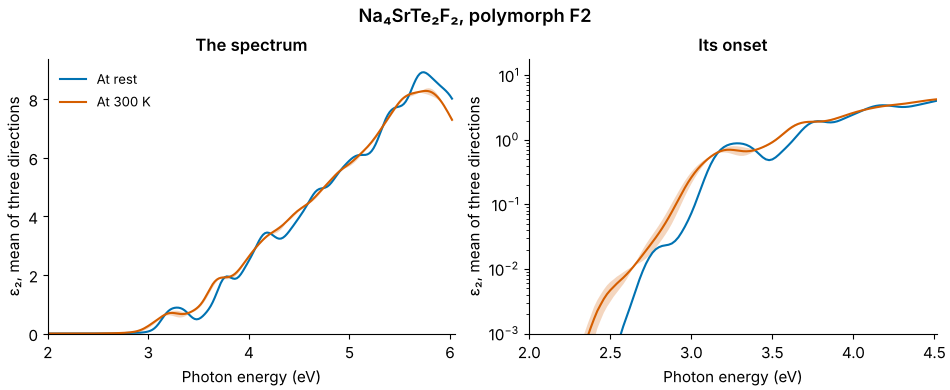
The imaginary part of the permittivity in a supercell of 108 atoms, at rest and displaced as at 300 K, on a linear and a logarithmic scale. The shading spans the two pairs of arrangements. Both curves have the same Gaussian smearing of 0.1 eV.

### Limits

The mesh's least gap at rest is 2.52 eV, against 2.25 eV at the wave vectors where the gap's shift is followed. A mesh this coarse can leave false peaks in either curve, and no finer one was tried.

The smallest areas can follow the smearing's tail and each arrangement's outermost levels, whose least gaps on the mesh are 2.27, 2.48, 2.42 and 2.13 eV. Those depend on the supercell's size, so these shifts aren't the gap's.

Electrons and holes don't interact, the gap is that of r²SCAN+rVV10, and spin–orbit coupling, thermal expansion and polar waves longer than the supercell are left out.

The bars are half the difference between two pairs of arrangements, and at least one in the last digit. They cover sampling alone, and two pairs can agree by chance.

The displacements are those of PET-MAD's harmonic phonons, and DFT's restoring work on them is 1.11 times the harmonic one.

### Wall time and hardware

VASP, r²SCAN+rVV10, self-consistent density and optical spectrum of a supercell of 108 atoms: 33 min of wall time in one run, on 60 virtual x86-64 CPUs of shared hosts, with one rank on each or on every other one
VASP, r²SCAN+rVV10, self-consistent density and optical spectrum of a supercell of 108 atoms: a median of 48.5 min of wall time each (29 to 73 over 4 runs, to the nearest minute), on 16 virtual x86-64 CPUs of shared hosts

## Molecular dynamics of Na4SrTe2F2, polymorph F2

Classical molecular dynamics in a learned interatomic potential, by velocity Verlet with stochastic rescaling of the velocities and of the cell, which sample the constant-temperature, constant-pressure ensemble. It asks whether the structure survives heat, where it melts, and how its atoms move. The nuclei are classical, which overstates the heat capacity and the expansion of light or stiffly bound atoms near room temperature, and understates their motion. The potential has no explicit electrons. The runs last tens of picoseconds in small boxes, so surviving them shows that nothing happens quickly, and says nothing of slow decomposition.

Polymorph F2 has several orderings. Only F2-1 was run, and it stands for orderings that have 100% of the weight at 300 K. No run is long enough for the orderings to come to equilibrium, so each keeps the one that it began with unless atoms are seen to move.

### The box

Relaxed again in the learned potential, the cell has 54 atoms, with a = 4.634, b = 13.897 and c = 19.074 Å, α = 102.8°, β = 90.0° and γ = 90.0°. Its volume is 22.182 Å³ per atom, 0.2% less than in r²SCAN+rVV10. This is the smallest cell with its shortest edges, and all directions below refer to it.

| Atom | Element | x | y | z |
| --- | --- | --- | --- | --- |
| 1 | F | 0.5000 | 0.3556 | 0.0025 |
| 2 | F | 0.0000 | 0.8224 | 0.9301 |
| 3 | F | 0.5000 | 0.1833 | 0.5049 |
| 4 | F | 0.5000 | 0.4383 | 0.2470 |
| 5 | F | 0.5000 | 0.0358 | 0.0083 |
| 6 | F | 0.0000 | 0.4720 | 0.9281 |
| 7 | F | 0.5000 | 0.8468 | 0.4985 |
| 8 | F | 0.5000 | 0.1073 | 0.2525 |
| 9 | F | 0.5000 | 0.6955 | 0.0067 |
| 10 | F | 0.0000 | 0.1551 | 0.9324 |
| 11 | F | 0.5000 | 0.5169 | 0.4980 |
| 12 | F | 0.5000 | 0.7726 | 0.2496 |
| 13 | Na | 0.0000 | 0.7184 | 0.0092 |
| 14 | Na | 0.0000 | 0.1804 | 0.4942 |
| 15 | Na | 0.5000 | 0.8076 | 0.9411 |
| 16 | Na | 0.0000 | 0.4375 | 0.2465 |
| 17 | Na | 0.5000 | 0.6042 | 0.2452 |
| 18 | Na | 0.5000 | 0.1447 | 0.3749 |
| 19 | Na | 0.5000 | 0.3916 | 0.1222 |
| 20 | Na | 0.5000 | 0.3546 | 0.4968 |
| 21 | Na | 0.5000 | 0.8860 | 0.6424 |
| 22 | Na | 0.0000 | 0.3302 | 0.9780 |
| 23 | Na | 0.0000 | 0.8458 | 0.5022 |
| 24 | Na | 0.0000 | 0.1077 | 0.2507 |
| 25 | Na | 0.5000 | 0.2720 | 0.2487 |
| 26 | Na | 0.5000 | 0.8064 | 0.3748 |
| 27 | Na | 0.5000 | 0.0673 | 0.1283 |
| 28 | Na | 0.5000 | 0.0084 | 0.4982 |
| 29 | Na | 0.5000 | 0.5643 | 0.6394 |
| 30 | Na | 0.0000 | 0.5202 | 0.5007 |
| 31 | Na | 0.5000 | 0.1895 | 0.9842 |
| 32 | Na | 0.0000 | 0.7724 | 0.2499 |
| 33 | Na | 0.5000 | 0.9409 | 0.2523 |
| 34 | Na | 0.5000 | 0.4807 | 0.3733 |
| 35 | Na | 0.5000 | 0.7440 | 0.1266 |
| 36 | Na | 0.5000 | 0.6832 | 0.5025 |
| 37 | Sr | 0.0000 | 0.7707 | 0.7935 |
| 38 | Sr | 0.5000 | 0.2249 | 0.6398 |
| 39 | Sr | 0.0000 | 0.4424 | 0.7966 |
| 40 | Sr | 0.5000 | 0.5157 | 0.9744 |
| 41 | Sr | 0.0000 | 0.1091 | 0.8018 |
| 42 | Sr | 0.0000 | 0.0049 | 0.9801 |
| 43 | Te | 0.5000 | 0.6116 | 0.8175 |
| 44 | Te | 0.0000 | 0.3852 | 0.6198 |
| 45 | Te | 0.0000 | 0.3111 | 0.3748 |
| 46 | Te | 0.0000 | 0.5668 | 0.1176 |
| 47 | Te | 0.5000 | 0.2814 | 0.8160 |
| 48 | Te | 0.0000 | 0.0529 | 0.6233 |
| 49 | Te | 0.0000 | 0.9779 | 0.3764 |
| 50 | Te | 0.0000 | 0.2303 | 0.1234 |
| 51 | Te | 0.5000 | 0.9467 | 0.8234 |
| 52 | Te | 0.0000 | 0.7194 | 0.6211 |
| 53 | Te | 0.0000 | 0.6425 | 0.3711 |
| 54 | Te | 0.0000 | 0.9062 | 0.1290 |

It was repeated 3×2×1 times, which gives 324 atoms and a box 13.9 Å wide at its narrowest. The time step was 2 fs, set by the lightest atom.

### Heating until it flows

Three independent runs began at 100 K and were heated at 20 K/ps at zero pressure, with the cell free to change size and shape. The first run's table has every element. Each row is a mean over 2 ps. An element's order is the projection of its 20 strongest Bragg amplitudes on those of the crystal at rest, Re Σ F(hkl) F₀(hkl)* / Σ |F₀(hkl)|². Vibration lowers it gently, and melting takes it to 0. Its move is the mean squared shift, in Å², of its atoms' mean positions since two rows before. The order counts as lost from where its mean over the atoms stays under 0.25, which sliding layers or turning groups can bring about too. The box flows from where every element's move stays over 1.5 Å².

| T (K) | Enthalpy (meV/atom) | V (Å³/atom) | F order | Na order | Sr order | Te order | Mean order | F move | Na move | Sr move | Te move |
| --- | --- | --- | --- | --- | --- | --- | --- | --- | --- | --- | --- |
| 120 | 0.0 | 22.398 | 0.98 | 0.97 | 0.99 | 0.99 | 0.98 | 0.00 | 0.00 | 0.00 | 0.00 |
| 160 | 10.2 | 22.484 | 0.98 | 0.96 | 0.99 | 0.98 | 0.97 | 0.00 | 0.00 | 0.00 | 0.00 |
| 200 | 20.9 | 22.545 | 0.97 | 0.95 | 0.98 | 0.98 | 0.97 | 0.00 | 0.00 | 0.00 | 0.00 |
| 240 | 30.2 | 22.552 | 0.97 | 0.94 | 0.98 | 0.98 | 0.96 | 0.00 | 0.00 | 0.00 | 0.00 |
| 280 | 41.1 | 22.770 | 0.96 | 0.92 | 0.98 | 0.97 | 0.95 | 0.00 | 0.00 | 0.00 | 0.00 |
| 320 | 52.6 | 22.732 | 0.96 | 0.92 | 0.97 | 0.96 | 0.94 | 0.00 | 0.00 | 0.00 | 0.00 |
| 360 | 62.9 | 22.864 | 0.95 | 0.90 | 0.97 | 0.96 | 0.93 | 0.00 | 0.00 | 0.00 | 0.00 |
| 400 | 76.2 | 22.968 | 0.94 | 0.89 | 0.96 | 0.95 | 0.92 | 0.00 | 0.01 | 0.00 | 0.00 |
| 440 | 83.4 | 22.960 | 0.93 | 0.88 | 0.95 | 0.94 | 0.91 | 0.01 | 0.01 | 0.01 | 0.00 |
| 480 | 94.4 | 23.065 | 0.92 | 0.88 | 0.95 | 0.94 | 0.91 | 0.00 | 0.01 | 0.00 | 0.00 |
| 520 | 105.8 | 23.083 | 0.92 | 0.86 | 0.95 | 0.94 | 0.90 | 0.00 | 0.00 | 0.00 | 0.00 |
| 560 | 120.5 | 23.412 | 0.91 | 0.85 | 0.95 | 0.93 | 0.89 | 0.00 | 0.01 | 0.00 | 0.00 |
| 600 | 129.0 | 23.417 | 0.90 | 0.84 | 0.94 | 0.92 | 0.88 | 0.00 | 0.01 | 0.00 | 0.00 |
| 640 | 141.7 | 23.633 | 0.88 | 0.82 | 0.92 | 0.91 | 0.86 | 0.01 | 0.01 | 0.01 | 0.01 |
| 680 | 151.8 | 23.672 | 0.88 | 0.81 | 0.92 | 0.91 | 0.86 | 0.01 | 0.01 | 0.01 | 0.01 |
| 720 | 162.3 | 23.523 | 0.88 | 0.81 | 0.91 | 0.91 | 0.86 | 0.01 | 0.01 | 0.01 | 0.01 |
| 760 | 172.0 | 23.783 | 0.87 | 0.80 | 0.92 | 0.90 | 0.85 | 0.01 | 0.01 | 0.01 | 0.01 |
| 800 | 186.7 | 24.009 | 0.86 | 0.77 | 0.90 | 0.89 | 0.83 | 0.01 | 0.01 | 0.01 | 0.01 |
| 840 | 198.8 | 23.842 | 0.85 | 0.77 | 0.91 | 0.89 | 0.83 | 0.01 | 0.01 | 0.01 | 0.01 |
| 880 | 205.5 | 23.811 | 0.84 | 0.75 | 0.90 | 0.88 | 0.82 | 0.01 | 0.02 | 0.01 | 0.01 |
| 920 | 223.5 | 24.145 | 0.83 | 0.72 | 0.92 | 0.88 | 0.81 | 0.01 | 0.02 | 0.01 | 0.01 |
| 960 | 221.3 | 24.046 | 0.84 | 0.74 | 0.91 | 0.88 | 0.81 | 0.01 | 0.02 | 0.01 | 0.01 |
| 1000 | 238.1 | 24.177 | 0.82 | 0.71 | 0.90 | 0.88 | 0.79 | 0.01 | 0.02 | 0.01 | 0.01 |
| 1040 | 253.4 | 24.734 | 0.82 | 0.70 | 0.89 | 0.86 | 0.78 | 0.01 | 0.02 | 0.01 | 0.01 |
| 1080 | 268.7 | 24.654 | 0.79 | 0.65 | 0.89 | 0.84 | 0.75 | 0.01 | 0.02 | 0.01 | 0.01 |
| 1120 | 270.7 | 24.519 | 0.79 | 0.67 | 0.89 | 0.85 | 0.76 | 0.01 | 0.02 | 0.01 | 0.01 |
| 1160 | 295.5 | 24.846 | 0.76 | 0.63 | 0.87 | 0.82 | 0.73 | 0.01 | 0.02 | 0.02 | 0.01 |
| 1200 | 309.8 | 25.228 | 0.75 | 0.61 | 0.87 | 0.81 | 0.72 | 0.01 | 0.03 | 0.01 | 0.01 |
| 1240 | 326.1 | 25.365 | 0.74 | 0.60 | 0.86 | 0.81 | 0.71 | 0.02 | 0.03 | 0.02 | 0.02 |
| 1280 | 316.4 | 25.206 | 0.76 | 0.62 | 0.85 | 0.81 | 0.72 | 0.02 | 0.04 | 0.02 | 0.02 |
| 1320 | 339.1 | 25.228 | 0.74 | 0.60 | 0.86 | 0.80 | 0.71 | 0.02 | 0.04 | 0.02 | 0.02 |
| 1360 | 352.7 | 25.506 | 0.73 | 0.58 | 0.82 | 0.78 | 0.68 | 0.02 | 0.06 | 0.03 | 0.02 |
| 1400 | 380.3 | 25.791 | 0.70 | 0.51 | 0.84 | 0.76 | 0.64 | 0.03 | 0.05 | 0.03 | 0.03 |
| 1440 | 400.4 | 26.109 | 0.70 | 0.52 | 0.81 | 0.75 | 0.64 | 0.04 | 0.18 | 0.06 | 0.04 |
| 1480 | 401.5 | 26.372 | 0.68 | 0.50 | 0.79 | 0.75 | 0.63 | 0.03 | 0.92 | 0.04 | 0.03 |
| 1520 | 420.9 | 26.581 | 0.66 | 0.48 | 0.81 | 0.74 | 0.61 | 0.04 | 0.64 | 0.04 | 0.04 |
| 1560 | 453.4 | 27.103 | 0.61 | 0.42 | 0.77 | 0.69 | 0.56 | 0.06 | 0.89 | 0.04 | 0.06 |
| 1600 | 475.9 | 27.772 | 0.54 | 0.33 | 0.70 | 0.61 | 0.48 | 0.14 | 2.92 | 0.10 | 0.11 |
| 1640 | 527.5 | 29.212 | 0.28 | 0.13 | 0.62 | 0.40 | 0.28 | 1.46 | 7.91 | 0.59 | 0.64 |
| 1680 | 567.0 | 31.023 | 0.09 | 0.02 | 0.33 | 0.13 | 0.09 | 7.36 | 16.79 | 2.47 | 4.36 |
| 1720 | 597.9 | 31.536 | 0.00 | 0.02 | 0.20 | 0.03 | 0.04 | 13.29 | 28.99 | 6.69 | 9.11 |
| 1760 | 603.3 | 32.353 | 0.02 | 0.00 | 0.07 | 0.01 | 0.01 | 16.02 | 37.31 | 9.17 | 8.28 |
| 1800 | 634.6 | 32.575 | 0.00 | 0.01 | 0.05 | 0.04 | 0.02 | 19.91 | 35.65 | 10.12 | 8.63 |
| 1840 | 639.6 | 32.393 | -0.01 | 0.00 | 0.05 | -0.01 | 0.00 | 22.49 | 36.05 | 11.76 | 13.54 |
| 1880 | 642.6 | 32.853 | -0.01 | -0.01 | 0.01 | 0.00 | 0.00 | 20.28 | 30.39 | 12.97 | 13.44 |

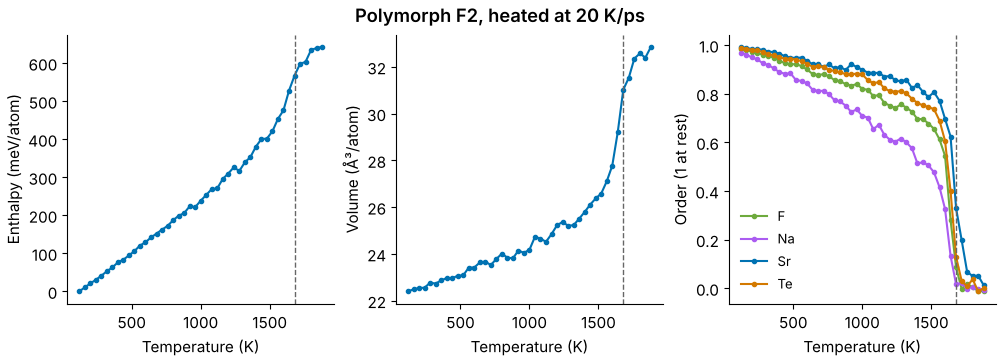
The enthalpy (from the first point), volume and each element's order as polymorph F2 is heated at 20 K/ps in the learned potential. The dashed line, at 1680 K, is where the order's mean over the atoms falls under 0.25 for good.

Heated at 20 K/ps, the crystal lost its order at about 1680 K and flowed from there. A perfect crystal with no surface superheats at this rate, so it would melt below where it flowed.

Another run, with the order's mean over the atoms, and the least move among the elements:

| T (K) | Enthalpy (meV/atom) | V (Å³/atom) | Mean order | Move |
| --- | --- | --- | --- | --- |
| 120 | 0.0 | 22.377 | 0.98 | 0.00 |
| 160 | 10.3 | 22.477 | 0.97 | 0.00 |
| 200 | 19.3 | 22.532 | 0.97 | 0.00 |
| 240 | 32.7 | 22.538 | 0.96 | 0.00 |
| 280 | 40.8 | 22.702 | 0.95 | 0.00 |
| 320 | 53.3 | 22.725 | 0.94 | 0.00 |
| 360 | 61.2 | 22.711 | 0.94 | 0.00 |
| 400 | 73.5 | 22.928 | 0.93 | 0.00 |
| 440 | 83.2 | 22.856 | 0.92 | 0.00 |
| 480 | 95.1 | 23.029 | 0.91 | 0.00 |
| 520 | 106.5 | 23.141 | 0.90 | 0.00 |
| 560 | 115.9 | 23.161 | 0.89 | 0.01 |
| 600 | 129.8 | 23.191 | 0.88 | 0.00 |
| 640 | 141.4 | 23.534 | 0.87 | 0.00 |
| 680 | 150.4 | 23.425 | 0.86 | 0.01 |
| 720 | 166.1 | 23.594 | 0.86 | 0.00 |
| 760 | 172.4 | 23.698 | 0.85 | 0.01 |
| 800 | 183.8 | 23.796 | 0.84 | 0.01 |
| 840 | 194.1 | 23.913 | 0.83 | 0.01 |
| 880 | 209.0 | 24.107 | 0.81 | 0.01 |
| 920 | 215.7 | 24.328 | 0.81 | 0.01 |
| 960 | 241.6 | 24.550 | 0.78 | 0.02 |
| 1000 | 251.6 | 24.486 | 0.78 | 0.01 |
| 1040 | 262.1 | 24.673 | 0.76 | 0.01 |
| 1080 | 267.3 | 24.705 | 0.76 | 0.01 |
| 1120 | 283.5 | 24.716 | 0.75 | 0.01 |
| 1160 | 286.8 | 24.985 | 0.75 | 0.01 |
| 1200 | 324.9 | 25.474 | 0.68 | 0.02 |
| 1240 | 311.7 | 25.201 | 0.73 | 0.02 |
| 1280 | 337.9 | 25.480 | 0.69 | 0.03 |
| 1320 | 353.1 | 25.616 | 0.68 | 0.02 |
| 1360 | 343.5 | 25.278 | 0.69 | 0.02 |
| 1400 | 361.6 | 25.549 | 0.67 | 0.03 |
| 1440 | 393.3 | 25.889 | 0.64 | 0.03 |
| 1480 | 404.3 | 26.203 | 0.63 | 0.03 |
| 1520 | 403.7 | 26.281 | 0.63 | 0.04 |
| 1560 | 447.6 | 27.051 | 0.53 | 0.07 |
| 1600 | 492.3 | 28.443 | 0.42 | 0.31 |
| 1640 | 541.0 | 29.811 | 0.22 | 1.48 |
| 1680 | 591.3 | 30.888 | 0.05 | 4.31 |
| 1720 | 595.0 | 31.414 | 0.01 | 7.22 |
| 1760 | 639.0 | 32.012 | -0.01 | 10.45 |
| 1800 | 640.8 | 32.590 | 0.00 | 13.50 |
| 1840 | 658.5 | 34.202 | 0.01 | 12.01 |

Another run, with the order's mean over the atoms, and the least move among the elements:

| T (K) | Enthalpy (meV/atom) | V (Å³/atom) | Mean order | Move |
| --- | --- | --- | --- | --- |
| 120 | 0.0 | 22.426 | 0.98 | 0.00 |
| 160 | 9.8 | 22.455 | 0.97 | 0.00 |
| 200 | 20.9 | 22.546 | 0.97 | 0.00 |
| 240 | 29.3 | 22.585 | 0.96 | 0.00 |
| 280 | 40.5 | 22.629 | 0.95 | 0.00 |
| 320 | 50.7 | 22.752 | 0.94 | 0.00 |
| 360 | 63.4 | 22.827 | 0.93 | 0.00 |
| 400 | 77.8 | 22.952 | 0.92 | 0.00 |
| 440 | 83.6 | 23.026 | 0.92 | 0.00 |
| 480 | 93.2 | 23.044 | 0.91 | 0.00 |
| 520 | 106.4 | 23.177 | 0.90 | 0.01 |
| 560 | 115.4 | 23.139 | 0.90 | 0.00 |
| 600 | 135.8 | 23.499 | 0.87 | 0.00 |
| 640 | 141.1 | 23.403 | 0.87 | 0.00 |
| 680 | 150.1 | 23.517 | 0.87 | 0.00 |
| 720 | 163.3 | 23.760 | 0.84 | 0.00 |
| 760 | 174.7 | 23.982 | 0.84 | 0.01 |
| 800 | 189.8 | 24.139 | 0.83 | 0.01 |
| 840 | 191.5 | 23.896 | 0.83 | 0.01 |
| 880 | 205.3 | 24.052 | 0.82 | 0.01 |
| 920 | 224.0 | 24.190 | 0.81 | 0.01 |
| 960 | 232.9 | 24.558 | 0.78 | 0.01 |
| 1000 | 241.1 | 24.265 | 0.79 | 0.01 |
| 1040 | 269.3 | 24.755 | 0.76 | 0.01 |
| 1080 | 279.8 | 24.705 | 0.76 | 0.01 |
| 1120 | 285.7 | 24.919 | 0.75 | 0.01 |
| 1160 | 301.6 | 25.138 | 0.71 | 0.02 |
| 1200 | 306.5 | 25.123 | 0.72 | 0.01 |
| 1240 | 314.5 | 25.181 | 0.72 | 0.02 |
| 1280 | 327.6 | 25.289 | 0.71 | 0.02 |
| 1320 | 343.6 | 25.456 | 0.69 | 0.02 |
| 1360 | 360.8 | 25.669 | 0.67 | 0.03 |
| 1400 | 362.1 | 25.413 | 0.68 | 0.02 |
| 1440 | 375.4 | 25.729 | 0.68 | 0.03 |
| 1480 | 394.0 | 25.866 | 0.64 | 0.04 |
| 1520 | 415.7 | 26.254 | 0.63 | 0.04 |
| 1560 | 456.4 | 26.732 | 0.58 | 0.06 |
| 1600 | 474.9 | 27.298 | 0.49 | 0.19 |
| 1640 | 507.1 | 28.770 | 0.35 | 0.64 |
| 1680 | 575.7 | 30.845 | 0.14 | 1.94 |
| 1720 | 603.8 | 32.703 | 0.05 | 4.57 |
| 1760 | 632.0 | 33.539 | 0.00 | 8.48 |
| 1800 | 654.4 | 33.626 | 0.00 | 14.92 |
| 1840 | 670.3 | 34.868 | 0.01 | 15.51 |
| 1880 | 676.0 | 35.836 | 0.01 | 9.00 |

Read in the same way, the runs give:

| Run | Order lost (K) | Flows (K) |
| --- | --- | --- |
| 1 | 1680 | 1680 |
| 2 | 1640 | 1680 |
| 3 | 1680 | 1680 |

Over 3 independent heating runs the order was lost at 1667 ± 20 K. That error is the runs' scatter, and leaves out the potential's own. It is the standard error of the mean, or half the step between rows if that is larger.

### The crystal beside its own melt

A second copy of the box was melted, and cooled to 1200 K. That melt and the crystal were each followed there for 8 ps at zero pressure. The enthalpy is from the crystal at rest. Errors are from five blocks, and are doubled, since blocks so short are correlated.

|  | Enthalpy (meV/atom) | V (Å³/atom) |
| --- | --- | --- |
| Crystal | 342.0 ± 10.7 | 25.151 ± 0.051 |
| Melt | 464.9 ± 7.6 | 30.353 ± 0.141 |

So the heat of melting at that temperature is 464.9 − 342.0 = 123 ± 13 meV per atom, and the volume changes by 30.353/25.151 − 1 = 21%. A melt that is thick at that temperature may not have had time to settle, which those errors leave out.

A surface takes away the barrier to melting, so such a melt was stacked on a slab of the crystal 29.0 Å thick, cut across the a axis where that leaves the least dipole. That gave 972 atoms, 47.2 Å long, with two interfaces of 565 Å². Copies settled for 4 ps at each temperature and then ran for 40 ps at zero pressure. Melting takes up heat and freezing gives it out, so the enthalpy shows which side grows. The table has it in meV per atom, from the mean of each run's first three values.

| Time (ps) | 960 K | 1080 K | 1200 K | 1320 K | 1440 K | 1570 K |
| --- | --- | --- | --- | --- | --- | --- |
| 1 | 1.0 | 0.1 | 0.3 | -4.9 | -7.1 | -5.7 |
| 3 | 4.4 | 2.3 | -2.5 | -3.7 | -1.8 | -5.5 |
| 5 | -5.4 | -2.4 | 2.2 | 8.5 | 9.0 | 11.2 |
| 7 | -11.5 | 1.0 | -3.2 | 5.7 | 10.0 | 23.9 |
| 9 | -11.1 | 3.5 | 5.2 | 12.4 | 16.4 | 31.4 |
| 11 | -7.7 | -5.5 | -1.8 | 17.0 | 22.6 | 38.6 |
| 13 | -10.0 | -5.1 | 7.6 | 11.1 | 33.5 | 35.3 |
| 15 | -10.4 | 6.8 | -1.1 | 14.7 | 39.5 | 29.2 |
| 17 | -10.7 | 5.4 | -7.1 | 21.1 | 35.8 | 33.1 |
| 19 | -9.1 | 2.8 | 5.2 | 16.8 | 40.4 | 36.1 |
| 21 | -10.1 | 1.6 | 7.4 | 22.0 | 35.6 | 38.5 |
| 23 | -11.2 | 5.2 | 0.3 | 22.0 | 23.9 | 30.3 |
| 25 | -7.9 | 10.4 | 3.3 | 25.4 | 30.2 | 41.8 |
| 27 | -7.3 | 4.0 | 13.0 | 35.7 | 21.8 | 26.9 |
| 29 | -13.8 | -0.8 | 14.6 | 38.1 | 34.4 | 40.5 |
| 31 | -14.5 | 3.2 | 5.0 | 40.5 | 26.7 | 43.8 |
| 33 | -13.1 | 2.8 | 16.1 | 49.3 | 30.5 | 34.8 |
| 35 | -16.4 | 5.5 | 5.7 | 43.0 | 33.8 | 29.2 |
| 37 | -17.7 | 0.8 | 8.3 | 46.8 | 35.7 | 34.9 |
| 39 | -15.0 | 4.1 | 7.9 | 46.4 | 40.4 | 26.0 |

The mean of the last three values, over the heat of melting of 123 meV per atom, is the run's rise, which is about the share of the box that melted between those times. It misses what melted sooner, so it can be small in a hot run whose slab has gone. Its error is from the scatter between successive values, taken 1.6 times since they are correlated. The table also gives the share of each element's atoms in the slab that ended within 1.5 Å of where they began, and the share of the melt's atoms within 0.7 Å of the crystal's lattice, carried on beyond its faces, at the start and at the end. A run melts if its rise is over 6% and over twice its error. If instead no element kept 30% of its places, its slab counts as gone, by melting while it settled, provided that a colder run melted. Otherwise it has only left its places, as sliding would do too. It grows if half the melt ends on the lattice, or if the enthalpy fell by 6% and the share on the lattice rose by 10 points, since a cold melt also gives out heat by relaxing.

| T (K) | Rise (%) | F kept (%) | Na kept (%) | Sr kept (%) | Te kept (%) | Melt on the lattice (%) | Verdict |
| --- | --- | --- | --- | --- | --- | --- | --- |
| 960 | -13 ± 3 | 96 | 83 | 100 | 100 | 7 to 12 | steady |
| 1080 | 3 ± 4 | 89 | 73 | 94 | 97 | 6 to 10 | steady |
| 1200 | 6 ± 6 | 86 | 44 | 90 | 94 | 4 to 6 | steady |
| 1320 | 37 ± 4 | 5 | 1 | 15 | 12 | 4 to 2 | melts |
| 1440 | 30 ± 5 | 0 | 0 | 1 | 1 | 2 to 1 | melts |
| 1570 | 24 ± 7 | 1 | 0 | 0 | 0 | 4 to 1 | melts |

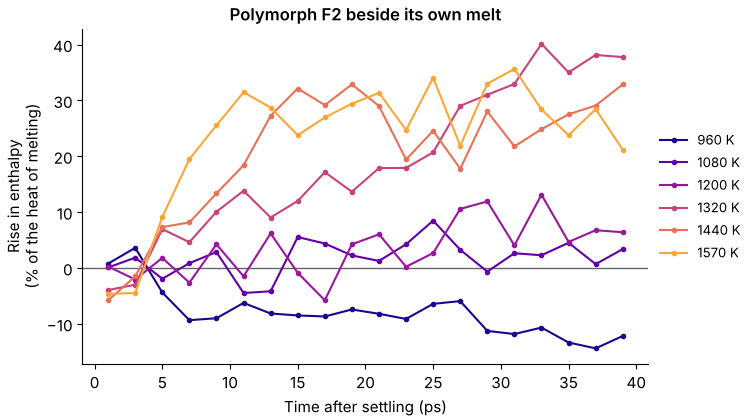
The enthalpy of a box of polymorph F2 and its melt against time, at 6 temperatures, from each run's start and as a share of the heat of melting. A rising line is melting, and a falling one is growth or a relaxing melt. A level line is a slab that neither melts nor grows, or one that has already gone.

Beside its own melt it melted from 1320 K, and at 1200 K did not clearly melt in 40 ps. It was never seen to grow, so the melting point may be well below 1320 K, and below runs in which the slab stood. A complex crystal grows far more slowly than it melts, and a slab this thin can melt a little below the bulk. This is melting to a liquid of the same composition, and a real sample may first split into other compounds, which takes longer than any of these runs.

### Runs at fixed temperatures

Independent runs began from the crystal at rest. Each settled for 10 ps and was measured for 20 ps at zero pressure, and then ran for 20 ps in its mean cell with a weak thermostat, so that the vibrations are undisturbed. The temperatures were chosen from the runs above. The enthalpy is measured from the crystal at rest, and errors are from five blocks.

| T set (K) | T found (K) | Enthalpy (meV/atom) | V (Å³/atom) | a (Å) | b (Å) | c (Å) | α (°) | β (°) | γ (°) |
| --- | --- | --- | --- | --- | --- | --- | --- | --- | --- |
| 300 | 298 | 78.8 ± 0.7 | 22.758 ± 0.017 | 4.682 ± 0.004 | 14.016 ± 0.006 | 19.244 ± 0.020 | 103.29 ± 0.07 | 89.92 ± 0.12 | 90.10 ± 0.04 |
| 525 | 528 | 140.9 ± 0.5 | 23.182 ± 0.018 | 4.705 ± 0.007 | 14.121 ± 0.023 | 19.404 ± 0.018 | 103.81 ± 0.19 | 90.06 ± 0.16 | 89.90 ± 0.07 |
| 750 | 749 | 204.0 ± 1.4 | 23.808 ± 0.038 | 4.734 ± 0.005 | 14.251 ± 0.024 | 19.630 ± 0.027 | 103.82 ± 0.12 | 89.24 ± 0.08 | 89.77 ± 0.11 |
| 1000 | 1011 | 281.9 ± 2.2 | 24.591 ± 0.028 | 4.796 ± 0.012 | 14.420 ± 0.023 | 19.783 ± 0.037 | 103.88 ± 0.27 | 90.05 ± 0.34 | 89.95 ± 0.22 |
| 1225 | 1220 | 346.1 ± 5.4 | 25.175 ± 0.071 | 4.816 ± 0.010 | 14.547 ± 0.075 | 20.005 ± 0.045 | 103.96 ± 0.34 | 89.08 ± 0.12 | 89.61 ± 0.22 |

A run that is still changing shows a drift. These are successive tenths of each measured stretch, as the enthalpy in meV per atom and V in Å³ per atom.

| Tenth | 300 K | 525 K | 750 K | 1000 K | 1225 K |
| --- | --- | --- | --- | --- | --- |
| 1 | 77.7, 22.806 | 139.7, 23.283 | 209.2, 24.003 | 272.8, 24.504 | 376.3, 25.570 |
| 2 | 78.8, 22.773 | 144.6, 23.097 | 207.4, 23.903 | 281.4, 24.599 | 357.6, 25.329 |
| 3 | 82.5, 22.755 | 140.1, 23.166 | 199.7, 23.682 | 274.7, 24.588 | 338.1, 25.139 |
| 4 | 78.8, 22.748 | 141.3, 23.192 | 199.0, 23.815 | 279.2, 24.481 | 341.8, 24.991 |
| 5 | 76.0, 22.762 | 143.4, 23.310 | 197.4, 23.875 | 276.5, 24.641 | 339.8, 25.146 |
| 6 | 77.3, 22.775 | 140.3, 23.154 | 209.6, 23.748 | 288.8, 24.608 | 333.4, 24.981 |
| 7 | 77.8, 22.813 | 139.1, 23.217 | 203.6, 23.617 | 279.5, 24.667 | 342.2, 25.245 |
| 8 | 79.7, 22.758 | 141.5, 23.160 | 206.1, 23.921 | 290.0, 24.706 | 341.9, 25.026 |
| 9 | 79.2, 22.624 | 139.2, 23.068 | 212.5, 23.864 | 288.1, 24.528 | 342.1, 25.067 |
| 10 | 80.0, 22.762 | 140.2, 23.174 | 195.8, 23.656 | 288.4, 24.589 | 348.0, 25.261 |

Straight lines were put through the runs at 300, 525, 750 and 1000 K. They take the two coldest runs, and further ones for as long as the framework stands, no element diffuses and the relaxed frame stays within 3 meV per atom of the coldest's (below). A line's slope is Σ (T − T̄) y / Σ (T − T̄)², where T is the temperature found and Σ (T − T̄)² = 278861 K². With y = ln V, the volume's expansion is 30.682/278861 = 110 ± 7 × 10⁻⁶/K. The same for a, b and c gives 34 ± 5, 40 ± 2 and 40 ± 3 × 10⁻⁶/K. With y the enthalpy in meV, the heat capacity is 79521/278861 = 0.2852 meV/K per atom, or 3.31 ± 0.05 k. The errors are from the blocks' errors, or from the points' scatter about the line where that is larger. These are means over that range with classical nuclei, and a classical harmonic crystal has exactly 3 k.

### Whether it survives

The last frame of each run was relaxed at 0 K, cell and all. A crystal that only vibrated returns to its starting energy, one that gathered defects ends above it, and an end below it is a lower structure or distortion that this box can hold. The framework counts as standing if the order's mean over the atoms is over 0.2 and some element's is over 0.3.

| T (K) | F order | Na order | Sr order | Te order | Mean order | Relaxed energy (meV/atom) | Relaxed V (Å³/atom) | Atoms off their sites |
| --- | --- | --- | --- | --- | --- | --- | --- | --- |
| 300 | 0.95 | 0.92 | 0.97 | 0.97 | 0.95 | 0.0 | 22.181 | 0 |
| 525 | 0.92 | 0.86 | 0.95 | 0.94 | 0.90 | 0.0 | 22.178 | 0 |
| 750 | 0.87 | 0.79 | 0.92 | 0.90 | 0.85 | 0.0 | 22.183 | 0 |
| 1000 | 0.81 | 0.70 | 0.89 | 0.86 | 0.78 | 0.0 | 22.180 | 0 |
| 1225 | 0.77 | 0.63 | 0.87 | 0.82 | 0.73 | 3.4 | 22.260 | 2 Na |

The framework stood for 50 ps at 300, 525, 750, 1000 and 1225 K. Relaxed at 0 K, the last frame from 300, 525, 750 and 1000 K returned to the starting structure. That from 1225 K ended 3.4 meV per atom above the starting structure, with 2 atoms more than 0.7 Å from any starting site of their element. No element's own diffusion was resolved while the framework stood.

### Thermal motion

The atoms' paths were followed over the last 40 ps of each run.

The mean squared displacement of F, in Å²:

| Time (ps) | 300 K | 525 K | 750 K | 1000 K | 1225 K |
| --- | --- | --- | --- | --- | --- |
| 0.05 | 0.067 | 0.118 | 0.169 | 0.234 | 0.281 |
| 0.10 | 0.096 | 0.177 | 0.272 | 0.400 | 0.504 |
| 0.15 | 0.080 | 0.150 | 0.237 | 0.364 | 0.481 |
| 0.25 | 0.098 | 0.180 | 0.284 | 0.425 | 0.545 |
| 0.45 | 0.095 | 0.173 | 0.281 | 0.438 | 0.576 |
| 0.75 | 0.087 | 0.162 | 0.268 | 0.407 | 0.536 |
| 1.35 | 0.086 | 0.163 | 0.255 | 0.393 | 0.517 |
| 2.30 | 0.089 | 0.166 | 0.265 | 0.412 | 0.529 |
| 4.00 | 0.090 | 0.160 | 0.260 | 0.403 | 0.533 |
| 6.00 | 0.093 | 0.166 | 0.265 | 0.403 | 0.530 |
| 8.00 | 0.090 | 0.157 | 0.257 | 0.411 | 0.543 |
| 10.00 | 0.092 | 0.170 | 0.262 | 0.397 | 0.523 |
| 12.00 | 0.092 | 0.162 | 0.258 | 0.397 | 0.546 |
| 14.00 | 0.095 | 0.170 | 0.256 | 0.422 | 0.523 |
| 16.00 | 0.086 | 0.162 | 0.265 | 0.402 | 0.533 |

The mean squared displacement of Na, in Å²:

| Time (ps) | 300 K | 525 K | 750 K | 1000 K | 1225 K |
| --- | --- | --- | --- | --- | --- |
| 0.05 | 0.067 | 0.115 | 0.165 | 0.225 | 0.268 |
| 0.10 | 0.154 | 0.269 | 0.396 | 0.552 | 0.671 |
| 0.15 | 0.170 | 0.306 | 0.467 | 0.675 | 0.846 |
| 0.25 | 0.136 | 0.259 | 0.415 | 0.640 | 0.841 |
| 0.45 | 0.157 | 0.283 | 0.440 | 0.648 | 0.836 |
| 0.75 | 0.136 | 0.252 | 0.405 | 0.601 | 0.795 |
| 1.35 | 0.132 | 0.249 | 0.389 | 0.594 | 0.802 |
| 2.30 | 0.136 | 0.252 | 0.401 | 0.613 | 0.822 |
| 4.00 | 0.137 | 0.246 | 0.403 | 0.603 | 0.810 |
| 6.00 | 0.139 | 0.249 | 0.398 | 0.593 | 0.838 |
| 8.00 | 0.134 | 0.245 | 0.396 | 0.606 | 0.853 |
| 10.00 | 0.139 | 0.254 | 0.391 | 0.622 | 0.902 |
| 12.00 | 0.143 | 0.245 | 0.405 | 0.611 | 0.901 |
| 14.00 | 0.140 | 0.262 | 0.407 | 0.589 | 0.904 |
| 16.00 | 0.131 | 0.257 | 0.396 | 0.592 | 0.892 |

The mean squared displacement of Sr, in Å²:

| Time (ps) | 300 K | 525 K | 750 K | 1000 K | 1225 K |
| --- | --- | --- | --- | --- | --- |
| 0.05 | 0.019 | 0.033 | 0.048 | 0.066 | 0.078 |
| 0.10 | 0.055 | 0.096 | 0.141 | 0.198 | 0.237 |
| 0.15 | 0.079 | 0.141 | 0.213 | 0.308 | 0.374 |
| 0.25 | 0.081 | 0.147 | 0.235 | 0.365 | 0.462 |
| 0.45 | 0.078 | 0.137 | 0.230 | 0.353 | 0.463 |
| 0.75 | 0.066 | 0.126 | 0.210 | 0.324 | 0.410 |
| 1.35 | 0.064 | 0.119 | 0.189 | 0.296 | 0.382 |
| 2.30 | 0.068 | 0.127 | 0.199 | 0.316 | 0.404 |
| 4.00 | 0.069 | 0.124 | 0.200 | 0.310 | 0.403 |
| 6.00 | 0.070 | 0.124 | 0.206 | 0.321 | 0.392 |
| 8.00 | 0.069 | 0.122 | 0.188 | 0.314 | 0.411 |
| 10.00 | 0.068 | 0.129 | 0.204 | 0.298 | 0.392 |
| 12.00 | 0.073 | 0.120 | 0.204 | 0.308 | 0.424 |
| 14.00 | 0.073 | 0.122 | 0.205 | 0.324 | 0.411 |
| 16.00 | 0.070 | 0.130 | 0.195 | 0.336 | 0.421 |

The mean squared displacement of Te, in Å²:

| Time (ps) | 300 K | 525 K | 750 K | 1000 K | 1225 K |
| --- | --- | --- | --- | --- | --- |
| 0.05 | 0.014 | 0.024 | 0.035 | 0.047 | 0.057 |
| 0.10 | 0.046 | 0.082 | 0.120 | 0.160 | 0.195 |
| 0.15 | 0.080 | 0.143 | 0.213 | 0.288 | 0.354 |
| 0.25 | 0.106 | 0.194 | 0.305 | 0.439 | 0.557 |
| 0.45 | 0.068 | 0.121 | 0.216 | 0.350 | 0.479 |
| 0.75 | 0.072 | 0.136 | 0.226 | 0.330 | 0.433 |
| 1.35 | 0.071 | 0.130 | 0.201 | 0.300 | 0.402 |
| 2.30 | 0.070 | 0.133 | 0.218 | 0.333 | 0.436 |
| 4.00 | 0.074 | 0.128 | 0.217 | 0.319 | 0.431 |
| 6.00 | 0.075 | 0.130 | 0.218 | 0.333 | 0.434 |
| 8.00 | 0.071 | 0.126 | 0.211 | 0.330 | 0.431 |
| 10.00 | 0.077 | 0.134 | 0.222 | 0.329 | 0.414 |
| 12.00 | 0.071 | 0.129 | 0.212 | 0.321 | 0.432 |
| 14.00 | 0.075 | 0.137 | 0.215 | 0.336 | 0.435 |
| 16.00 | 0.070 | 0.131 | 0.223 | 0.328 | 0.435 |

U is the variance of an atom's position along one direction, for the atoms that kept to one site, with their mean position over each picosecond within 1 Å of it, and B = 8π²U is the thermal factor that diffraction would measure. Their errors are from the scatter among copies of one site, and from how far the run was off its temperature, and are doubled, since the copies don't move independently. The counts and the furthest move compare an atom's mean position in the last picosecond with that in the first, so they leave out vibration and fast turning. D is a sixth of the slope of the mean squared displacement, between a tenth and four tenths of the run. It is resolved if it's over three times its error, from resampling the atoms, and ten atoms went beyond 2 Å, or if it's over twice its error and five went beyond 6 Å. The element then diffuses if two went beyond 6 Å, and otherwise D is an upper limit. Short of that, it changes place if any atom went beyond 2 Å, and strays if over a quarter of its atoms didn't keep to one site. Otherwise it vibrates, off its site if half its atoms ended over 0.5 Å from any.

| T (K) | Element | Atoms | Kept one site | Median from a site (Å) | U (Å²) | B (Å²) | Over 2 Å | Over 6 Å | Furthest (Å) | D (cm²/s) | Verdict |
| --- | --- | --- | --- | --- | --- | --- | --- | --- | --- | --- | --- |
| 300 | F | 72 | 72 | 0.04 | 0.0149 ± 0.0002 | 1.18 ± 0.02 | 0 | 0 | 0.1 | not resolved | vibrates |
| 300 | Na | 144 | 144 | 0.04 | 0.0227 ± 0.0004 | 1.79 ± 0.03 | 0 | 0 | 0.5 | not resolved | vibrates |
| 300 | Sr | 36 | 36 | 0.05 | 0.0114 ± 0.0002 | 0.90 ± 0.02 | 0 | 0 | 0.1 | not resolved | vibrates |
| 300 | Te | 72 | 72 | 0.05 | 0.0120 ± 0.0002 | 0.95 ± 0.02 | 0 | 0 | 0.1 | not resolved | vibrates |
| 525 | F | 72 | 72 | 0.08 | 0.0275 ± 0.0004 | 2.17 ± 0.03 | 0 | 0 | 0.3 | not resolved | vibrates |
| 525 | Na | 144 | 143 | 0.08 | 0.0419 ± 0.0006 | 3.31 ± 0.05 | 0 | 0 | 0.4 | not resolved | vibrates |
| 525 | Sr | 36 | 36 | 0.10 | 0.0205 ± 0.0004 | 1.62 ± 0.03 | 0 | 0 | 0.1 | not resolved | vibrates |
| 525 | Te | 72 | 72 | 0.11 | 0.0220 ± 0.0004 | 1.74 ± 0.03 | 0 | 0 | 0.2 | not resolved | vibrates |
| 750 | F | 72 | 72 | 0.11 | 0.0437 ± 0.0005 | 3.45 ± 0.04 | 0 | 0 | 0.3 | not resolved | vibrates |
| 750 | Na | 144 | 140 | 0.11 | 0.0654 ± 0.0006 | 5.16 ± 0.05 | 0 | 0 | 0.9 | not resolved | vibrates |
| 750 | Sr | 36 | 36 | 0.12 | 0.0332 ± 0.0005 | 2.62 ± 0.04 | 0 | 0 | 0.2 | not resolved | vibrates |
| 750 | Te | 72 | 72 | 0.11 | 0.0359 ± 0.0004 | 2.84 ± 0.04 | 0 | 0 | 0.2 | not resolved | vibrates |
| 1000 | F | 72 | 72 | 0.13 | 0.0669 ± 0.0016 | 5.28 ± 0.13 | 0 | 0 | 0.4 | not resolved | vibrates |
| 1000 | Na | 144 | 139 | 0.14 | 0.0984 ± 0.0023 | 7.77 ± 0.18 | 0 | 0 | 0.6 | not resolved | vibrates |
| 1000 | Sr | 36 | 36 | 0.13 | 0.0515 ± 0.0014 | 4.07 ± 0.11 | 0 | 0 | 0.2 | not resolved | vibrates |
| 1000 | Te | 72 | 72 | 0.12 | 0.0541 ± 0.0014 | 4.27 ± 0.11 | 0 | 0 | 0.4 | not resolved | vibrates |
| 1225 | F | 72 | 72 | 0.21 | 0.0884 ± 0.0011 | 6.98 ± 0.09 | 0 | 0 | 0.6 | not resolved | vibrates |
| 1225 | Na | 144 | 126 | 0.20 | 0.1241 ± 0.0015 | 9.80 ± 0.12 | 7 | 0 | 3.7 | not resolved | changes place |
| 1225 | Sr | 36 | 36 | 0.19 | 0.0670 ± 0.0014 | 5.29 ± 0.11 | 0 | 0 | 0.5 | not resolved | vibrates |
| 1225 | Te | 72 | 72 | 0.20 | 0.0717 ± 0.0013 | 5.66 ± 0.10 | 0 | 0 | 0.6 | not resolved | vibrates |

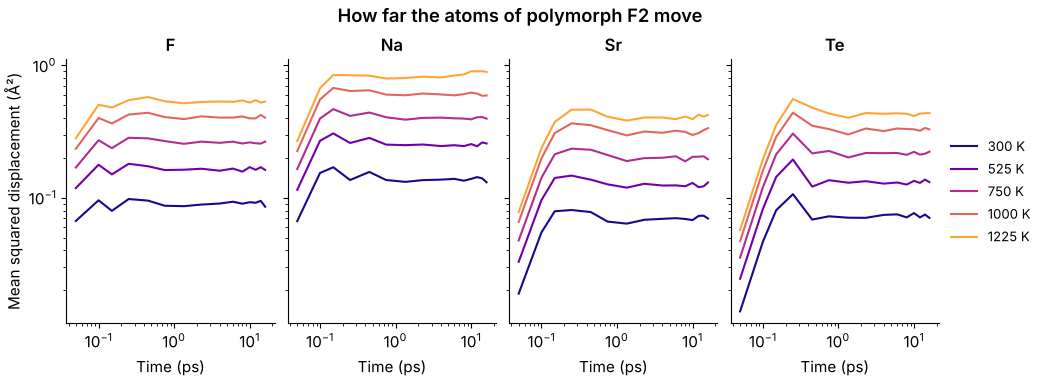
Each element's mean squared displacement against time in polymorph F2, with no defects put in. A level line is bounded motion, such as vibration or a group's turning, and one that keeps rising is hopping, diffusion or the sliding of layers or chains.

### Radial distributions

g(r) is the density of one element's atoms at a distance r from another's, over their mean density. It was gathered in the mean cell in steps of 0.05 Å, and is printed in steps of 0.1 Å from the first that isn't empty.

At 300 K:

| r (Å) | F–F | F–Na | F–Sr | F–Te | Na–Na | Na–Sr | Na–Te | Sr–Sr | Sr–Te | Te–Te |
| --- | --- | --- | --- | --- | --- | --- | --- | --- | --- | --- |
| 1.95 | 0 | 0.01 | 0 | 0 | 0 | 0 | 0 | 0 | 0 | 0 |
| 2.05 | 0 | 0.61 | 0 | 0 | 0 | 0 | 0 | 0 | 0 | 0 |
| 2.15 | 0 | 3.69 | 0.02 | 0 | 0 | 0 | 0 | 0 | 0 | 0 |
| 2.25 | 0 | 8.68 | 0.80 | 0 | 0 | 0 | 0 | 0 | 0 | 0 |
| 2.35 | 0 | 8.44 | 6.71 | 0 | 0 | 0 | 0 | 0 | 0 | 0 |
| 2.45 | 0 | 5.40 | 10.25 | 0 | 0 | 0 | 0 | 0 | 0 | 0 |
| 2.55 | 0 | 2.69 | 6.37 | 0 | 0 | 0 | 0 | 0 | 0 | 0 |
| 2.65 | 0 | 1.22 | 2.07 | 0 | 0 | 0 | 0 | 0 | 0 | 0 |
| 2.75 | 0 | 0.54 | 0.46 | 0 | 0.02 | 0 | 0 | 0 | 0 | 0 |
| 2.85 | 0.01 | 0.38 | 0.09 | 0 | 0.16 | 0 | 0.10 | 0 | 0 | 0 |
| 2.95 | 0.02 | 0.24 | 0.02 | 0 | 0.60 | 0 | 0.68 | 0 | 0.01 | 0 |
| 3.05 | 0.10 | 0.16 | 0 | 0 | 1.77 | 0.01 | 2.27 | 0 | 0.38 | 0 |
| 3.15 | 0.29 | 0.12 | 0 | 0.02 | 3.53 | 0.06 | 4.81 | 0 | 3.04 | 0 |
| 3.25 | 0.71 | 0.07 | 0 | 0.13 | 5.17 | 0.34 | 6.12 | 0 | 7.83 | 0 |
| 3.35 | 1.50 | 0.06 | 0 | 0.44 | 5.17 | 0.84 | 5.78 | 0 | 8.82 | 0 |
| 3.45 | 2.11 | 0.05 | 0 | 0.73 | 3.80 | 1.82 | 4.08 | 0 | 5.40 | 0 |
| 3.55 | 2.33 | 0.03 | 0 | 1.03 | 2.04 | 2.28 | 2.43 | 0 | 2.75 | 0 |
| 3.65 | 1.98 | 0.02 | 0 | 1.34 | 1.03 | 2.07 | 1.16 | 0 | 1.87 | 0 |
| 3.75 | 1.54 | 0 | 0 | 2.44 | 0.50 | 1.33 | 0.61 | 0.20 | 1.24 | 0 |
| 3.85 | 1.02 | 0 | 0 | 4.51 | 0.27 | 0.76 | 0.38 | 0.78 | 0.79 | 0 |
| 3.95 | 0.63 | 0 | 0 | 7.06 | 0.12 | 0.55 | 0.29 | 2.41 | 0.43 | 0 |
| 4.05 | 0.30 | 0 | 0 | 7.49 | 0.07 | 0.62 | 0.25 | 3.81 | 0.21 | 0 |
| 4.15 | 0.16 | 0 | 0 | 5.29 | 0.11 | 0.80 | 0.21 | 3.09 | 0.07 | 0 |
| 4.25 | 0.27 | 0 | 0 | 2.33 | 0.23 | 0.95 | 0.16 | 2.88 | 0.02 | 0.04 |
| 4.35 | 0.81 | 0 | 0 | 0.68 | 0.47 | 1.02 | 0.12 | 3.78 | 0 | 0.30 |
| 4.45 | 2.06 | 0.03 | 0 | 0.14 | 0.90 | 0.97 | 0.05 | 5.06 | 0 | 1.29 |
| 4.55 | 3.54 | 0.10 | 0.01 | 0.02 | 1.39 | 0.79 | 0.02 | 7.12 | 0 | 3.82 |
| 4.65 | 4.36 | 0.26 | 0.08 | 0 | 1.73 | 0.61 | 0.01 | 7.28 | 0 | 5.53 |
| 4.75 | 3.83 | 0.51 | 0.26 | 0 | 1.57 | 0.43 | 0 | 5.79 | 0 | 5.24 |
| 4.85 | 2.21 | 1.01 | 0.79 | 0 | 1.14 | 0.36 | 0 | 2.90 | 0 | 3.81 |
| 4.95 | 1.03 | 1.87 | 1.62 | 0 | 0.69 | 0.29 | 0 | 0.99 | 0 | 2.62 |
| 5.05 | 0.39 | 3.11 | 2.69 | 0 | 0.42 | 0.23 | 0 | 0.16 | 0 | 1.53 |
| 5.15 | 0.12 | 4.14 | 3.74 | 0 | 0.28 | 0.17 | 0.01 | 0.01 | 0 | 0.76 |
| 5.25 | 0.05 | 4.33 | 4.47 | 0.01 | 0.31 | 0.09 | 0.06 | 0 | 0.02 | 0.25 |
| 5.35 | 0 | 3.60 | 4.02 | 0.05 | 0.55 | 0.07 | 0.29 | 0 | 0.12 | 0.05 |
| 5.45 | 0 | 2.37 | 2.79 | 0.17 | 1.02 | 0.08 | 0.95 | 0 | 0.40 | 0.01 |
| 5.55 | 0 | 1.30 | 1.59 | 0.40 | 1.68 | 0.21 | 2.18 | 0 | 0.99 | 0 |
| 5.65 | 0 | 0.62 | 0.88 | 0.73 | 2.35 | 0.46 | 3.64 | 0.02 | 1.79 | 0 |
| 5.75 | 0 | 0.29 | 0.39 | 1.12 | 2.52 | 0.84 | 4.09 | 0.15 | 2.47 | 0 |
| 5.85 | 0 | 0.15 | 0.16 | 1.15 | 2.24 | 1.25 | 3.31 | 0.45 | 2.71 | 0 |
| 5.95 | 0.01 | 0.11 | 0.07 | 0.91 | 1.65 | 1.55 | 1.96 | 1.08 | 2.80 | 0 |

At 525 K:

| r (Å) | F–F | F–Na | F–Sr | F–Te | Na–Na | Na–Sr | Na–Te | Sr–Sr | Sr–Te | Te–Te |
| --- | --- | --- | --- | --- | --- | --- | --- | --- | --- | --- |
| 1.85 | 0 | 0.01 | 0 | 0 | 0 | 0 | 0 | 0 | 0 | 0 |
| 1.95 | 0 | 0.13 | 0 | 0 | 0 | 0 | 0 | 0 | 0 | 0 |
| 2.05 | 0 | 1.53 | 0 | 0 | 0 | 0 | 0 | 0 | 0 | 0 |
| 2.15 | 0 | 4.71 | 0.15 | 0 | 0 | 0 | 0 | 0 | 0 | 0 |
| 2.25 | 0 | 6.90 | 1.92 | 0 | 0 | 0 | 0 | 0 | 0 | 0 |
| 2.35 | 0 | 6.70 | 6.66 | 0 | 0 | 0 | 0 | 0 | 0 | 0 |
| 2.45 | 0 | 4.88 | 8.37 | 0 | 0 | 0 | 0 | 0 | 0 | 0 |
| 2.55 | 0 | 3.13 | 5.74 | 0 | 0 | 0 | 0 | 0 | 0 | 0 |
| 2.65 | 0 | 1.83 | 2.77 | 0 | 0.03 | 0 | 0 | 0 | 0 | 0 |
| 2.75 | 0 | 1.05 | 1.08 | 0 | 0.10 | 0 | 0.07 | 0 | 0 | 0 |
| 2.85 | 0.01 | 0.57 | 0.30 | 0 | 0.40 | 0 | 0.38 | 0 | 0 | 0 |
| 2.95 | 0.03 | 0.38 | 0.11 | 0 | 0.94 | 0 | 1.27 | 0 | 0.12 | 0 |
| 3.05 | 0.11 | 0.29 | 0.03 | 0.01 | 1.89 | 0.03 | 2.73 | 0 | 0.88 | 0 |
| 3.15 | 0.35 | 0.16 | 0 | 0.06 | 3.18 | 0.15 | 4.23 | 0 | 3.49 | 0 |
| 3.25 | 0.78 | 0.12 | 0 | 0.16 | 4.06 | 0.47 | 4.95 | 0 | 6.61 | 0 |
| 3.35 | 1.35 | 0.08 | 0 | 0.44 | 4.26 | 1.02 | 4.56 | 0 | 7.17 | 0 |
| 3.45 | 1.75 | 0.04 | 0 | 0.71 | 3.54 | 1.42 | 3.75 | 0 | 5.66 | 0 |
| 3.55 | 1.88 | 0.02 | 0 | 1.14 | 2.60 | 1.88 | 2.79 | 0.01 | 3.52 | 0 |
| 3.65 | 2.15 | 0.02 | 0 | 1.71 | 1.59 | 1.78 | 1.84 | 0.03 | 2.29 | 0 |
| 3.75 | 1.69 | 0.01 | 0 | 2.62 | 0.87 | 1.41 | 1.07 | 0.35 | 1.36 | 0 |
| 3.85 | 1.21 | 0 | 0 | 4.32 | 0.46 | 1.07 | 0.71 | 1.13 | 0.95 | 0 |
| 3.95 | 0.73 | 0 | 0 | 5.62 | 0.28 | 0.76 | 0.46 | 2.38 | 0.55 | 0 |
| 4.05 | 0.45 | 0 | 0 | 6.02 | 0.23 | 0.68 | 0.30 | 3.23 | 0.31 | 0 |
| 4.15 | 0.38 | 0 | 0 | 5.01 | 0.20 | 0.78 | 0.24 | 3.09 | 0.14 | 0.05 |
| 4.25 | 0.60 | 0.01 | 0 | 3.35 | 0.34 | 0.90 | 0.16 | 3.22 | 0.06 | 0.19 |
| 4.35 | 1.06 | 0.02 | 0 | 1.63 | 0.56 | 0.99 | 0.11 | 3.66 | 0.02 | 0.69 |
| 4.45 | 1.96 | 0.07 | 0 | 0.74 | 0.85 | 0.84 | 0.06 | 4.99 | 0.01 | 1.52 |
| 4.55 | 2.81 | 0.14 | 0.04 | 0.25 | 1.13 | 0.85 | 0.03 | 6.21 | 0 | 3.00 |
| 4.65 | 3.32 | 0.34 | 0.14 | 0.07 | 1.32 | 0.66 | 0.01 | 6.07 | 0 | 4.38 |
| 4.75 | 3.34 | 0.66 | 0.37 | 0.01 | 1.30 | 0.51 | 0.01 | 5.62 | 0 | 4.52 |
| 4.85 | 2.41 | 1.21 | 0.74 | 0 | 1.14 | 0.38 | 0 | 3.68 | 0 | 4.04 |
| 4.95 | 1.58 | 1.85 | 1.55 | 0 | 0.83 | 0.26 | 0.01 | 1.85 | 0 | 3.05 |
| 5.05 | 0.89 | 2.62 | 2.51 | 0 | 0.65 | 0.26 | 0.02 | 0.81 | 0.01 | 1.93 |
| 5.15 | 0.40 | 3.27 | 3.29 | 0.01 | 0.51 | 0.17 | 0.07 | 0.28 | 0.02 | 1.18 |
| 5.25 | 0.19 | 3.59 | 3.91 | 0.01 | 0.55 | 0.14 | 0.19 | 0.07 | 0.05 | 0.56 |
| 5.35 | 0.09 | 3.26 | 3.66 | 0.06 | 0.77 | 0.12 | 0.49 | 0.02 | 0.20 | 0.21 |
| 5.45 | 0.04 | 2.61 | 2.91 | 0.16 | 1.06 | 0.14 | 1.09 | 0 | 0.50 | 0.07 |
| 5.55 | 0.01 | 1.87 | 2.01 | 0.37 | 1.45 | 0.27 | 1.88 | 0.01 | 0.90 | 0.01 |
| 5.65 | 0 | 1.14 | 1.26 | 0.71 | 1.78 | 0.48 | 2.72 | 0.04 | 1.52 | 0.01 |
| 5.75 | 0 | 0.70 | 0.69 | 0.95 | 2.03 | 0.73 | 3.20 | 0.16 | 2.06 | 0 |
| 5.85 | 0.01 | 0.35 | 0.36 | 1.05 | 1.96 | 1.06 | 2.97 | 0.45 | 2.44 | 0 |
| 5.95 | 0.04 | 0.23 | 0.21 | 0.91 | 1.73 | 1.27 | 2.35 | 0.97 | 2.55 | 0.01 |

At 750 K:

| r (Å) | F–F | F–Na | F–Sr | F–Te | Na–Na | Na–Sr | Na–Te | Sr–Sr | Sr–Te | Te–Te |
| --- | --- | --- | --- | --- | --- | --- | --- | --- | --- | --- |
| 1.85 | 0 | 0.03 | 0 | 0 | 0 | 0 | 0 | 0 | 0 | 0 |
| 1.95 | 0 | 0.37 | 0 | 0 | 0 | 0 | 0 | 0 | 0 | 0 |
| 2.05 | 0 | 2.06 | 0 | 0 | 0 | 0 | 0 | 0 | 0 | 0 |
| 2.15 | 0 | 4.60 | 0.46 | 0 | 0 | 0 | 0 | 0 | 0 | 0 |
| 2.25 | 0 | 6.31 | 2.74 | 0 | 0 | 0 | 0 | 0 | 0 | 0 |
| 2.35 | 0 | 5.54 | 6.13 | 0 | 0 | 0 | 0 | 0 | 0 | 0 |
| 2.45 | 0 | 4.38 | 7.29 | 0 | 0.01 | 0 | 0 | 0 | 0 | 0 |
| 2.55 | 0 | 3.25 | 5.28 | 0 | 0.01 | 0 | 0 | 0 | 0 | 0 |
| 2.65 | 0 | 2.16 | 3.11 | 0 | 0.07 | 0 | 0.02 | 0 | 0 | 0 |
| 2.75 | 0.02 | 1.36 | 1.45 | 0 | 0.20 | 0 | 0.21 | 0 | 0 | 0 |
| 2.85 | 0.02 | 0.97 | 0.63 | 0 | 0.55 | 0 | 0.77 | 0 | 0.01 | 0 |
| 2.95 | 0.08 | 0.58 | 0.32 | 0.01 | 1.13 | 0.03 | 1.73 | 0 | 0.29 | 0 |
| 3.05 | 0.17 | 0.40 | 0.10 | 0.03 | 1.88 | 0.08 | 2.80 | 0 | 1.26 | 0 |
| 3.15 | 0.50 | 0.26 | 0.07 | 0.10 | 2.78 | 0.20 | 3.65 | 0 | 3.39 | 0 |
| 3.25 | 0.81 | 0.16 | 0.02 | 0.19 | 3.40 | 0.51 | 3.97 | 0 | 5.74 | 0 |
| 3.35 | 1.26 | 0.12 | 0.02 | 0.41 | 3.44 | 0.93 | 3.96 | 0 | 6.30 | 0 |
| 3.45 | 1.56 | 0.09 | 0 | 0.77 | 3.24 | 1.36 | 3.29 | 0.02 | 5.35 | 0 |
| 3.55 | 1.76 | 0.06 | 0 | 1.09 | 2.60 | 1.47 | 2.74 | 0.03 | 4.08 | 0 |
| 3.65 | 1.78 | 0.03 | 0 | 1.95 | 1.94 | 1.64 | 2.05 | 0.18 | 2.55 | 0 |
| 3.75 | 1.51 | 0.02 | 0 | 2.66 | 1.33 | 1.48 | 1.56 | 0.39 | 1.67 | 0 |
| 3.85 | 1.20 | 0.01 | 0 | 3.86 | 0.87 | 1.26 | 1.05 | 1.16 | 1.14 | 0 |
| 3.95 | 0.94 | 0.01 | 0 | 4.64 | 0.57 | 0.95 | 0.75 | 1.96 | 0.73 | 0 |
| 4.05 | 0.67 | 0 | 0 | 4.86 | 0.41 | 0.83 | 0.48 | 2.92 | 0.49 | 0.03 |
| 4.15 | 0.71 | 0.01 | 0 | 4.67 | 0.42 | 0.81 | 0.34 | 2.88 | 0.27 | 0.11 |
| 4.25 | 0.88 | 0.02 | 0 | 3.61 | 0.45 | 0.79 | 0.23 | 3.57 | 0.14 | 0.33 |
| 4.35 | 1.24 | 0.06 | 0.02 | 2.46 | 0.56 | 0.84 | 0.16 | 4.17 | 0.06 | 0.69 |
| 4.45 | 1.91 | 0.13 | 0.05 | 1.49 | 0.77 | 0.84 | 0.10 | 4.39 | 0.04 | 1.58 |
| 4.55 | 2.28 | 0.24 | 0.12 | 0.79 | 0.93 | 0.77 | 0.07 | 5.16 | 0.02 | 2.54 |
| 4.65 | 2.65 | 0.43 | 0.23 | 0.35 | 1.07 | 0.72 | 0.04 | 5.93 | 0.01 | 3.46 |
| 4.75 | 2.75 | 0.72 | 0.45 | 0.15 | 1.09 | 0.56 | 0.03 | 5.06 | 0 | 3.95 |
| 4.85 | 2.24 | 1.19 | 0.91 | 0.05 | 1.00 | 0.41 | 0.02 | 3.97 | 0 | 3.91 |
| 4.95 | 1.90 | 1.68 | 1.55 | 0.01 | 0.93 | 0.34 | 0.03 | 2.69 | 0.01 | 3.22 |
| 5.05 | 1.22 | 2.25 | 2.25 | 0.01 | 0.80 | 0.28 | 0.05 | 1.47 | 0.03 | 2.45 |
| 5.15 | 0.81 | 2.65 | 2.74 | 0.02 | 0.78 | 0.22 | 0.13 | 0.81 | 0.04 | 1.61 |
| 5.25 | 0.50 | 2.96 | 3.13 | 0.04 | 0.77 | 0.20 | 0.31 | 0.36 | 0.13 | 0.92 |
| 5.35 | 0.29 | 2.87 | 3.20 | 0.10 | 0.85 | 0.18 | 0.60 | 0.13 | 0.25 | 0.48 |
| 5.45 | 0.14 | 2.57 | 2.86 | 0.22 | 1.08 | 0.23 | 1.05 | 0.04 | 0.51 | 0.25 |
| 5.55 | 0.07 | 2.07 | 2.22 | 0.40 | 1.24 | 0.34 | 1.55 | 0.06 | 0.91 | 0.10 |
| 5.65 | 0.03 | 1.61 | 1.70 | 0.59 | 1.51 | 0.46 | 2.10 | 0.12 | 1.34 | 0.04 |
| 5.75 | 0.02 | 1.11 | 1.13 | 0.72 | 1.60 | 0.67 | 2.49 | 0.26 | 1.69 | 0.02 |
| 5.85 | 0.03 | 0.75 | 0.75 | 0.83 | 1.66 | 0.88 | 2.54 | 0.53 | 2.05 | 0.02 |
| 5.95 | 0.06 | 0.50 | 0.46 | 0.79 | 1.61 | 1.12 | 2.31 | 0.84 | 2.07 | 0.05 |

At 1000 K:

| r (Å) | F–F | F–Na | F–Sr | F–Te | Na–Na | Na–Sr | Na–Te | Sr–Sr | Sr–Te | Te–Te |
| --- | --- | --- | --- | --- | --- | --- | --- | --- | --- | --- |
| 1.85 | 0 | 0.08 | 0 | 0 | 0 | 0 | 0 | 0 | 0 | 0 |
| 1.95 | 0 | 0.88 | 0 | 0 | 0 | 0 | 0 | 0 | 0 | 0 |
| 2.05 | 0 | 2.56 | 0.08 | 0 | 0 | 0 | 0 | 0 | 0 | 0 |
| 2.15 | 0 | 4.45 | 0.83 | 0 | 0 | 0 | 0 | 0 | 0 | 0 |
| 2.25 | 0 | 5.28 | 3.12 | 0 | 0 | 0 | 0 | 0 | 0 | 0 |
| 2.35 | 0 | 5.03 | 6.00 | 0 | 0.01 | 0 | 0 | 0 | 0 | 0 |
| 2.45 | 0 | 3.92 | 5.99 | 0 | 0.01 | 0 | 0 | 0 | 0 | 0 |
| 2.55 | 0 | 2.97 | 4.97 | 0 | 0.06 | 0 | 0.02 | 0 | 0 | 0 |
| 2.65 | 0.01 | 2.19 | 2.88 | 0 | 0.12 | 0 | 0.11 | 0 | 0 | 0 |
| 2.75 | 0.03 | 1.68 | 1.77 | 0 | 0.34 | 0 | 0.44 | 0 | 0.01 | 0 |
| 2.85 | 0.08 | 1.10 | 1.12 | 0.01 | 0.69 | 0.01 | 1.08 | 0 | 0.09 | 0 |
| 2.95 | 0.16 | 0.86 | 0.56 | 0.03 | 1.14 | 0.04 | 1.94 | 0 | 0.54 | 0 |
| 3.05 | 0.32 | 0.62 | 0.30 | 0.04 | 1.80 | 0.11 | 2.87 | 0 | 1.69 | 0 |
| 3.15 | 0.57 | 0.42 | 0.17 | 0.12 | 2.35 | 0.31 | 3.21 | 0 | 3.28 | 0 |
| 3.25 | 0.77 | 0.28 | 0.12 | 0.28 | 2.84 | 0.45 | 3.58 | 0 | 5.06 | 0 |
| 3.35 | 1.05 | 0.21 | 0.06 | 0.41 | 3.02 | 0.82 | 3.27 | 0.02 | 5.43 | 0 |
| 3.45 | 1.35 | 0.15 | 0.04 | 0.78 | 2.89 | 1.10 | 2.93 | 0.02 | 5.05 | 0 |
| 3.55 | 1.49 | 0.12 | 0.02 | 1.26 | 2.51 | 1.45 | 2.54 | 0.03 | 3.92 | 0 |
| 3.65 | 1.42 | 0.07 | 0.01 | 1.79 | 2.06 | 1.46 | 2.02 | 0.31 | 2.77 | 0 |
| 3.75 | 1.40 | 0.04 | 0.01 | 2.52 | 1.64 | 1.48 | 1.66 | 0.54 | 1.99 | 0 |
| 3.85 | 1.29 | 0.04 | 0 | 3.38 | 1.18 | 1.24 | 1.33 | 1.24 | 1.34 | 0.01 |
| 3.95 | 1.07 | 0.04 | 0 | 4.05 | 0.92 | 1.13 | 1.00 | 1.56 | 0.96 | 0.02 |
| 4.05 | 0.99 | 0.03 | 0 | 4.38 | 0.72 | 1.02 | 0.72 | 2.32 | 0.77 | 0.04 |
| 4.15 | 0.97 | 0.05 | 0.03 | 4.07 | 0.59 | 0.84 | 0.53 | 2.93 | 0.49 | 0.16 |
| 4.25 | 1.13 | 0.06 | 0.02 | 3.51 | 0.57 | 0.89 | 0.37 | 3.62 | 0.23 | 0.38 |
| 4.35 | 1.33 | 0.12 | 0.04 | 2.75 | 0.65 | 0.75 | 0.28 | 3.95 | 0.15 | 0.80 |
| 4.45 | 1.75 | 0.21 | 0.07 | 2.02 | 0.71 | 0.82 | 0.19 | 4.16 | 0.12 | 1.40 |
| 4.55 | 2.07 | 0.34 | 0.20 | 1.35 | 0.83 | 0.74 | 0.13 | 4.82 | 0.09 | 2.19 |
| 4.65 | 2.08 | 0.51 | 0.35 | 0.85 | 0.92 | 0.61 | 0.10 | 4.84 | 0.05 | 2.72 |
| 4.75 | 2.10 | 0.78 | 0.53 | 0.49 | 0.94 | 0.60 | 0.07 | 4.46 | 0.02 | 3.51 |
| 4.85 | 2.10 | 1.13 | 0.91 | 0.23 | 0.90 | 0.50 | 0.07 | 4.16 | 0.01 | 3.46 |
| 4.95 | 1.75 | 1.48 | 1.36 | 0.13 | 0.91 | 0.41 | 0.07 | 3.25 | 0.02 | 3.38 |
| 5.05 | 1.44 | 1.89 | 1.87 | 0.09 | 0.88 | 0.35 | 0.11 | 2.24 | 0.03 | 2.66 |
| 5.15 | 1.18 | 2.17 | 2.24 | 0.07 | 0.87 | 0.29 | 0.22 | 1.55 | 0.09 | 2.14 |
| 5.25 | 0.82 | 2.37 | 2.68 | 0.07 | 0.91 | 0.26 | 0.36 | 0.98 | 0.17 | 1.38 |
| 5.35 | 0.58 | 2.42 | 2.62 | 0.15 | 0.93 | 0.27 | 0.59 | 0.45 | 0.34 | 0.83 |
| 5.45 | 0.39 | 2.32 | 2.60 | 0.23 | 1.07 | 0.31 | 0.93 | 0.22 | 0.47 | 0.48 |
| 5.55 | 0.23 | 2.19 | 2.33 | 0.34 | 1.23 | 0.40 | 1.31 | 0.21 | 0.75 | 0.26 |
| 5.65 | 0.16 | 1.78 | 1.90 | 0.48 | 1.30 | 0.53 | 1.72 | 0.18 | 1.13 | 0.13 |
| 5.75 | 0.09 | 1.45 | 1.55 | 0.61 | 1.38 | 0.63 | 1.98 | 0.37 | 1.41 | 0.06 |
| 5.85 | 0.11 | 1.14 | 1.19 | 0.67 | 1.48 | 0.78 | 2.12 | 0.51 | 1.75 | 0.05 |
| 5.95 | 0.16 | 0.83 | 0.89 | 0.67 | 1.46 | 0.93 | 2.16 | 0.70 | 1.87 | 0.09 |

At 1225 K:

| r (Å) | F–F | F–Na | F–Sr | F–Te | Na–Na | Na–Sr | Na–Te | Sr–Sr | Sr–Te | Te–Te |
| --- | --- | --- | --- | --- | --- | --- | --- | --- | --- | --- |
| 1.75 | 0 | 0.01 | 0 | 0 | 0 | 0 | 0 | 0 | 0 | 0 |
| 1.85 | 0 | 0.20 | 0 | 0 | 0 | 0 | 0 | 0 | 0 | 0 |
| 1.95 | 0 | 1.07 | 0 | 0 | 0 | 0 | 0 | 0 | 0 | 0 |
| 2.05 | 0 | 2.96 | 0.19 | 0 | 0 | 0 | 0 | 0 | 0 | 0 |
| 2.15 | 0 | 4.34 | 1.24 | 0 | 0 | 0 | 0 | 0 | 0 | 0 |
| 2.25 | 0 | 4.73 | 3.80 | 0 | 0 | 0 | 0 | 0 | 0 | 0 |
| 2.35 | 0 | 4.57 | 5.41 | 0 | 0 | 0 | 0 | 0 | 0 | 0 |
| 2.45 | 0 | 3.70 | 5.66 | 0 | 0.04 | 0 | 0 | 0 | 0 | 0 |
| 2.55 | 0.01 | 2.78 | 4.50 | 0 | 0.08 | 0 | 0.03 | 0 | 0 | 0 |
| 2.65 | 0.02 | 2.26 | 2.88 | 0 | 0.18 | 0 | 0.16 | 0 | 0 | 0 |
| 2.75 | 0.06 | 1.68 | 1.87 | 0.01 | 0.41 | 0.01 | 0.61 | 0 | 0 | 0 |
| 2.85 | 0.07 | 1.29 | 1.14 | 0 | 0.74 | 0.02 | 1.37 | 0 | 0.10 | 0 |
| 2.95 | 0.21 | 0.94 | 0.73 | 0.01 | 1.20 | 0.04 | 2.02 | 0 | 0.68 | 0 |
| 3.05 | 0.34 | 0.72 | 0.41 | 0.03 | 1.75 | 0.11 | 2.67 | 0 | 1.94 | 0 |
| 3.15 | 0.52 | 0.55 | 0.22 | 0.15 | 2.18 | 0.28 | 3.15 | 0 | 3.43 | 0 |
| 3.25 | 0.79 | 0.41 | 0.15 | 0.24 | 2.48 | 0.53 | 3.19 | 0 | 4.74 | 0 |
| 3.35 | 0.95 | 0.29 | 0.12 | 0.54 | 2.69 | 0.74 | 2.98 | 0.02 | 4.98 | 0 |
| 3.45 | 1.18 | 0.22 | 0.08 | 0.77 | 2.60 | 1.05 | 2.74 | 0.03 | 4.56 | 0 |
| 3.55 | 1.31 | 0.15 | 0.06 | 1.27 | 2.42 | 1.32 | 2.39 | 0.11 | 3.78 | 0 |
| 3.65 | 1.34 | 0.10 | 0.01 | 1.90 | 2.12 | 1.36 | 2.04 | 0.27 | 2.93 | 0 |
| 3.75 | 1.31 | 0.07 | 0.01 | 2.44 | 1.72 | 1.45 | 1.68 | 0.70 | 2.18 | 0 |
| 3.85 | 1.31 | 0.06 | 0.01 | 3.20 | 1.38 | 1.30 | 1.35 | 1.28 | 1.50 | 0.02 |
| 3.95 | 1.17 | 0.05 | 0 | 3.65 | 1.12 | 1.20 | 1.08 | 1.73 | 1.18 | 0.05 |
| 4.05 | 1.02 | 0.05 | 0.01 | 3.85 | 0.93 | 1.06 | 0.85 | 2.59 | 0.73 | 0.11 |
| 4.15 | 1.21 | 0.08 | 0.01 | 3.79 | 0.76 | 0.88 | 0.69 | 2.59 | 0.58 | 0.26 |
| 4.25 | 1.23 | 0.10 | 0.03 | 3.42 | 0.72 | 0.82 | 0.49 | 3.54 | 0.36 | 0.47 |
| 4.35 | 1.50 | 0.14 | 0.07 | 2.90 | 0.73 | 0.83 | 0.36 | 3.84 | 0.27 | 0.91 |
| 4.45 | 1.67 | 0.25 | 0.13 | 2.29 | 0.70 | 0.71 | 0.28 | 4.31 | 0.20 | 1.25 |
| 4.55 | 1.91 | 0.39 | 0.24 | 1.56 | 0.77 | 0.69 | 0.21 | 4.12 | 0.10 | 1.96 |
| 4.65 | 2.01 | 0.55 | 0.36 | 1.12 | 0.84 | 0.63 | 0.15 | 4.31 | 0.09 | 2.52 |
| 4.75 | 1.94 | 0.81 | 0.61 | 0.66 | 0.87 | 0.58 | 0.11 | 4.46 | 0.05 | 2.95 |
| 4.85 | 1.76 | 1.08 | 0.88 | 0.47 | 0.85 | 0.51 | 0.11 | 3.65 | 0.04 | 3.15 |
| 4.95 | 1.76 | 1.37 | 1.29 | 0.27 | 0.91 | 0.45 | 0.12 | 3.47 | 0.06 | 2.99 |
| 5.05 | 1.48 | 1.70 | 1.65 | 0.17 | 0.91 | 0.38 | 0.15 | 2.41 | 0.08 | 2.77 |
| 5.15 | 1.15 | 1.97 | 2.00 | 0.12 | 0.91 | 0.33 | 0.25 | 2.07 | 0.11 | 2.19 |
| 5.25 | 0.97 | 2.09 | 2.25 | 0.12 | 0.96 | 0.35 | 0.42 | 1.11 | 0.20 | 1.69 |
| 5.35 | 0.71 | 2.23 | 2.48 | 0.17 | 0.98 | 0.29 | 0.62 | 0.93 | 0.33 | 1.23 |
| 5.45 | 0.57 | 2.15 | 2.49 | 0.26 | 1.09 | 0.37 | 0.85 | 0.53 | 0.53 | 0.73 |
| 5.55 | 0.40 | 2.06 | 2.32 | 0.32 | 1.19 | 0.43 | 1.19 | 0.31 | 0.73 | 0.45 |
| 5.65 | 0.30 | 1.81 | 2.04 | 0.45 | 1.22 | 0.51 | 1.47 | 0.34 | 1.02 | 0.29 |
| 5.75 | 0.19 | 1.56 | 1.71 | 0.57 | 1.31 | 0.64 | 1.71 | 0.42 | 1.33 | 0.16 |
| 5.85 | 0.17 | 1.30 | 1.41 | 0.60 | 1.34 | 0.70 | 1.91 | 0.52 | 1.51 | 0.14 |
| 5.95 | 0.22 | 1.05 | 1.03 | 0.62 | 1.38 | 0.83 | 1.93 | 0.73 | 1.60 | 0.13 |

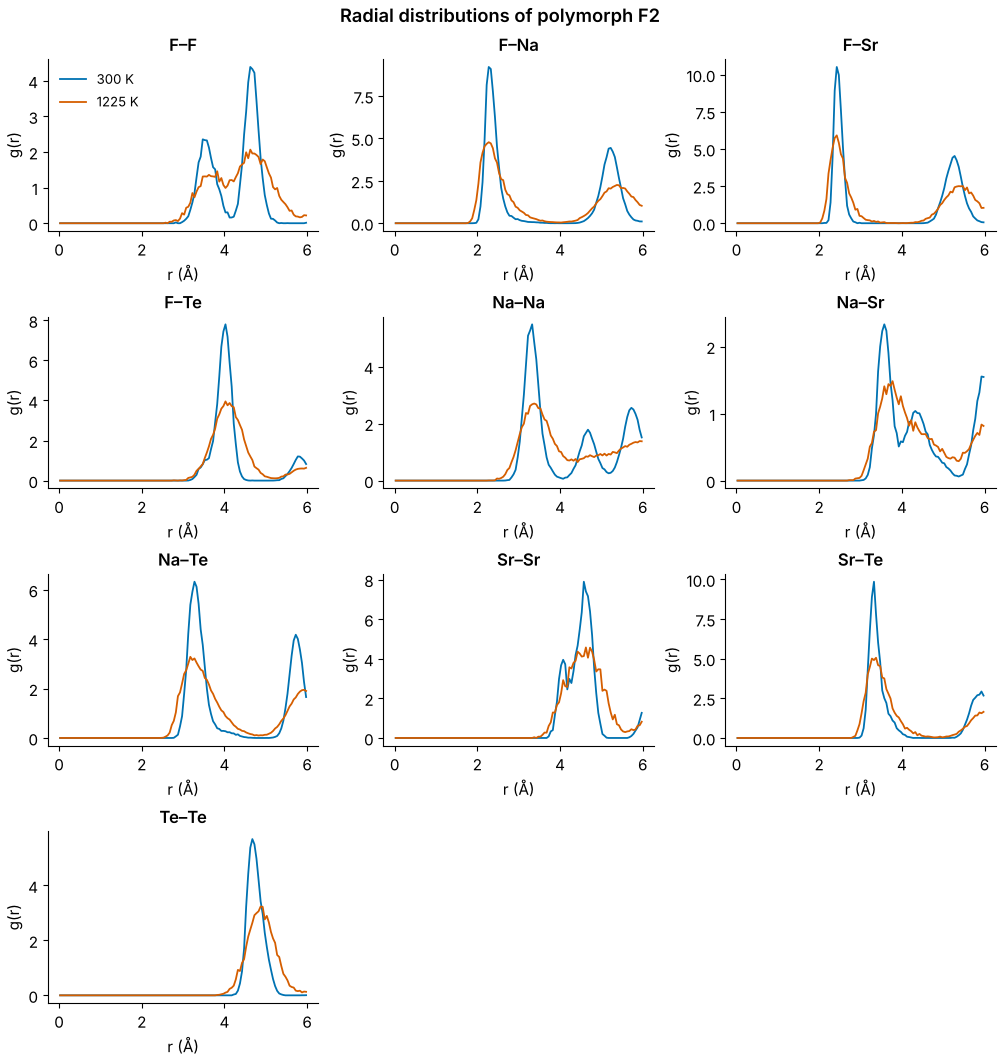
The radial distribution of each pair of elements in polymorph F2, at 300 and 1225 K.

The number of neighbours is the integral of 4πr²ρ g(r) out to the minimum after the first peak, on the finer steps. A peak under 0.8 doesn't count, and a pair is left out unless g(r), smoothed, then falls to under 1 and under 0.6 of the peak within the range gathered.

| T (K) | Pair | Peak (Å) | Height | Minimum (Å) | Of the second round the first | Of the first round the second |
| --- | --- | --- | --- | --- | --- | --- |
| 300 | F–F | 3.48 | 2.4 | 4.20 | 2.01 | 2.01 |
| 525 | F–F | 3.68 | 2.2 | 4.15 | 1.99 | 1.99 |
| 750 | F–F | 3.58 | 1.9 | 4.10 | 1.87 | 1.87 |
| 300 | F–Na | 2.27 | 9.2 | 4.10 | 4.50 | 2.25 |
| 525 | F–Na | 2.27 | 7.0 | 4.05 | 4.50 | 2.25 |
| 750 | F–Na | 2.27 | 6.6 | 4.05 | 4.50 | 2.25 |
| 1000 | F–Na | 2.27 | 5.4 | 4.05 | 4.50 | 2.25 |
| 1225 | F–Na | 2.27 | 4.8 | 4.00 | 4.49 | 2.24 |
| 300 | F–Sr | 2.43 | 10.5 | 3.15 | 1.00 | 2.00 |
| 525 | F–Sr | 2.43 | 8.9 | 3.40 | 1.00 | 2.00 |
| 750 | F–Sr | 2.43 | 7.8 | 3.75 | 1.00 | 2.00 |
| 1000 | F–Sr | 2.43 | 6.5 | 4.00 | 1.00 | 2.00 |
| 1225 | F–Sr | 2.43 | 5.9 | 3.95 | 1.00 | 2.00 |
| 300 | F–Te | 4.03 | 7.8 | 4.85 | 6.50 | 6.50 |
| 525 | F–Te | 4.03 | 6.1 | 5.00 | 6.50 | 6.50 |
| 750 | F–Te | 4.08 | 5.0 | 5.05 | 6.50 | 6.50 |
| 1000 | F–Te | 4.03 | 4.6 | 5.20 | 6.52 | 6.52 |
| 1225 | F–Te | 4.03 | 4.0 | 5.25 | 6.52 | 6.52 |
| 300 | Na–Na | 3.33 | 5.5 | 4.10 | 6.62 | 6.62 |
| 525 | Na–Na | 3.38 | 4.3 | 4.15 | 6.67 | 6.67 |
| 750 | Na–Na | 3.28 | 3.5 | 4.15 | 6.66 | 6.66 |
| 1000 | Na–Na | 3.33 | 3.1 | 4.25 | 6.79 | 6.79 |
| 1225 | Na–Na | 3.38 | 2.7 | 4.45 | 7.30 | 7.30 |
| 300 | Na–Sr | 3.58 | 2.3 | 4.00 | 0.80 | 3.19 |
| 525 | Na–Sr | 3.53 | 1.9 | 5.35 | 1.70 | 6.78 |
| 750 | Na–Sr | 3.68 | 1.7 | 5.35 | 1.68 | 6.74 |
| 1000 | Na–Sr | 3.73 | 1.5 | 5.25 | 1.63 | 6.52 |
| 1225 | Na–Sr | 3.78 | 1.5 | 5.35 | 1.65 | 6.60 |
| 300 | Na–Te | 3.28 | 6.3 | 4.90 | 4.08 | 8.17 |
| 525 | Na–Te | 3.28 | 5.0 | 4.90 | 4.08 | 8.17 |
| 750 | Na–Te | 3.23 | 4.1 | 4.90 | 4.08 | 8.17 |
| 1000 | Na–Te | 3.23 | 3.6 | 4.85 | 4.07 | 8.15 |
| 1225 | Na–Te | 3.18 | 3.3 | 4.85 | 4.06 | 8.13 |
| 525 | Sr–Sr | 4.58 | 6.7 | 5.50 | 5.67 | 5.67 |
| 750 | Sr–Sr | 4.62 | 6.1 | 5.55 | 5.67 | 5.67 |
| 1000 | Sr–Sr | 4.62 | 5.0 | 5.60 | 5.68 | 5.68 |
| 1225 | Sr–Sr | 4.62 | 4.6 | 5.60 | 5.65 | 5.65 |
| 300 | Sr–Te | 3.33 | 9.9 | 4.60 | 4.67 | 2.33 |
| 525 | Sr–Te | 3.28 | 7.4 | 4.65 | 4.67 | 2.33 |
| 750 | Sr–Te | 3.38 | 6.3 | 4.85 | 4.67 | 2.33 |
| 1000 | Sr–Te | 3.38 | 5.6 | 4.85 | 4.67 | 2.33 |
| 1225 | Sr–Te | 3.38 | 5.1 | 4.80 | 4.65 | 2.33 |
| 300 | Te–Te | 4.67 | 5.7 | 5.60 | 7.00 | 7.00 |
| 525 | Te–Te | 4.67 | 4.6 | 5.80 | 7.00 | 7.00 |
| 750 | Te–Te | 4.78 | 4.0 | 5.80 | 7.00 | 7.00 |
| 1000 | Te–Te | 4.78 | 3.7 | 5.85 | 7.01 | 7.01 |

### Vibrational spectra

Each element's spectrum is the power of the Fourier transform of its velocities, in overlapping windows of 4 ps, with the frequencies corrected for the time step. For comparison the 972 harmonic modes of the same box were found at 0 K by finite displacements, up to 10.6 THz, and none is imaginary beyond 0.3i THz. The difference between the two is from expansion and anharmonic motion.

The spectrum of F in 1/THz, smoothed by a Gaussian of σ = 0.15 THz, up to 12.1 THz and without the empty rows:

| THz | Harmonic | 300 K | 525 K | 750 K | 1000 K | 1225 K |
| --- | --- | --- | --- | --- | --- | --- |
| 0.12 | 0.002 | 0.000 | 0.000 | 0.000 | 0.000 | 0.001 |
| 0.38 | 0.000 | 0.001 | 0.001 | 0.002 | 0.002 | 0.002 |
| 0.62 | 0.001 | 0.003 | 0.003 | 0.005 | 0.006 | 0.008 |
| 0.88 | 0.004 | 0.007 | 0.006 | 0.009 | 0.012 | 0.015 |
| 1.12 | 0.008 | 0.013 | 0.012 | 0.015 | 0.020 | 0.024 |
| 1.38 | 0.016 | 0.021 | 0.020 | 0.022 | 0.029 | 0.031 |
| 1.62 | 0.019 | 0.025 | 0.027 | 0.028 | 0.033 | 0.036 |
| 1.88 | 0.021 | 0.027 | 0.030 | 0.031 | 0.035 | 0.040 |
| 2.12 | 0.024 | 0.028 | 0.031 | 0.035 | 0.038 | 0.043 |
| 2.38 | 0.028 | 0.028 | 0.033 | 0.038 | 0.040 | 0.044 |
| 2.62 | 0.030 | 0.030 | 0.034 | 0.040 | 0.043 | 0.050 |
| 2.88 | 0.028 | 0.035 | 0.038 | 0.045 | 0.050 | 0.059 |
| 3.12 | 0.039 | 0.045 | 0.050 | 0.052 | 0.062 | 0.067 |
| 3.38 | 0.057 | 0.054 | 0.059 | 0.063 | 0.075 | 0.080 |
| 3.62 | 0.057 | 0.063 | 0.067 | 0.075 | 0.089 | 0.097 |
| 3.88 | 0.059 | 0.075 | 0.079 | 0.085 | 0.101 | 0.115 |
| 4.12 | 0.063 | 0.083 | 0.089 | 0.097 | 0.112 | 0.132 |
| 4.38 | 0.065 | 0.087 | 0.094 | 0.113 | 0.126 | 0.147 |
| 4.62 | 0.081 | 0.092 | 0.102 | 0.130 | 0.149 | 0.167 |
| 4.88 | 0.081 | 0.109 | 0.123 | 0.153 | 0.174 | 0.188 |
| 5.12 | 0.112 | 0.135 | 0.150 | 0.175 | 0.192 | 0.197 |
| 5.38 | 0.140 | 0.157 | 0.167 | 0.187 | 0.197 | 0.192 |
| 5.62 | 0.148 | 0.169 | 0.175 | 0.194 | 0.198 | 0.185 |
| 5.88 | 0.163 | 0.167 | 0.174 | 0.200 | 0.200 | 0.182 |
| 6.12 | 0.181 | 0.168 | 0.183 | 0.209 | 0.197 | 0.179 |
| 6.38 | 0.129 | 0.202 | 0.213 | 0.210 | 0.186 | 0.168 |
| 6.62 | 0.150 | 0.251 | 0.230 | 0.202 | 0.175 | 0.154 |
| 6.88 | 0.290 | 0.266 | 0.223 | 0.191 | 0.162 | 0.149 |
| 7.12 | 0.330 | 0.246 | 0.207 | 0.180 | 0.147 | 0.141 |
| 7.38 | 0.334 | 0.215 | 0.195 | 0.166 | 0.135 | 0.126 |
| 7.62 | 0.240 | 0.180 | 0.184 | 0.147 | 0.123 | 0.113 |
| 7.88 | 0.183 | 0.157 | 0.163 | 0.130 | 0.109 | 0.102 |
| 8.12 | 0.152 | 0.153 | 0.137 | 0.113 | 0.097 | 0.091 |
| 8.38 | 0.171 | 0.140 | 0.113 | 0.093 | 0.088 | 0.080 |
| 8.62 | 0.171 | 0.111 | 0.093 | 0.078 | 0.076 | 0.070 |
| 8.88 | 0.092 | 0.084 | 0.079 | 0.065 | 0.064 | 0.061 |
| 9.12 | 0.062 | 0.068 | 0.066 | 0.055 | 0.054 | 0.051 |
| 9.38 | 0.066 | 0.054 | 0.053 | 0.048 | 0.045 | 0.043 |
| 9.62 | 0.072 | 0.040 | 0.044 | 0.040 | 0.038 | 0.038 |
| 9.88 | 0.044 | 0.034 | 0.038 | 0.033 | 0.033 | 0.033 |
| 10.12 | 0.017 | 0.033 | 0.030 | 0.027 | 0.029 | 0.029 |
| 10.38 | 0.016 | 0.027 | 0.022 | 0.024 | 0.025 | 0.026 |
| 10.62 | 0.044 | 0.017 | 0.017 | 0.020 | 0.021 | 0.022 |
| 10.88 | 0.008 | 0.011 | 0.015 | 0.017 | 0.019 | 0.020 |
| 11.12 | 0.000 | 0.009 | 0.013 | 0.015 | 0.017 | 0.017 |
| 11.38 | 0.000 | 0.008 | 0.012 | 0.013 | 0.015 | 0.015 |
| 11.62 | 0.000 | 0.007 | 0.011 | 0.012 | 0.013 | 0.014 |
| 11.88 | 0.000 | 0.007 | 0.010 | 0.010 | 0.012 | 0.012 |
| 12.12 | 0.000 | 0.006 | 0.009 | 0.009 | 0.010 | 0.011 |

The spectrum of Na in 1/THz, smoothed by a Gaussian of σ = 0.15 THz, up to 12.1 THz and without the empty rows:

| THz | Harmonic | 300 K | 525 K | 750 K | 1000 K | 1225 K |
| --- | --- | --- | --- | --- | --- | --- |
| 0.12 | 0.003 | 0.000 | 0.000 | 0.001 | 0.001 | 0.001 |
| 0.38 | 0.000 | 0.002 | 0.002 | 0.003 | 0.004 | 0.005 |
| 0.62 | 0.002 | 0.005 | 0.006 | 0.009 | 0.011 | 0.013 |
| 0.88 | 0.006 | 0.012 | 0.012 | 0.017 | 0.022 | 0.027 |
| 1.12 | 0.013 | 0.023 | 0.025 | 0.029 | 0.039 | 0.043 |
| 1.38 | 0.036 | 0.037 | 0.041 | 0.044 | 0.057 | 0.061 |
| 1.62 | 0.039 | 0.046 | 0.052 | 0.056 | 0.071 | 0.079 |
| 1.88 | 0.041 | 0.053 | 0.063 | 0.070 | 0.085 | 0.098 |
| 2.12 | 0.049 | 0.061 | 0.073 | 0.086 | 0.103 | 0.123 |
| 2.38 | 0.065 | 0.072 | 0.087 | 0.110 | 0.132 | 0.154 |
| 2.62 | 0.081 | 0.099 | 0.120 | 0.153 | 0.169 | 0.187 |
| 2.88 | 0.135 | 0.169 | 0.176 | 0.201 | 0.200 | 0.212 |
| 3.12 | 0.231 | 0.243 | 0.231 | 0.225 | 0.216 | 0.219 |
| 3.38 | 0.288 | 0.256 | 0.249 | 0.226 | 0.220 | 0.214 |
| 3.62 | 0.236 | 0.241 | 0.240 | 0.224 | 0.219 | 0.208 |
| 3.88 | 0.233 | 0.241 | 0.234 | 0.214 | 0.212 | 0.203 |
| 4.12 | 0.247 | 0.231 | 0.210 | 0.200 | 0.204 | 0.199 |
| 4.38 | 0.201 | 0.203 | 0.179 | 0.198 | 0.203 | 0.199 |
| 4.62 | 0.179 | 0.185 | 0.180 | 0.209 | 0.205 | 0.201 |
| 4.88 | 0.152 | 0.200 | 0.204 | 0.217 | 0.197 | 0.195 |
| 5.12 | 0.219 | 0.228 | 0.218 | 0.208 | 0.183 | 0.178 |
| 5.38 | 0.277 | 0.217 | 0.202 | 0.184 | 0.163 | 0.151 |
| 5.62 | 0.224 | 0.172 | 0.168 | 0.149 | 0.141 | 0.125 |
| 5.88 | 0.135 | 0.127 | 0.131 | 0.121 | 0.124 | 0.109 |
| 6.12 | 0.100 | 0.100 | 0.109 | 0.108 | 0.109 | 0.101 |
| 6.38 | 0.078 | 0.097 | 0.105 | 0.100 | 0.096 | 0.092 |
| 6.62 | 0.078 | 0.101 | 0.101 | 0.089 | 0.084 | 0.081 |
| 6.88 | 0.102 | 0.095 | 0.091 | 0.079 | 0.072 | 0.070 |
| 7.12 | 0.085 | 0.082 | 0.077 | 0.070 | 0.063 | 0.060 |
| 7.38 | 0.087 | 0.069 | 0.065 | 0.061 | 0.056 | 0.051 |
| 7.62 | 0.076 | 0.058 | 0.057 | 0.054 | 0.048 | 0.045 |
| 7.88 | 0.067 | 0.049 | 0.052 | 0.046 | 0.042 | 0.039 |
| 8.12 | 0.052 | 0.045 | 0.044 | 0.038 | 0.034 | 0.033 |
| 8.38 | 0.045 | 0.042 | 0.035 | 0.031 | 0.028 | 0.027 |
| 8.62 | 0.062 | 0.032 | 0.027 | 0.024 | 0.023 | 0.022 |
| 8.88 | 0.038 | 0.022 | 0.021 | 0.018 | 0.019 | 0.019 |
| 9.12 | 0.013 | 0.015 | 0.016 | 0.014 | 0.016 | 0.016 |
| 9.38 | 0.010 | 0.011 | 0.012 | 0.012 | 0.013 | 0.014 |
| 9.62 | 0.006 | 0.008 | 0.010 | 0.011 | 0.012 | 0.012 |
| 9.88 | 0.004 | 0.006 | 0.008 | 0.009 | 0.010 | 0.010 |
| 10.12 | 0.002 | 0.005 | 0.007 | 0.008 | 0.008 | 0.009 |
| 10.38 | 0.000 | 0.004 | 0.005 | 0.007 | 0.007 | 0.008 |
| 10.62 | 0.001 | 0.003 | 0.005 | 0.006 | 0.006 | 0.007 |
| 10.88 | 0.000 | 0.003 | 0.004 | 0.005 | 0.006 | 0.006 |
| 11.12 | 0.000 | 0.002 | 0.003 | 0.004 | 0.005 | 0.006 |
| 11.38 | 0.000 | 0.002 | 0.003 | 0.004 | 0.005 | 0.005 |
| 11.62 | 0.000 | 0.002 | 0.003 | 0.004 | 0.004 | 0.005 |
| 11.88 | 0.000 | 0.002 | 0.003 | 0.003 | 0.004 | 0.004 |
| 12.12 | 0.000 | 0.002 | 0.002 | 0.003 | 0.004 | 0.004 |

The spectrum of Sr in 1/THz, smoothed by a Gaussian of σ = 0.15 THz, up to 12.1 THz and without the empty rows:

| THz | Harmonic | 300 K | 525 K | 750 K | 1000 K | 1225 K |
| --- | --- | --- | --- | --- | --- | --- |
| 0.12 | 0.010 | 0.001 | 0.001 | 0.001 | 0.002 | 0.002 |
| 0.38 | 0.001 | 0.004 | 0.005 | 0.008 | 0.011 | 0.011 |
| 0.62 | 0.008 | 0.016 | 0.015 | 0.024 | 0.033 | 0.036 |
| 0.88 | 0.027 | 0.037 | 0.032 | 0.050 | 0.063 | 0.076 |
| 1.12 | 0.054 | 0.083 | 0.068 | 0.088 | 0.111 | 0.126 |
| 1.38 | 0.122 | 0.135 | 0.124 | 0.131 | 0.165 | 0.176 |
| 1.62 | 0.144 | 0.157 | 0.176 | 0.172 | 0.205 | 0.212 |
| 1.88 | 0.164 | 0.175 | 0.209 | 0.213 | 0.237 | 0.242 |
| 2.12 | 0.206 | 0.203 | 0.228 | 0.238 | 0.264 | 0.261 |
| 2.38 | 0.233 | 0.216 | 0.237 | 0.255 | 0.277 | 0.268 |
| 2.62 | 0.239 | 0.212 | 0.229 | 0.265 | 0.286 | 0.293 |
| 2.88 | 0.213 | 0.216 | 0.238 | 0.281 | 0.314 | 0.337 |
| 3.12 | 0.212 | 0.265 | 0.314 | 0.330 | 0.339 | 0.346 |
| 3.38 | 0.287 | 0.345 | 0.391 | 0.369 | 0.315 | 0.295 |
| 3.62 | 0.367 | 0.408 | 0.375 | 0.335 | 0.254 | 0.228 |
| 3.88 | 0.405 | 0.383 | 0.286 | 0.250 | 0.195 | 0.180 |
| 4.12 | 0.349 | 0.268 | 0.199 | 0.177 | 0.148 | 0.141 |
| 4.38 | 0.231 | 0.168 | 0.141 | 0.130 | 0.112 | 0.108 |
| 4.62 | 0.162 | 0.119 | 0.104 | 0.096 | 0.088 | 0.086 |
| 4.88 | 0.086 | 0.085 | 0.082 | 0.077 | 0.073 | 0.073 |
| 5.12 | 0.055 | 0.059 | 0.068 | 0.067 | 0.062 | 0.063 |
| 5.38 | 0.050 | 0.049 | 0.058 | 0.060 | 0.054 | 0.054 |
| 5.62 | 0.039 | 0.046 | 0.051 | 0.052 | 0.050 | 0.047 |
| 5.88 | 0.038 | 0.045 | 0.045 | 0.046 | 0.045 | 0.042 |
| 6.12 | 0.039 | 0.040 | 0.040 | 0.040 | 0.038 | 0.039 |
| 6.38 | 0.035 | 0.033 | 0.035 | 0.034 | 0.031 | 0.035 |
| 6.62 | 0.019 | 0.026 | 0.030 | 0.028 | 0.028 | 0.029 |
| 6.88 | 0.019 | 0.025 | 0.027 | 0.024 | 0.025 | 0.024 |
| 7.12 | 0.027 | 0.026 | 0.025 | 0.020 | 0.023 | 0.022 |
| 7.38 | 0.027 | 0.024 | 0.023 | 0.018 | 0.020 | 0.019 |
| 7.62 | 0.017 | 0.019 | 0.021 | 0.016 | 0.017 | 0.016 |
| 7.88 | 0.016 | 0.016 | 0.019 | 0.015 | 0.015 | 0.014 |
| 8.12 | 0.015 | 0.015 | 0.016 | 0.014 | 0.013 | 0.013 |
| 8.38 | 0.015 | 0.014 | 0.014 | 0.011 | 0.011 | 0.011 |
| 8.62 | 0.014 | 0.012 | 0.012 | 0.009 | 0.009 | 0.009 |
| 8.88 | 0.006 | 0.009 | 0.010 | 0.008 | 0.008 | 0.008 |
| 9.12 | 0.006 | 0.008 | 0.008 | 0.006 | 0.007 | 0.006 |
| 9.38 | 0.008 | 0.006 | 0.006 | 0.005 | 0.005 | 0.005 |
| 9.62 | 0.010 | 0.005 | 0.005 | 0.004 | 0.004 | 0.005 |
| 9.88 | 0.006 | 0.004 | 0.004 | 0.003 | 0.004 | 0.004 |
| 10.12 | 0.001 | 0.004 | 0.003 | 0.003 | 0.003 | 0.004 |
| 10.38 | 0.002 | 0.003 | 0.002 | 0.002 | 0.003 | 0.003 |
| 10.62 | 0.005 | 0.002 | 0.002 | 0.002 | 0.002 | 0.003 |
| 10.88 | 0.001 | 0.001 | 0.001 | 0.002 | 0.002 | 0.002 |
| 11.12 | 0.000 | 0.001 | 0.001 | 0.001 | 0.002 | 0.002 |
| 11.38 | 0.000 | 0.001 | 0.001 | 0.001 | 0.001 | 0.001 |
| 11.62 | 0.000 | 0.001 | 0.001 | 0.001 | 0.001 | 0.001 |
| 11.88 | 0.000 | 0.000 | 0.001 | 0.001 | 0.001 | 0.001 |
| 12.12 | 0.000 | 0.000 | 0.001 | 0.001 | 0.001 | 0.001 |

The spectrum of Te in 1/THz, smoothed by a Gaussian of σ = 0.15 THz, up to 12.1 THz and without the empty rows:

| THz | Harmonic | 300 K | 525 K | 750 K | 1000 K | 1225 K |
| --- | --- | --- | --- | --- | --- | --- |
| 0.12 | 0.015 | 0.001 | 0.001 | 0.002 | 0.003 | 0.004 |
| 0.38 | 0.001 | 0.007 | 0.007 | 0.012 | 0.017 | 0.018 |
| 0.62 | 0.012 | 0.025 | 0.022 | 0.038 | 0.051 | 0.060 |
| 0.88 | 0.043 | 0.057 | 0.049 | 0.078 | 0.105 | 0.131 |
| 1.12 | 0.075 | 0.122 | 0.109 | 0.149 | 0.210 | 0.237 |
| 1.38 | 0.168 | 0.227 | 0.232 | 0.269 | 0.353 | 0.370 |
| 1.62 | 0.282 | 0.354 | 0.380 | 0.400 | 0.447 | 0.457 |
| 1.88 | 0.436 | 0.461 | 0.480 | 0.488 | 0.495 | 0.506 |
| 2.12 | 0.513 | 0.519 | 0.542 | 0.552 | 0.527 | 0.521 |
| 2.38 | 0.580 | 0.547 | 0.571 | 0.559 | 0.479 | 0.446 |
| 2.62 | 0.601 | 0.479 | 0.477 | 0.432 | 0.354 | 0.322 |
| 2.88 | 0.352 | 0.322 | 0.306 | 0.269 | 0.240 | 0.223 |
| 3.12 | 0.207 | 0.212 | 0.208 | 0.183 | 0.168 | 0.160 |
| 3.38 | 0.175 | 0.165 | 0.165 | 0.145 | 0.121 | 0.112 |
| 3.62 | 0.144 | 0.138 | 0.122 | 0.103 | 0.085 | 0.079 |
| 3.88 | 0.120 | 0.106 | 0.080 | 0.065 | 0.062 | 0.061 |
| 4.12 | 0.094 | 0.069 | 0.053 | 0.046 | 0.048 | 0.048 |
| 4.38 | 0.052 | 0.044 | 0.037 | 0.036 | 0.037 | 0.038 |
| 4.62 | 0.038 | 0.030 | 0.026 | 0.028 | 0.029 | 0.031 |
| 4.88 | 0.019 | 0.020 | 0.020 | 0.022 | 0.024 | 0.026 |
| 5.12 | 0.010 | 0.014 | 0.016 | 0.018 | 0.020 | 0.021 |
| 5.38 | 0.007 | 0.011 | 0.013 | 0.015 | 0.017 | 0.018 |
| 5.62 | 0.005 | 0.009 | 0.011 | 0.012 | 0.015 | 0.015 |
| 5.88 | 0.004 | 0.008 | 0.009 | 0.011 | 0.013 | 0.013 |
| 6.12 | 0.004 | 0.006 | 0.008 | 0.010 | 0.011 | 0.012 |
| 6.38 | 0.003 | 0.006 | 0.007 | 0.008 | 0.009 | 0.010 |
| 6.62 | 0.002 | 0.006 | 0.007 | 0.007 | 0.008 | 0.008 |
| 6.88 | 0.003 | 0.005 | 0.006 | 0.006 | 0.007 | 0.007 |
| 7.12 | 0.004 | 0.005 | 0.005 | 0.005 | 0.006 | 0.006 |
| 7.38 | 0.003 | 0.004 | 0.005 | 0.005 | 0.005 | 0.005 |
| 7.62 | 0.002 | 0.003 | 0.004 | 0.004 | 0.004 | 0.004 |
| 7.88 | 0.002 | 0.003 | 0.003 | 0.003 | 0.004 | 0.004 |
| 8.12 | 0.002 | 0.002 | 0.003 | 0.003 | 0.003 | 0.003 |
| 8.38 | 0.002 | 0.002 | 0.002 | 0.002 | 0.002 | 0.003 |
| 8.62 | 0.002 | 0.002 | 0.002 | 0.002 | 0.002 | 0.002 |
| 8.88 | 0.001 | 0.001 | 0.001 | 0.001 | 0.002 | 0.002 |
| 9.12 | 0.001 | 0.001 | 0.001 | 0.001 | 0.001 | 0.001 |
| 9.38 | 0.000 | 0.001 | 0.001 | 0.001 | 0.001 | 0.001 |
| 9.62 | 0.000 | 0.000 | 0.001 | 0.001 | 0.001 | 0.001 |
| 9.88 | 0.000 | 0.000 | 0.001 | 0.001 | 0.001 | 0.001 |
| 10.12 | 0.000 | 0.000 | 0.000 | 0.000 | 0.001 | 0.001 |
| 10.38 | 0.000 | 0.000 | 0.000 | 0.000 | 0.001 | 0.001 |
| 10.62 | 0.000 | 0.000 | 0.000 | 0.000 | 0.000 | 0.001 |

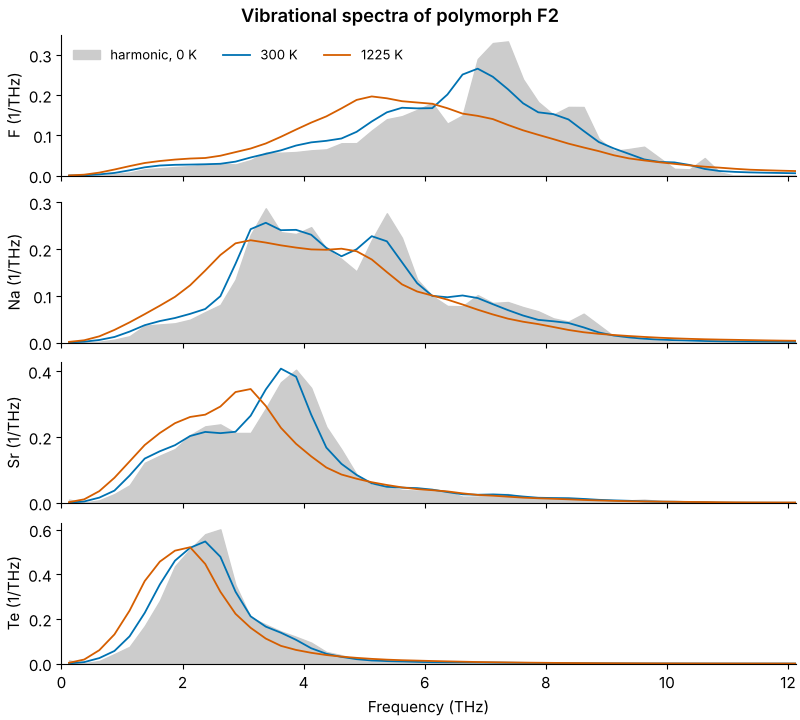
Each element's vibrational spectrum in polymorph F2, from its velocities at 300 and 1225 K, over the harmonic spectrum of the same box at 0 K (grey). Each curve has an area of 1.

Each element's mean frequency is the first moment of its spectrum before smoothing, from 0.2 THz to a quarter above the highest harmonic mode. Broad tails count in it, so it can rise while the peaks fall. The table has it in THz, with the error from the scatter between parts of the run, and its change from the harmonic one.

| Element | Harmonic | 300 K | 525 K | 750 K | 1000 K | 1225 K |
| --- | --- | --- | --- | --- | --- | --- |
| F | 6.68 | 6.49 ± 0.01 (−2.8%) | 6.42 ± 0.03 (−3.9%) | 6.22 ± 0.03 (−6.8%) | 6.08 ± 0.02 (−9.0%) | 5.95 ± 0.03 (−10.9%) |
| Na | 4.84 | 4.73 ± 0.01 (−2.3%) | 4.71 ± 0.01 (−2.7%) | 4.61 ± 0.02 (−4.7%) | 4.52 ± 0.01 (−6.5%) | 4.43 ± 0.02 (−8.4%) |
| Sr | 3.59 | 3.53 ± 0.02 (−1.6%) | 3.50 ± 0.01 (−2.6%) | 3.38 ± 0.03 (−5.7%) | 3.27 ± 0.02 (−8.9%) | 3.23 ± 0.02 (−10.0%) |
| Te | 2.54 | 2.49 ± 0.01 (−2.0%) | 2.48 ± 0.01 (−2.6%) | 2.41 ± 0.02 (−5.2%) | 2.34 ± 0.02 (−7.9%) | 2.31 ± 0.02 (−9.0%) |

## Ion migration in Na4SrTe2F2, polymorph F2

Barriers to a vacancy's hops by the climbing-image nudged elastic band, and its diffusion by molecular dynamics, in a learned interatomic potential that is given the cell's charge. It asks whether any ion moves easily enough to conduct. Only single vacancies are followed. Interstitials, the cost of making a vacancy, its trapping by dopants, grain boundaries and electronic conduction are left out, and the nuclei are classical. Runs with vacancies were made only for Na, which needn't be the most mobile ion. No barrier was checked in DFT.

Polymorph F2 has several orderings. Only F2-1 was run, and it stands for orderings that have 100% of the weight at 300 K. No run is long enough for the orderings to come to equilibrium, so each keeps the one that it began with unless atoms are seen to move.

### The cell

The hops below are between the numbered atoms of the cell as the potential relaxed it.

Relaxed again in the learned potential, the cell has 54 atoms, with a = 4.634, b = 13.897 and c = 19.074 Å, α = 102.8°, β = 90.0° and γ = 90.0°. Its volume is 22.182 Å³ per atom, 0.2% less than in r²SCAN+rVV10. This is the smallest cell with its shortest edges, and all directions below refer to it.

(This table is printed above, under “Molecular dynamics of Na4SrTe2F2, polymorph F2”.)

### Hops of an Na vacancy

Taking out one Na ion leaves a cell of charge -1, by the nominal charges, and that was given to the potential. The box was 3×1×1 cells, with 162 sites and a width of 13.6 Å. All energies are differences at one charge. In Pm the cell's 24 Na sites are of 24 kinds, with 198 distinct hops of up to 6.5 Å. The shortest, and any others needed to join the sites, were calculated, 49 in all. A longer hop, or a way through another element's sites, can be easier, so the barriers below are upper bounds in that respect.

For each hop both ends were relaxed, and a band of seven images between them was relaxed with its highest image climbing to the saddle, until no nudged force was over 0.03 eV/Å. Each band follows, with the moving ion's fractional coordinates. Energies are measured from the lowest point of all the bands, which is the vacancy's lowest form and can lie between two sites. A band can settle on a ridge or fail to converge, so those that failed, and those within 0.25 eV of the highest crossing, were tried twice more from other starts. The lowest is kept.

Hop 1 takes the ion from the site of atom 31 in cell [−1 0 0] to that of atom 22. At the highest image its neighbours are F at 2.15, F at 2.21, F at 2.97, Te at 3.19, Na at 3.24, Na at 3.32 Å. The tries that converged had saddles at 0.246, 0.249 and 0.248 eV.

| Path (Å) | x | y | z | Energy (eV) |
| --- | --- | --- | --- | --- |
| 0.00 | -0.399 | 0.206 | 0.991 | 0.217 |
| 0.32 | -0.391 | 0.209 | 0.988 | 0.232 |
| 0.65 | -0.377 | 0.216 | 0.985 | 0.246 |
| 1.12 | -0.328 | 0.232 | 0.981 | 0.228 |
| 1.58 | -0.269 | 0.249 | 0.978 | 0.212 |
| 2.03 | -0.208 | 0.267 | 0.977 | 0.197 |
| 2.46 | -0.150 | 0.285 | 0.977 | 0.179 |
| 2.87 | -0.101 | 0.300 | 0.976 | 0.159 |
| 3.30 | -0.059 | 0.312 | 0.976 | 0.153 |

Hop 2 takes the ion from the site of atom 15 in cell [−1 0 −1] to that of atom 13. At the highest image its neighbours are F at 2.10, F at 2.17, F at 3.01, Na at 3.25, Te at 3.26, F at 3.40 Å. The tries that converged had saddles at 0.108, 0.109 and 0.108 eV.

| Path (Å) | x | y | z | Energy (eV) |
| --- | --- | --- | --- | --- |
| 0.00 | -0.440 | 0.796 | -0.050 | 0.107 |
| 0.36 | -0.396 | 0.793 | -0.042 | 0.108 |
| 0.70 | -0.349 | 0.788 | -0.034 | 0.104 |
| 1.04 | -0.299 | 0.779 | -0.027 | 0.095 |
| 1.39 | -0.246 | 0.767 | -0.022 | 0.083 |
| 1.74 | -0.192 | 0.754 | -0.016 | 0.061 |
| 2.10 | -0.140 | 0.744 | -0.010 | 0.034 |
| 2.47 | -0.090 | 0.735 | -0.004 | 0.008 |
| 2.85 | -0.046 | 0.729 | 0.001 | 0.000 |

Hop 3 takes the ion from the site of atom 35 in cell [−1 0 0] to that of atom 13. At the highest image its neighbours are F at 2.12, Te at 2.85, F at 2.99, Te at 2.99, Na at 3.12, F at 3.21 Å. The tries that converged had saddles at 0.684, 0.683 and 0.682 eV.

| Path (Å) | x | y | z | Energy (eV) |
| --- | --- | --- | --- | --- |
| 0.00 | -0.465 | 0.743 | 0.122 | 0.110 |
| 0.41 | -0.426 | 0.742 | 0.116 | 0.135 |
| 0.81 | -0.368 | 0.740 | 0.105 | 0.247 |
| 1.21 | -0.308 | 0.737 | 0.092 | 0.402 |
| 1.60 | -0.248 | 0.733 | 0.079 | 0.550 |
| 2.00 | -0.190 | 0.730 | 0.065 | 0.653 |
| 2.40 | -0.135 | 0.728 | 0.051 | 0.682 |
| 2.79 | -0.086 | 0.727 | 0.037 | 0.667 |
| 3.19 | -0.041 | 0.725 | 0.025 | 0.652 |

Hop 4 takes the ion from the site of atom 18 in cell [−1 0 0] to that of atom 14. At the highest image its neighbours are F at 2.12, Te at 2.89, Te at 2.90, Na at 3.05, Na at 3.07, Na at 3.43 Å. The tries that converged had saddles at 0.712, 0.711 and 0.711 eV.

| Path (Å) | x | y | z | Energy (eV) |
| --- | --- | --- | --- | --- |
| 0.00 | -0.459 | 0.146 | 0.381 | 0.370 |
| 0.33 | -0.416 | 0.148 | 0.387 | 0.390 |
| 0.66 | -0.365 | 0.151 | 0.396 | 0.476 |
| 0.98 | -0.315 | 0.154 | 0.406 | 0.580 |
| 1.31 | -0.265 | 0.158 | 0.417 | 0.664 |
| 1.64 | -0.214 | 0.161 | 0.429 | 0.711 |
| 2.13 | -0.145 | 0.167 | 0.448 | 0.661 |
| 2.64 | -0.079 | 0.173 | 0.467 | 0.533 |
| 3.15 | -0.024 | 0.178 | 0.485 | 0.462 |

Hop 5 takes the ion from the site of atom 35 in cell [0 0 0] to that of atom 33. At the highest image its neighbours are F at 2.12, Te at 2.88, Te at 2.88, Na at 3.05, Na at 3.05, Na at 3.36 Å. The tries that converged had saddles at 0.945, 0.945 and 0.946 eV.

| Path (Å) | x | y | z | Energy (eV) |
| --- | --- | --- | --- | --- |
| 0.00 | 0.500 | 0.763 | 0.131 | 0.607 |
| 0.40 | 0.500 | 0.781 | 0.136 | 0.640 |
| 0.80 | 0.500 | 0.805 | 0.147 | 0.755 |
| 1.20 | 0.500 | 0.828 | 0.161 | 0.881 |
| 1.61 | 0.500 | 0.852 | 0.176 | 0.945 |
| 2.01 | 0.500 | 0.875 | 0.192 | 0.908 |
| 2.43 | 0.500 | 0.896 | 0.209 | 0.811 |
| 2.84 | 0.500 | 0.916 | 0.226 | 0.696 |
| 3.26 | 0.500 | 0.930 | 0.242 | 0.651 |

Hop 6 takes the ion from the site of atom 25 in cell [0 0 0] to that of atom 19. At the highest image its neighbours are F at 2.13, Te at 2.89, Te at 2.89, Na at 3.04, Na at 3.04, Na at 3.35 Å. The tries that converged had saddles at 1.048, 1.049 and 1.047 eV.

| Path (Å) | x | y | z | Energy (eV) |
| --- | --- | --- | --- | --- |
| 0.00 | 0.500 | 0.275 | 0.242 | 0.735 |
| 0.51 | 0.499 | 0.277 | 0.235 | 0.758 |
| 1.02 | 0.499 | 0.283 | 0.220 | 0.843 |
| 1.55 | 0.499 | 0.295 | 0.200 | 0.980 |
| 2.09 | 0.499 | 0.311 | 0.178 | 1.047 |
| 2.50 | 0.499 | 0.326 | 0.163 | 0.976 |
| 2.93 | 0.499 | 0.342 | 0.147 | 0.815 |
| 3.37 | 0.499 | 0.360 | 0.134 | 0.648 |
| 3.83 | 0.500 | 0.379 | 0.127 | 0.601 |

Hop 7 takes the ion from the site of atom 34 in cell [0 0 0] to that of atom 20. At the highest image its neighbours are F at 2.10, Te at 2.91, Te at 2.91, Na at 3.03, Na at 3.03, Na at 3.50 Å. The tries that converged had saddles at 0.874, 0.874 and 0.875 eV.

| Path (Å) | x | y | z | Energy (eV) |
| --- | --- | --- | --- | --- |
| 0.00 | 0.500 | 0.471 | 0.381 | 0.541 |
| 0.34 | 0.500 | 0.461 | 0.387 | 0.559 |
| 0.68 | 0.500 | 0.447 | 0.396 | 0.634 |
| 1.04 | 0.500 | 0.431 | 0.407 | 0.739 |
| 1.40 | 0.500 | 0.416 | 0.419 | 0.827 |
| 1.77 | 0.500 | 0.401 | 0.432 | 0.874 |
| 2.27 | 0.500 | 0.384 | 0.451 | 0.823 |
| 2.77 | 0.500 | 0.370 | 0.471 | 0.705 |
| 3.28 | 0.500 | 0.359 | 0.488 | 0.647 |

Hop 8 takes the ion from the site of atom 36 in cell [−1 0 0] to that of atom 30. At the highest image its neighbours are F at 2.08, Te at 2.87, Te at 2.93, Na at 3.03, Na at 3.16, Na at 3.41 Å. The tries that converged had saddles at 1.104, 1.103 and 1.104 eV.

| Path (Å) | x | y | z | Energy (eV) |
| --- | --- | --- | --- | --- |
| 0.00 | -0.467 | 0.678 | 0.502 | 0.727 |
| 0.34 | -0.426 | 0.670 | 0.502 | 0.753 |
| 0.69 | -0.375 | 0.657 | 0.501 | 0.846 |
| 1.03 | -0.323 | 0.643 | 0.500 | 0.963 |
| 1.36 | -0.271 | 0.628 | 0.500 | 1.057 |
| 1.70 | -0.220 | 0.612 | 0.500 | 1.103 |
| 2.24 | -0.144 | 0.585 | 0.500 | 1.022 |
| 2.79 | -0.075 | 0.557 | 0.500 | 0.855 |
| 3.35 | -0.019 | 0.531 | 0.501 | 0.762 |

Hop 9 takes the ion from the site of atom 27 in cell [0 0 0] to that of atom 25. At the highest image its neighbours are F at 2.11, Te at 2.89, Te at 2.89, Na at 3.02, Na at 3.02, Na at 3.29 Å. The tries that converged had saddles at 1.086, 1.086 and 1.087 eV.

| Path (Å) | x | y | z | Energy (eV) |
| --- | --- | --- | --- | --- |
| 0.00 | 0.500 | 0.083 | 0.132 | 0.601 |
| 0.36 | 0.500 | 0.097 | 0.135 | 0.613 |
| 0.73 | 0.500 | 0.119 | 0.142 | 0.696 |
| 1.12 | 0.500 | 0.143 | 0.154 | 0.863 |
| 1.52 | 0.500 | 0.167 | 0.168 | 1.020 |
| 1.92 | 0.500 | 0.190 | 0.182 | 1.086 |
| 2.48 | 0.500 | 0.221 | 0.204 | 1.016 |
| 3.03 | 0.500 | 0.248 | 0.225 | 0.882 |
| 3.58 | 0.500 | 0.261 | 0.238 | 0.835 |

Hop 10 takes the ion from the site of atom 36 in cell [−1 0 0] to that of atom 23. At the highest image its neighbours are F at 2.08, Te at 2.86, Te at 2.94, Na at 3.01, Na at 3.19, Na at 3.42 Å. The tries that converged had saddles at 1.102, 1.102 and 1.102 eV.

| Path (Å) | x | y | z | Energy (eV) |
| --- | --- | --- | --- | --- |
| 0.00 | -0.467 | 0.688 | 0.502 | 0.718 |
| 0.58 | -0.384 | 0.705 | 0.501 | 0.817 |
| 1.14 | -0.298 | 0.728 | 0.500 | 1.010 |
| 1.69 | -0.214 | 0.754 | 0.500 | 1.102 |
| 2.04 | -0.166 | 0.771 | 0.500 | 1.060 |
| 2.38 | -0.121 | 0.789 | 0.500 | 0.973 |
| 2.71 | -0.079 | 0.806 | 0.500 | 0.868 |
| 3.05 | -0.042 | 0.822 | 0.501 | 0.786 |
| 3.38 | -0.017 | 0.835 | 0.502 | 0.762 |

Hop 11 takes the ion from the site of atom 28 in cell [0 1 0] to that of atom 26. At the highest image its neighbours are F at 2.10, Te at 2.90, Te at 2.91, Na at 3.03, Na at 3.03, Na at 3.50 Å. The tries that converged had saddles at 0.880, 0.880 and 0.880 eV.

| Path (Å) | x | y | z | Energy (eV) |
| --- | --- | --- | --- | --- |
| 0.00 | 0.500 | 0.999 | 0.490 | 0.643 |
| 0.35 | 0.501 | 0.986 | 0.478 | 0.671 |
| 0.72 | 0.501 | 0.968 | 0.464 | 0.755 |
| 1.09 | 0.501 | 0.948 | 0.449 | 0.840 |
| 1.46 | 0.501 | 0.926 | 0.435 | 0.880 |
| 1.90 | 0.501 | 0.899 | 0.419 | 0.829 |
| 2.35 | 0.501 | 0.871 | 0.405 | 0.712 |
| 2.79 | 0.501 | 0.844 | 0.392 | 0.584 |
| 3.25 | 0.501 | 0.821 | 0.382 | 0.536 |

Hop 12 takes the ion from the site of atom 33 in cell [0 −1 0] to that of atom 27. At the highest image its neighbours are F at 2.11, Te at 2.88, Te at 2.88, Na at 3.02, Na at 3.03, Na at 3.28 Å. The tries that converged had saddles at 1.075, 1.076 and 1.076 eV.

| Path (Å) | x | y | z | Energy (eV) |
| --- | --- | --- | --- | --- |
| 0.00 | 0.500 | -0.055 | 0.242 | 0.833 |
| 0.51 | 0.500 | -0.048 | 0.223 | 0.893 |
| 1.01 | 0.500 | -0.036 | 0.203 | 1.018 |
| 1.49 | 0.500 | -0.021 | 0.183 | 1.075 |
| 1.91 | 0.500 | -0.006 | 0.167 | 1.010 |
| 2.32 | 0.500 | 0.009 | 0.153 | 0.856 |
| 2.71 | 0.500 | 0.026 | 0.141 | 0.693 |
| 3.10 | 0.500 | 0.044 | 0.134 | 0.616 |
| 3.49 | 0.500 | 0.053 | 0.132 | 0.606 |

Hop 13 takes the ion from the site of atom 27 in cell [−1 0 0] to that of atom 24. At the highest image its neighbours are F at 2.10, Te at 2.87, Te at 2.88, Na at 2.99, Na at 3.01, Na at 3.43 Å. The tries that converged had saddles at 1.153, 1.154 and 1.153 eV.

| Path (Å) | x | y | z | Energy (eV) |
| --- | --- | --- | --- | --- |
| 0.00 | -0.470 | 0.069 | 0.132 | 0.639 |
| 0.39 | -0.434 | 0.070 | 0.136 | 0.658 |
| 0.77 | -0.375 | 0.073 | 0.144 | 0.765 |
| 1.15 | -0.317 | 0.078 | 0.155 | 0.939 |
| 1.52 | -0.260 | 0.082 | 0.168 | 1.087 |
| 1.90 | -0.204 | 0.087 | 0.181 | 1.153 |
| 2.42 | -0.132 | 0.093 | 0.202 | 1.079 |
| 2.96 | -0.066 | 0.100 | 0.222 | 0.915 |
| 3.52 | -0.020 | 0.105 | 0.242 | 0.833 |

Hop 14 takes the ion from the site of atom 28 in cell [−1 1 0] to that of atom 23. At the highest image its neighbours are F at 2.07, Te at 2.89, Te at 2.93, Na at 3.04, Na at 3.24, Na at 3.51 Å. The tries that converged had saddles at 0.965, 0.965 and 0.966 eV.

| Path (Å) | x | y | z | Energy (eV) |
| --- | --- | --- | --- | --- |
| 0.00 | -0.463 | 1.001 | 0.499 | 0.718 |
| 0.53 | -0.387 | 0.985 | 0.501 | 0.789 |
| 1.05 | -0.306 | 0.964 | 0.502 | 0.914 |
| 1.56 | -0.229 | 0.941 | 0.502 | 0.965 |
| 1.90 | -0.179 | 0.924 | 0.503 | 0.913 |
| 2.24 | -0.134 | 0.906 | 0.503 | 0.810 |
| 2.59 | -0.090 | 0.888 | 0.503 | 0.682 |
| 2.96 | -0.049 | 0.871 | 0.503 | 0.572 |
| 3.33 | -0.019 | 0.856 | 0.503 | 0.535 |

Hop 15 takes the ion from the site of atom 33 in cell [0 −1 0] to that of atom 18. At the highest image its neighbours are F at 2.09, Te at 2.89, Te at 2.89, Na at 3.04, Na at 3.04, Na at 3.42 Å. The tries that converged had saddles at 0.833, 0.834 and 0.834 eV.

| Path (Å) | x | y | z | Energy (eV) |
| --- | --- | --- | --- | --- |
| 0.00 | 0.500 | -0.050 | 0.260 | 0.462 |
| 0.45 | 0.500 | -0.034 | 0.276 | 0.507 |
| 0.90 | 0.500 | -0.011 | 0.293 | 0.649 |
| 1.35 | 0.500 | 0.013 | 0.311 | 0.781 |
| 1.80 | 0.500 | 0.040 | 0.327 | 0.833 |
| 2.17 | 0.500 | 0.063 | 0.340 | 0.795 |
| 2.54 | 0.500 | 0.087 | 0.351 | 0.715 |
| 2.92 | 0.500 | 0.110 | 0.361 | 0.634 |
| 3.28 | 0.500 | 0.128 | 0.368 | 0.606 |

Hop 16 takes the ion from the site of atom 30 in cell [0 0 0] to that of atom 20. At the highest image its neighbours are F at 2.07, Te at 2.88, Te at 2.91, Na at 3.01, Na at 3.22, Na at 3.53 Å. The tries that converged had saddles at 0.987, 0.987 and 0.986 eV.

| Path (Å) | x | y | z | Energy (eV) |
| --- | --- | --- | --- | --- |
| 0.00 | 0.019 | 0.510 | 0.501 | 0.541 |
| 0.37 | 0.051 | 0.495 | 0.501 | 0.582 |
| 0.73 | 0.093 | 0.476 | 0.500 | 0.701 |
| 1.10 | 0.139 | 0.457 | 0.500 | 0.842 |
| 1.46 | 0.188 | 0.438 | 0.500 | 0.948 |
| 1.81 | 0.239 | 0.421 | 0.499 | 0.986 |
| 2.32 | 0.318 | 0.398 | 0.499 | 0.916 |
| 2.82 | 0.396 | 0.378 | 0.498 | 0.789 |
| 3.30 | 0.466 | 0.362 | 0.498 | 0.728 |

Hop 17 takes the ion from the site of atom 25 in cell [−1 0 0] to that of atom 24. At the highest image its neighbours are F at 2.10, Te at 2.89, Te at 2.90, Na at 2.99, Na at 3.04, Na at 3.44 Å. The tries that converged had saddles at 0.972, 0.972 and 0.972 eV.

| Path (Å) | x | y | z | Energy (eV) |
| --- | --- | --- | --- | --- |
| 0.00 | -0.460 | 0.265 | 0.248 | 0.640 |
| 0.56 | -0.376 | 0.249 | 0.248 | 0.727 |
| 1.12 | -0.289 | 0.227 | 0.248 | 0.895 |
| 1.66 | -0.207 | 0.202 | 0.248 | 0.972 |
| 1.98 | -0.161 | 0.185 | 0.248 | 0.930 |
| 2.30 | -0.119 | 0.168 | 0.248 | 0.844 |
| 2.63 | -0.079 | 0.151 | 0.248 | 0.731 |
| 2.97 | -0.042 | 0.133 | 0.249 | 0.632 |
| 3.33 | -0.018 | 0.118 | 0.249 | 0.601 |

Hop 18 takes the ion from the site of atom 35 in cell [−1 0 0] to that of atom 32. At the highest image its neighbours are F at 2.10, Te at 2.90, Te at 2.93, Na at 3.00, Na at 3.04, Na at 3.28 Å. The tries that converged had saddles at 1.008, 1.008 and 1.008 eV.

| Path (Å) | x | y | z | Energy (eV) |
| --- | --- | --- | --- | --- |
| 0.00 | -0.470 | 0.744 | 0.131 | 0.592 |
| 0.44 | -0.410 | 0.741 | 0.137 | 0.634 |
| 0.87 | -0.342 | 0.742 | 0.148 | 0.785 |
| 1.30 | -0.277 | 0.744 | 0.162 | 0.942 |
| 1.73 | -0.213 | 0.748 | 0.178 | 1.008 |
| 2.17 | -0.151 | 0.752 | 0.194 | 0.947 |
| 2.62 | -0.094 | 0.757 | 0.211 | 0.814 |
| 3.06 | -0.047 | 0.763 | 0.228 | 0.687 |
| 3.49 | -0.019 | 0.769 | 0.241 | 0.652 |

Hop 19 takes the ion from the site of atom 25 in cell [−1 0 0] to that of atom 16. At the highest image its neighbours are F at 2.11, Te at 2.90, Te at 2.91, Na at 3.00, Na at 3.06, Na at 3.42 Å. The tries that converged had saddles at 0.931, 0.930 and 0.931 eV.

| Path (Å) | x | y | z | Energy (eV) |
| --- | --- | --- | --- | --- |
| 0.00 | -0.464 | 0.278 | 0.248 | 0.584 |
| 0.42 | -0.406 | 0.288 | 0.248 | 0.630 |
| 0.83 | -0.342 | 0.303 | 0.248 | 0.754 |
| 1.24 | -0.277 | 0.321 | 0.248 | 0.874 |
| 1.66 | -0.214 | 0.340 | 0.248 | 0.930 |
| 2.08 | -0.155 | 0.361 | 0.248 | 0.883 |
| 2.51 | -0.100 | 0.384 | 0.248 | 0.768 |
| 2.93 | -0.051 | 0.406 | 0.248 | 0.645 |
| 3.35 | -0.020 | 0.425 | 0.247 | 0.602 |

Hop 20 takes the ion from the site of atom 24 in cell [0 0 0] to that of atom 18. At the highest image its neighbours are F at 2.08, Te at 2.89, Te at 2.90, Na at 3.00, Na at 3.03, Na at 3.33 Å. The tries that converged had saddles at 0.900, 0.900 and 0.900 eV.

| Path (Å) | x | y | z | Energy (eV) |
| --- | --- | --- | --- | --- |
| 0.00 | 0.019 | 0.109 | 0.258 | 0.462 |
| 0.44 | 0.052 | 0.113 | 0.273 | 0.513 |
| 0.90 | 0.104 | 0.118 | 0.291 | 0.674 |
| 1.37 | 0.165 | 0.124 | 0.309 | 0.836 |
| 1.83 | 0.231 | 0.130 | 0.326 | 0.900 |
| 2.21 | 0.290 | 0.134 | 0.339 | 0.860 |
| 2.58 | 0.351 | 0.137 | 0.350 | 0.771 |
| 2.97 | 0.412 | 0.141 | 0.361 | 0.675 |
| 3.37 | 0.463 | 0.143 | 0.369 | 0.639 |

Hop 21 takes the ion from the site of atom 36 in cell [0 0 0] to that of atom 26. At the highest image its neighbours are F at 2.12, Te at 2.91, Te at 2.91, Na at 3.03, Na at 3.03, Na at 3.45 Å. The tries that converged had saddles at 1.036, 1.037 and 1.037 eV.

| Path (Å) | x | y | z | Energy (eV) |
| --- | --- | --- | --- | --- |
| 0.00 | 0.500 | 0.686 | 0.495 | 0.643 |
| 0.34 | 0.500 | 0.689 | 0.486 | 0.658 |
| 0.69 | 0.500 | 0.696 | 0.472 | 0.743 |
| 1.05 | 0.500 | 0.707 | 0.458 | 0.873 |
| 1.43 | 0.500 | 0.719 | 0.444 | 0.985 |
| 1.81 | 0.500 | 0.733 | 0.429 | 1.036 |
| 2.35 | 0.500 | 0.755 | 0.411 | 0.965 |
| 2.89 | 0.500 | 0.777 | 0.394 | 0.829 |
| 3.42 | 0.500 | 0.797 | 0.381 | 0.762 |

Hop 22 takes the ion from the site of atom 19 in cell [−1 0 0] to that of atom 16. At the highest image its neighbours are F at 2.13, Te at 2.90, Te at 2.91, Na at 3.06, Na at 3.06, Na at 3.39 Å. The tries that converged had saddles at 0.997, 0.996 and 0.997 eV.

| Path (Å) | x | y | z | Energy (eV) |
| --- | --- | --- | --- | --- |
| 0.00 | -0.457 | 0.395 | 0.127 | 0.584 |
| 0.51 | -0.405 | 0.400 | 0.131 | 0.614 |
| 1.02 | -0.327 | 0.405 | 0.142 | 0.750 |
| 1.52 | -0.253 | 0.411 | 0.159 | 0.927 |
| 2.02 | -0.182 | 0.417 | 0.177 | 0.996 |
| 2.41 | -0.129 | 0.422 | 0.193 | 0.950 |
| 2.80 | -0.082 | 0.427 | 0.208 | 0.858 |
| 3.19 | -0.042 | 0.432 | 0.224 | 0.766 |
| 3.58 | -0.019 | 0.435 | 0.237 | 0.736 |

Hop 23 takes the ion from the site of atom 32 in cell [0 0 0] to that of atom 17. At the highest image its neighbours are F at 2.11, Te at 2.90, Te at 2.92, Na at 3.02, Na at 3.06, Na at 3.46 Å. The tries that converged had saddles at 0.920, 0.920 and 0.920 eV.

| Path (Å) | x | y | z | Energy (eV) |
| --- | --- | --- | --- | --- |
| 0.00 | 0.019 | 0.761 | 0.249 | 0.601 |
| 0.43 | 0.052 | 0.739 | 0.247 | 0.649 |
| 0.86 | 0.101 | 0.716 | 0.245 | 0.771 |
| 1.27 | 0.155 | 0.694 | 0.245 | 0.875 |
| 1.67 | 0.211 | 0.674 | 0.245 | 0.920 |
| 2.09 | 0.276 | 0.654 | 0.244 | 0.863 |
| 2.51 | 0.341 | 0.636 | 0.245 | 0.748 |
| 2.91 | 0.405 | 0.621 | 0.245 | 0.632 |
| 3.31 | 0.466 | 0.611 | 0.245 | 0.592 |

Hop 24 takes the ion from the site of atom 17 in cell [−1 0 0] to that of atom 16. At the highest image its neighbours are F at 2.11, Te at 2.91, Te at 2.91, Na at 3.05, Na at 3.07, Na at 3.46 Å. The tries that converged had saddles at 0.915, 0.915 and 0.914 eV.

| Path (Å) | x | y | z | Energy (eV) |
| --- | --- | --- | --- | --- |
| 0.00 | -0.462 | 0.598 | 0.246 | 0.585 |
| 0.40 | -0.411 | 0.588 | 0.245 | 0.622 |
| 0.81 | -0.347 | 0.573 | 0.244 | 0.735 |
| 1.23 | -0.281 | 0.555 | 0.244 | 0.854 |
| 1.67 | -0.215 | 0.535 | 0.244 | 0.914 |
| 2.07 | -0.157 | 0.515 | 0.244 | 0.871 |
| 2.49 | -0.102 | 0.493 | 0.245 | 0.767 |
| 2.92 | -0.053 | 0.470 | 0.245 | 0.646 |
| 3.36 | -0.021 | 0.450 | 0.246 | 0.602 |

Hop 25 takes the ion from the site of atom 32 in cell [0 0 0] to that of atom 26. At the highest image its neighbours are F at 2.10, Te at 2.87, Te at 2.89, Na at 3.02, Na at 3.06, Na at 3.47 Å. The tries that converged had saddles at 0.959, 0.960 and 0.962 eV.

| Path (Å) | x | y | z | Energy (eV) |
| --- | --- | --- | --- | --- |
| 0.00 | 0.021 | 0.776 | 0.259 | 0.642 |
| 0.43 | 0.055 | 0.782 | 0.274 | 0.691 |
| 0.85 | 0.104 | 0.786 | 0.291 | 0.816 |
| 1.26 | 0.159 | 0.790 | 0.307 | 0.921 |
| 1.67 | 0.216 | 0.794 | 0.322 | 0.959 |
| 2.10 | 0.283 | 0.798 | 0.337 | 0.889 |
| 2.52 | 0.350 | 0.801 | 0.350 | 0.761 |
| 2.94 | 0.413 | 0.804 | 0.362 | 0.635 |
| 3.35 | 0.469 | 0.805 | 0.370 | 0.592 |

Hop 26 takes the ion from the site of atom 33 in cell [−1 −1 0] to that of atom 24. At the highest image its neighbours are F at 2.10, Te at 2.88, Te at 2.89, Na at 2.99, Na at 3.01, Na at 3.46 Å. The tries that converged had saddles at 1.011, 1.011 and 1.011 eV.

| Path (Å) | x | y | z | Energy (eV) |
| --- | --- | --- | --- | --- |
| 0.00 | -0.468 | -0.053 | 0.251 | 0.639 |
| 0.41 | -0.411 | -0.044 | 0.251 | 0.682 |
| 0.82 | -0.346 | -0.029 | 0.251 | 0.810 |
| 1.24 | -0.280 | -0.011 | 0.251 | 0.944 |
| 1.67 | -0.214 | 0.009 | 0.251 | 1.011 |
| 2.10 | -0.153 | 0.031 | 0.251 | 0.955 |
| 2.54 | -0.097 | 0.054 | 0.251 | 0.812 |
| 2.99 | -0.048 | 0.077 | 0.251 | 0.658 |
| 3.44 | -0.017 | 0.097 | 0.250 | 0.606 |

Hop 27 takes the ion from the site of atom 34 in cell [0 0 0] to that of atom 17. At the highest image its neighbours are F at 2.10, Te at 2.88, Te at 2.88, Na at 3.04, Na at 3.04, Na at 3.42 Å. The tries that converged had saddles at 0.955, 0.955 and 0.956 eV.

| Path (Å) | x | y | z | Energy (eV) |
| --- | --- | --- | --- | --- |
| 0.00 | 0.499 | 0.490 | 0.368 | 0.602 |
| 0.44 | 0.500 | 0.507 | 0.359 | 0.656 |
| 0.87 | 0.500 | 0.524 | 0.346 | 0.784 |
| 1.29 | 0.500 | 0.542 | 0.333 | 0.898 |
| 1.70 | 0.500 | 0.558 | 0.318 | 0.955 |
| 2.12 | 0.500 | 0.573 | 0.302 | 0.908 |
| 2.53 | 0.500 | 0.586 | 0.286 | 0.798 |
| 2.94 | 0.500 | 0.596 | 0.270 | 0.685 |
| 3.34 | 0.500 | 0.600 | 0.255 | 0.648 |

Hop 28 takes the ion from the site of atom 33 in cell [−1 0 0] to that of atom 32. At the highest image its neighbours are F at 2.10, Te at 2.88, Te at 2.89, Na at 2.99, Na at 3.03, Na at 3.47 Å. The tries that converged had saddles at 0.971, 0.971 and 0.971 eV.

| Path (Å) | x | y | z | Energy (eV) |
| --- | --- | --- | --- | --- |
| 0.00 | -0.467 | 0.934 | 0.251 | 0.590 |
| 0.43 | -0.408 | 0.923 | 0.252 | 0.642 |
| 0.85 | -0.342 | 0.907 | 0.252 | 0.780 |
| 1.26 | -0.277 | 0.890 | 0.252 | 0.908 |
| 1.67 | -0.215 | 0.870 | 0.252 | 0.971 |
| 2.09 | -0.155 | 0.849 | 0.252 | 0.919 |
| 2.52 | -0.100 | 0.827 | 0.252 | 0.793 |
| 2.94 | -0.051 | 0.805 | 0.252 | 0.657 |
| 3.37 | -0.019 | 0.784 | 0.250 | 0.606 |

Hop 29 takes the ion from the site of atom 25 in cell [0 0 0] to that of atom 18. At the highest image its neighbours are F at 2.08, Te at 2.88, Te at 2.88, Na at 3.02, Na at 3.02, Na at 3.42 Å. The tries that converged had saddles at 0.862, 0.863 and 0.863 eV.

| Path (Å) | x | y | z | Energy (eV) |
| --- | --- | --- | --- | --- |
| 0.00 | 0.500 | 0.268 | 0.257 | 0.462 |
| 0.44 | 0.501 | 0.265 | 0.272 | 0.501 |
| 0.88 | 0.501 | 0.254 | 0.289 | 0.641 |
| 1.33 | 0.501 | 0.240 | 0.307 | 0.790 |
| 1.79 | 0.501 | 0.224 | 0.324 | 0.862 |
| 2.17 | 0.501 | 0.208 | 0.337 | 0.828 |
| 2.57 | 0.501 | 0.191 | 0.350 | 0.739 |
| 2.97 | 0.501 | 0.172 | 0.361 | 0.640 |
| 3.37 | 0.501 | 0.156 | 0.369 | 0.601 |

Hop 30 takes the ion from the site of atom 35 in cell [0 0 0] to that of atom 17. At the highest image its neighbours are F at 2.12, Te at 2.91, Te at 2.91, Na at 3.05, Na at 3.06, F at 3.42 Å. The tries that converged had saddles at 0.955, 0.955 and 0.956 eV.

| Path (Å) | x | y | z | Energy (eV) |
| --- | --- | --- | --- | --- |
| 0.00 | 0.500 | 0.731 | 0.131 | 0.601 |
| 0.42 | 0.500 | 0.711 | 0.136 | 0.641 |
| 0.84 | 0.500 | 0.690 | 0.146 | 0.761 |
| 1.28 | 0.500 | 0.672 | 0.160 | 0.896 |
| 1.72 | 0.500 | 0.654 | 0.175 | 0.955 |
| 2.12 | 0.500 | 0.639 | 0.190 | 0.913 |
| 2.52 | 0.500 | 0.626 | 0.205 | 0.810 |
| 2.93 | 0.500 | 0.615 | 0.221 | 0.695 |
| 3.35 | 0.499 | 0.608 | 0.236 | 0.651 |

Hop 31 takes the ion from the site of atom 33 in cell [0 0 0] to that of atom 26. At the highest image its neighbours are F at 2.10, Te at 2.90, Te at 2.90, Na at 3.03, Na at 3.03, Na at 3.44 Å. The tries that converged had saddles at 1.005, 1.005 and 1.005 eV.

| Path (Å) | x | y | z | Energy (eV) |
| --- | --- | --- | --- | --- |
| 0.00 | 0.501 | 0.937 | 0.260 | 0.643 |
| 0.44 | 0.500 | 0.931 | 0.272 | 0.683 |
| 0.88 | 0.500 | 0.919 | 0.289 | 0.819 |
| 1.32 | 0.500 | 0.904 | 0.305 | 0.952 |
| 1.76 | 0.500 | 0.888 | 0.321 | 1.005 |
| 2.21 | 0.500 | 0.869 | 0.337 | 0.935 |
| 2.66 | 0.500 | 0.849 | 0.350 | 0.790 |
| 3.09 | 0.500 | 0.831 | 0.362 | 0.652 |
| 3.52 | 0.500 | 0.815 | 0.370 | 0.606 |

Hop 32 takes the ion from the site of atom 20 in cell [0 0 0] to that of atom 18. At the highest image its neighbours are F at 2.14, Te at 2.89, Te at 2.89, Na at 2.99, Na at 2.99, Na at 3.47 Å. The tries that converged had saddles at 0.901, 0.900 and 0.902 eV.

| Path (Å) | x | y | z | Energy (eV) |
| --- | --- | --- | --- | --- |
| 0.00 | 0.500 | 0.346 | 0.490 | 0.462 |
| 0.45 | 0.500 | 0.328 | 0.475 | 0.517 |
| 0.88 | 0.500 | 0.305 | 0.459 | 0.680 |
| 1.31 | 0.500 | 0.280 | 0.443 | 0.828 |
| 1.74 | 0.500 | 0.255 | 0.427 | 0.900 |
| 2.16 | 0.500 | 0.229 | 0.412 | 0.840 |
| 2.58 | 0.500 | 0.203 | 0.398 | 0.709 |
| 2.99 | 0.500 | 0.178 | 0.386 | 0.579 |
| 3.38 | 0.500 | 0.157 | 0.380 | 0.540 |

Hop 33 takes the ion from the site of atom 36 in cell [0 0 0] to that of atom 34. At the highest image its neighbours are F at 2.10, Te at 2.90, Te at 2.90, Na at 3.01, Na at 3.01, Na at 3.42 Å. The tries that converged had saddles at 1.061, 1.061 and 1.061 eV.

| Path (Å) | x | y | z | Energy (eV) |
| --- | --- | --- | --- | --- |
| 0.00 | 0.500 | 0.676 | 0.495 | 0.648 |
| 0.43 | 0.500 | 0.661 | 0.480 | 0.699 |
| 0.86 | 0.500 | 0.639 | 0.463 | 0.845 |
| 1.29 | 0.500 | 0.615 | 0.446 | 0.991 |
| 1.73 | 0.500 | 0.589 | 0.430 | 1.061 |
| 2.13 | 0.500 | 0.565 | 0.416 | 1.017 |
| 2.54 | 0.500 | 0.540 | 0.403 | 0.918 |
| 2.95 | 0.500 | 0.515 | 0.390 | 0.809 |
| 3.37 | 0.500 | 0.493 | 0.380 | 0.762 |

Hop 34 takes the ion from the site of atom 26 in cell [0 0 0] to that of atom 17. At the highest image its neighbours are F at 2.09, Te at 2.87, Te at 2.87, Na at 3.02, Na at 3.02, Na at 3.40 Å. The tries that converged had saddles at 0.989, 0.986 and 0.987 eV.

| Path (Å) | x | y | z | Energy (eV) |
| --- | --- | --- | --- | --- |
| 0.00 | 0.501 | 0.795 | 0.370 | 0.602 |
| 0.41 | 0.500 | 0.774 | 0.363 | 0.646 |
| 0.83 | 0.500 | 0.750 | 0.351 | 0.779 |
| 1.27 | 0.500 | 0.723 | 0.336 | 0.913 |
| 1.71 | 0.501 | 0.696 | 0.320 | 0.986 |
| 2.13 | 0.500 | 0.672 | 0.305 | 0.939 |
| 2.56 | 0.500 | 0.649 | 0.288 | 0.819 |
| 3.00 | 0.500 | 0.627 | 0.270 | 0.685 |
| 3.44 | 0.500 | 0.613 | 0.254 | 0.643 |

Hop 35 takes the ion from the site of atom 34 in cell [−1 0 0] to that of atom 16. At the highest image its neighbours are F at 2.11, Te at 2.88, Te at 2.89, Na at 3.04, Na at 3.04, Na at 3.46 Å. The tries that converged had saddles at 0.957, 0.957 and 0.958 eV.

| Path (Å) | x | y | z | Energy (eV) |
| --- | --- | --- | --- | --- |
| 0.00 | -0.468 | 0.479 | 0.368 | 0.585 |
| 0.45 | -0.410 | 0.475 | 0.359 | 0.638 |
| 0.90 | -0.341 | 0.470 | 0.346 | 0.775 |
| 1.34 | -0.271 | 0.465 | 0.332 | 0.902 |
| 1.77 | -0.205 | 0.460 | 0.317 | 0.957 |
| 2.19 | -0.146 | 0.454 | 0.301 | 0.907 |
| 2.60 | -0.093 | 0.449 | 0.286 | 0.797 |
| 3.02 | -0.046 | 0.444 | 0.270 | 0.684 |
| 3.44 | -0.019 | 0.440 | 0.255 | 0.647 |

Hop 36 takes the ion from the site of atom 26 in cell [−1 0 0] to that of atom 23. At the highest image its neighbours are F at 2.12, Te at 2.89, Te at 2.92, Na at 2.97, Na at 2.99, Na at 3.50 Å. The tries that converged had saddles at 1.053, 1.053 and 1.053 eV.

| Path (Å) | x | y | z | Energy (eV) |
| --- | --- | --- | --- | --- |
| 0.00 | -0.473 | 0.808 | 0.380 | 0.718 |
| 0.41 | -0.419 | 0.810 | 0.389 | 0.757 |
| 0.83 | -0.356 | 0.814 | 0.401 | 0.873 |
| 1.25 | -0.290 | 0.818 | 0.414 | 0.994 |
| 1.68 | -0.224 | 0.822 | 0.429 | 1.053 |
| 2.12 | -0.161 | 0.827 | 0.446 | 0.992 |
| 2.57 | -0.103 | 0.832 | 0.463 | 0.846 |
| 3.02 | -0.051 | 0.837 | 0.481 | 0.693 |
| 3.48 | -0.016 | 0.843 | 0.496 | 0.642 |

Hop 37 takes the ion from the site of atom 34 in cell [−1 0 0] to that of atom 30. At the highest image its neighbours are F at 2.11, Te at 2.88, Te at 2.92, Na at 2.96, Na at 3.01, Na at 3.50 Å. The tries that converged had saddles at 1.057, 1.058 and 1.057 eV.

| Path (Å) | x | y | z | Energy (eV) |
| --- | --- | --- | --- | --- |
| 0.00 | -0.472 | 0.483 | 0.379 | 0.728 |
| 0.58 | -0.391 | 0.488 | 0.393 | 0.812 |
| 1.15 | -0.302 | 0.493 | 0.411 | 0.978 |
| 1.70 | -0.217 | 0.499 | 0.430 | 1.057 |
| 2.06 | -0.165 | 0.503 | 0.444 | 1.004 |
| 2.41 | -0.119 | 0.507 | 0.457 | 0.897 |
| 2.76 | -0.076 | 0.512 | 0.471 | 0.769 |
| 3.11 | -0.039 | 0.516 | 0.484 | 0.672 |
| 3.46 | -0.016 | 0.519 | 0.495 | 0.648 |

Hop 38 takes the ion from the site of atom 34 in cell [0 0 0] to that of atom 25. At the highest image its neighbours are F at 2.10, Te at 2.90, Te at 2.90, Na at 3.04, Na at 3.04, Na at 3.45 Å. The tries that converged had saddles at 1.001, 0.998 and 1.000 eV.

| Path (Å) | x | y | z | Energy (eV) |
| --- | --- | --- | --- | --- |
| 0.00 | 0.499 | 0.470 | 0.368 | 0.602 |
| 0.45 | 0.499 | 0.448 | 0.359 | 0.655 |
| 0.89 | 0.499 | 0.422 | 0.347 | 0.793 |
| 1.32 | 0.499 | 0.394 | 0.334 | 0.931 |
| 1.76 | 0.499 | 0.367 | 0.319 | 0.998 |
| 2.18 | 0.499 | 0.341 | 0.303 | 0.951 |
| 2.62 | 0.499 | 0.317 | 0.287 | 0.824 |
| 3.06 | 0.499 | 0.295 | 0.271 | 0.691 |
| 3.50 | 0.500 | 0.281 | 0.257 | 0.648 |

Hop 39 takes the ion from the site of atom 28 in cell [0 0 0] to that of atom 18. At the highest image its neighbours are F at 2.13, Te at 2.88, Te at 2.88, Na at 2.98, Na at 2.99, Na at 3.40 Å. The tries that converged had saddles at 0.924, 0.924 and 0.926 eV.

| Path (Å) | x | y | z | Energy (eV) |
| --- | --- | --- | --- | --- |
| 0.00 | 0.501 | 0.013 | 0.491 | 0.461 |
| 0.43 | 0.500 | 0.021 | 0.477 | 0.517 |
| 0.87 | 0.500 | 0.034 | 0.460 | 0.686 |
| 1.32 | 0.500 | 0.049 | 0.443 | 0.849 |
| 1.77 | 0.500 | 0.066 | 0.426 | 0.924 |
| 2.17 | 0.500 | 0.082 | 0.413 | 0.861 |
| 2.57 | 0.500 | 0.099 | 0.399 | 0.732 |
| 2.99 | 0.500 | 0.117 | 0.387 | 0.586 |
| 3.42 | 0.500 | 0.136 | 0.379 | 0.536 |

Hop 40 takes the ion from the site of atom 19 in cell [0 0 0] to that of atom 17. At the highest image its neighbours are F at 2.11, Te at 2.91, Te at 2.91, Na at 3.05, Na at 3.05, Na at 3.54 Å. The tries that converged had saddles at 1.044, 1.045 and 1.046 eV.

| Path (Å) | x | y | z | Energy (eV) |
| --- | --- | --- | --- | --- |
| 0.00 | 0.500 | 0.404 | 0.126 | 0.602 |
| 0.56 | 0.500 | 0.422 | 0.131 | 0.626 |
| 1.10 | 0.500 | 0.451 | 0.141 | 0.759 |
| 1.63 | 0.500 | 0.483 | 0.157 | 0.959 |
| 2.15 | 0.500 | 0.514 | 0.175 | 1.044 |
| 2.58 | 0.500 | 0.540 | 0.192 | 0.992 |
| 3.01 | 0.500 | 0.563 | 0.208 | 0.877 |
| 3.42 | 0.500 | 0.583 | 0.224 | 0.769 |
| 3.82 | 0.499 | 0.596 | 0.237 | 0.735 |

Hop 41 takes the ion from the site of atom 28 in cell [−1 0 0] to that of atom 14. At the highest image its neighbours are F at 2.12, Te at 2.84, Te at 2.91, Na at 3.00, Sr at 3.31, Na at 3.45 Å. The tries that converged had saddles at 0.918, 0.918 and 0.917 eV.

| Path (Å) | x | y | z | Energy (eV) |
| --- | --- | --- | --- | --- |
| 0.00 | -0.475 | 0.013 | 0.497 | 0.369 |
| 0.47 | -0.409 | 0.026 | 0.496 | 0.440 |
| 0.94 | -0.338 | 0.045 | 0.496 | 0.646 |
| 1.40 | -0.267 | 0.065 | 0.495 | 0.835 |
| 1.85 | -0.199 | 0.087 | 0.495 | 0.917 |
| 2.27 | -0.141 | 0.109 | 0.495 | 0.852 |
| 2.68 | -0.089 | 0.130 | 0.495 | 0.715 |
| 3.08 | -0.044 | 0.152 | 0.495 | 0.580 |
| 3.48 | -0.014 | 0.171 | 0.494 | 0.536 |

Hop 42 takes the ion from the site of atom 20 in cell [−1 0 0] to that of atom 14. At the highest image its neighbours are F at 2.12, Te at 2.84, Te at 2.89, Na at 2.97, Sr at 3.34, Na at 3.45 Å. The tries that converged had saddles at 0.925, 0.926 and 0.926 eV.

| Path (Å) | x | y | z | Energy (eV) |
| --- | --- | --- | --- | --- |
| 0.00 | -0.476 | 0.349 | 0.496 | 0.369 |
| 0.46 | -0.415 | 0.337 | 0.495 | 0.429 |
| 0.93 | -0.344 | 0.318 | 0.494 | 0.633 |
| 1.40 | -0.270 | 0.296 | 0.493 | 0.835 |
| 1.88 | -0.199 | 0.273 | 0.493 | 0.925 |
| 2.29 | -0.142 | 0.252 | 0.493 | 0.861 |
| 2.70 | -0.090 | 0.230 | 0.493 | 0.723 |
| 3.11 | -0.044 | 0.209 | 0.493 | 0.585 |
| 3.52 | -0.013 | 0.190 | 0.494 | 0.540 |

Hop 43 takes the ion from the site of atom 36 in cell [0 0 0] to that of atom 29. At the highest image its neighbours are F at 2.13, Te at 2.88, Te at 2.88, Na at 3.03, Na at 3.03, F at 3.28 Å. The tries that converged had saddles at 1.227, 1.228 and 1.229 eV.

| Path (Å) | x | y | z | Energy (eV) |
| --- | --- | --- | --- | --- |
| 0.00 | 0.500 | 0.681 | 0.512 | 1.012 |
| 0.44 | 0.500 | 0.676 | 0.529 | 1.058 |
| 0.88 | 0.500 | 0.664 | 0.546 | 1.169 |
| 1.33 | 0.500 | 0.650 | 0.564 | 1.227 |
| 1.73 | 0.500 | 0.635 | 0.579 | 1.180 |
| 2.13 | 0.500 | 0.620 | 0.594 | 1.053 |
| 2.52 | 0.500 | 0.603 | 0.606 | 0.908 |
| 2.90 | 0.500 | 0.587 | 0.618 | 0.799 |
| 3.27 | 0.500 | 0.572 | 0.627 | 0.762 |

Hop 44 takes the ion from the site of atom 31 in cell [0 0 −1] to that of atom 19. At the highest image its neighbours are F at 2.09, Te at 2.88, Te at 2.88, F at 3.02, Na at 3.12, Na at 3.12 Å. The tries that converged had saddles at 0.805, 0.803 and 0.802 eV.

| Path (Å) | x | y | z | Energy (eV) |
| --- | --- | --- | --- | --- |
| 0.00 | 0.500 | 0.215 | 0.030 | 0.735 |
| 0.42 | 0.501 | 0.229 | 0.043 | 0.763 |
| 0.84 | 0.501 | 0.245 | 0.052 | 0.802 |
| 1.27 | 0.501 | 0.268 | 0.065 | 0.748 |
| 1.69 | 0.500 | 0.293 | 0.079 | 0.621 |
| 2.10 | 0.500 | 0.318 | 0.092 | 0.461 |
| 2.50 | 0.499 | 0.343 | 0.104 | 0.297 |
| 2.89 | 0.501 | 0.366 | 0.114 | 0.179 |
| 3.29 | 0.500 | 0.384 | 0.120 | 0.147 |

Hop 45 takes the ion from the site of atom 36 in cell [0 0 0] to that of atom 21. At the highest image its neighbours are F at 2.13, Te at 2.87, Te at 2.87, Na at 3.03, Na at 3.03, Na at 3.31 Å. The tries that converged had saddles at 1.221, 1.220 and 1.220 eV.

| Path (Å) | x | y | z | Energy (eV) |
| --- | --- | --- | --- | --- |
| 0.00 | 0.500 | 0.690 | 0.512 | 0.990 |
| 0.49 | 0.500 | 0.708 | 0.531 | 1.048 |
| 0.96 | 0.500 | 0.732 | 0.550 | 1.171 |
| 1.43 | 0.500 | 0.758 | 0.568 | 1.220 |
| 1.82 | 0.500 | 0.781 | 0.583 | 1.159 |
| 2.19 | 0.499 | 0.804 | 0.596 | 1.034 |
| 2.58 | 0.500 | 0.828 | 0.608 | 0.893 |
| 2.96 | 0.500 | 0.852 | 0.620 | 0.790 |
| 3.35 | 0.501 | 0.871 | 0.629 | 0.762 |

Hop 46 takes the ion from the site of atom 30 in cell [0 0 0] to that of atom 29. At the highest image its neighbours are F at 2.13, Te at 2.87, Te at 2.89, Na at 2.99, Na at 3.06, Na at 3.45 Å. The tries that converged had saddles at 1.269, 1.269 and 1.269 eV.

| Path (Å) | x | y | z | Energy (eV) |
| --- | --- | --- | --- | --- |
| 0.00 | 0.015 | 0.523 | 0.508 | 1.011 |
| 0.50 | 0.055 | 0.529 | 0.527 | 1.076 |
| 1.00 | 0.113 | 0.535 | 0.547 | 1.212 |
| 1.48 | 0.176 | 0.541 | 0.566 | 1.269 |
| 1.88 | 0.233 | 0.545 | 0.581 | 1.202 |
| 2.27 | 0.293 | 0.550 | 0.595 | 1.057 |
| 2.67 | 0.355 | 0.554 | 0.608 | 0.890 |
| 3.08 | 0.419 | 0.558 | 0.620 | 0.763 |
| 3.49 | 0.474 | 0.561 | 0.629 | 0.728 |

Hop 47 takes the ion from the site of atom 23 in cell [0 0 0] to that of atom 21. At the highest image its neighbours are F at 2.13, Te at 2.87, Te at 2.89, Na at 3.00, Na at 3.06, Na at 3.45 Å. The tries that converged had saddles at 1.244, 1.243 and 1.243 eV.

| Path (Å) | x | y | z | Energy (eV) |
| --- | --- | --- | --- | --- |
| 0.00 | 0.015 | 0.847 | 0.509 | 0.991 |
| 0.38 | 0.043 | 0.852 | 0.523 | 1.025 |
| 0.76 | 0.084 | 0.857 | 0.538 | 1.124 |
| 1.13 | 0.131 | 0.861 | 0.553 | 1.212 |
| 1.49 | 0.179 | 0.865 | 0.567 | 1.243 |
| 2.00 | 0.253 | 0.871 | 0.586 | 1.140 |
| 2.49 | 0.329 | 0.875 | 0.603 | 0.944 |
| 2.98 | 0.406 | 0.878 | 0.617 | 0.773 |
| 3.46 | 0.473 | 0.882 | 0.630 | 0.718 |

Hop 48 takes the ion from the site of atom 29 in cell [0 0 0] to that of atom 20. At the highest image its neighbours are F at 2.08, Te at 2.90, Te at 2.90, Na at 3.02, Na at 3.02, F at 3.48 Å. The tries that converged had saddles at 1.265, 1.264 and 1.264 eV.

| Path (Å) | x | y | z | Energy (eV) |
| --- | --- | --- | --- | --- |
| 0.00 | 0.500 | 0.553 | 0.629 | 0.540 |
| 0.35 | 0.501 | 0.538 | 0.621 | 0.565 |
| 0.71 | 0.501 | 0.517 | 0.611 | 0.671 |
| 1.06 | 0.501 | 0.496 | 0.600 | 0.840 |
| 1.42 | 0.501 | 0.474 | 0.587 | 1.030 |
| 1.78 | 0.501 | 0.452 | 0.573 | 1.188 |
| 2.16 | 0.501 | 0.430 | 0.558 | 1.264 |
| 2.86 | 0.501 | 0.393 | 0.529 | 1.144 |
| 3.57 | 0.500 | 0.362 | 0.502 | 1.012 |

Hop 49 takes the ion from the site of atom 29 in cell [0 0 0] to that of atom 15. At the highest image its neighbours are F at 2.47, Te at 2.70, Te at 2.74, Sr at 2.77, Sr at 3.25, Na at 3.71 Å. The tries that converged had saddles at 3.873, 3.826 and 3.820 eV.

| Path (Å) | x | y | z | Energy (eV) |
| --- | --- | --- | --- | --- |
| 0.00 | 0.500 | 0.565 | 0.643 | 0.000 |
| 1.09 | 0.497 | 0.586 | 0.656 | 0.102 |
| 2.19 | 0.490 | 0.649 | 0.683 | 0.632 |
| 3.29 | 0.473 | 0.717 | 0.716 | 1.489 |
| 4.42 | 0.410 | 0.755 | 0.759 | 2.888 |
| 5.55 | 0.343 | 0.778 | 0.810 | 3.820 |
| 6.89 | 0.392 | 0.796 | 0.870 | 2.939 |
| 8.21 | 0.469 | 0.800 | 0.919 | 1.397 |
| 9.53 | 0.499 | 0.807 | 0.942 | 1.012 |

A hop's forward barrier is its saddle less its start, and its backward one the saddle less its end. The last column is the furthest that any other atom ends from where it began, which is large when the hop rearranges its surroundings.

| Hop | Length (Å) | Start (eV) | Saddle (eV) | End (eV) | Forward (eV) | Back (eV) | Steps | Others move (Å) |
| --- | --- | --- | --- | --- | --- | --- | --- | --- |
| 1 | 3.05 | 0.217 | 0.246 | 0.153 | 0.030 | 0.094 | 42 | 0.75 |
| 2 | 3.05 | 0.107 | 0.108 | 0.000 | 0.000 | 0.107 | 44 | 0.43 |
| 3 | 3.19 | 0.110 | 0.682 | 0.652 | 0.573 | 0.031 | 41 | 0.38 |
| 4 | 3.21 | 0.370 | 0.711 | 0.462 | 0.341 | 0.249 | 61 | 0.22 |
| 5 | 3.21 | 0.607 | 0.945 | 0.651 | 0.338 | 0.294 | 46 | 0.37 |
| 6 | 3.22 | 0.735 | 1.047 | 0.601 | 0.312 | 0.445 | 63 | 0.98 |
| 7 | 3.23 | 0.541 | 0.874 | 0.647 | 0.333 | 0.227 | 50 | 0.26 |
| 8 | 3.24 | 0.727 | 1.103 | 0.762 | 0.375 | 0.341 | 61 | 0.28 |
| 9 | 3.24 | 0.601 | 1.086 | 0.835 | 0.485 | 0.251 | 58 | 0.53 |
| 10 | 3.24 | 0.718 | 1.102 | 0.762 | 0.384 | 0.340 | 61 | 0.28 |
| 11 | 3.24 | 0.643 | 0.880 | 0.536 | 0.237 | 0.344 | 48 | 0.26 |
| 12 | 3.24 | 0.833 | 1.075 | 0.606 | 0.242 | 0.469 | 49 | 0.33 |
| 13 | 3.25 | 0.639 | 1.153 | 0.833 | 0.513 | 0.319 | 59 | 0.38 |
| 14 | 3.25 | 0.718 | 0.965 | 0.535 | 0.247 | 0.430 | 57 | 0.23 |
| 15 | 3.25 | 0.462 | 0.833 | 0.606 | 0.371 | 0.227 | 47 | 0.23 |
| 16 | 3.26 | 0.541 | 0.986 | 0.728 | 0.445 | 0.259 | 47 | 0.22 |
| 17 | 3.26 | 0.640 | 0.972 | 0.601 | 0.332 | 0.371 | 58 | 0.24 |
| 18 | 3.26 | 0.592 | 1.008 | 0.652 | 0.416 | 0.356 | 46 | 0.37 |
| 19 | 3.27 | 0.584 | 0.930 | 0.602 | 0.346 | 0.329 | 45 | 0.28 |
| 20 | 3.27 | 0.462 | 0.900 | 0.639 | 0.438 | 0.261 | 44 | 0.26 |
| 21 | 3.27 | 0.643 | 1.036 | 0.762 | 0.393 | 0.274 | 60 | 0.27 |
| 22 | 3.27 | 0.584 | 0.996 | 0.736 | 0.412 | 0.260 | 55 | 0.81 |
| 23 | 3.28 | 0.601 | 0.920 | 0.592 | 0.318 | 0.328 | 40 | 0.23 |
| 24 | 3.28 | 0.585 | 0.914 | 0.602 | 0.329 | 0.312 | 46 | 0.23 |
| 25 | 3.28 | 0.642 | 0.959 | 0.592 | 0.317 | 0.367 | 47 | 0.29 |
| 26 | 3.28 | 0.639 | 1.011 | 0.606 | 0.372 | 0.405 | 46 | 0.26 |
| 27 | 3.28 | 0.602 | 0.955 | 0.648 | 0.353 | 0.307 | 46 | 0.29 |
| 28 | 3.29 | 0.590 | 0.971 | 0.606 | 0.380 | 0.365 | 52 | 0.29 |
| 29 | 3.29 | 0.462 | 0.862 | 0.601 | 0.401 | 0.261 | 58 | 0.24 |
| 30 | 3.29 | 0.601 | 0.955 | 0.651 | 0.353 | 0.304 | 41 | 0.33 |
| 31 | 3.30 | 0.643 | 1.005 | 0.606 | 0.362 | 0.398 | 59 | 0.30 |
| 32 | 3.30 | 0.462 | 0.900 | 0.540 | 0.439 | 0.360 | 57 | 0.22 |
| 33 | 3.31 | 0.648 | 1.061 | 0.762 | 0.413 | 0.299 | 39 | 0.27 |
| 34 | 3.31 | 0.602 | 0.986 | 0.643 | 0.385 | 0.344 | 59 | 0.30 |
| 35 | 3.31 | 0.585 | 0.957 | 0.647 | 0.372 | 0.309 | 54 | 0.29 |
| 36 | 3.31 | 0.718 | 1.053 | 0.642 | 0.335 | 0.410 | 47 | 0.29 |
| 37 | 3.31 | 0.728 | 1.057 | 0.648 | 0.329 | 0.409 | 60 | 0.29 |
| 38 | 3.32 | 0.602 | 0.998 | 0.648 | 0.396 | 0.350 | 47 | 0.30 |
| 39 | 3.33 | 0.461 | 0.924 | 0.536 | 0.463 | 0.388 | 41 | 0.23 |
| 40 | 3.34 | 0.602 | 1.044 | 0.735 | 0.442 | 0.308 | 54 | 0.76 |
| 41 | 3.34 | 0.369 | 0.917 | 0.536 | 0.548 | 0.382 | 59 | 0.24 |
| 42 | 3.34 | 0.369 | 0.925 | 0.540 | 0.556 | 0.385 | 46 | 0.25 |
| 43 | 3.39 | 1.012 | 1.227 | 0.762 | 0.216 | 0.465 | 38 | 0.31 |
| 44 | 3.40 | 0.735 | 0.802 | 0.147 | 0.066 | 0.654 | 46 | 0.75 |
| 45 | 3.42 | 0.990 | 1.220 | 0.762 | 0.230 | 0.457 | 59 | 0.27 |
| 46 | 3.47 | 1.011 | 1.269 | 0.728 | 0.258 | 0.542 | 58 | 0.27 |
| 47 | 3.49 | 0.991 | 1.243 | 0.718 | 0.252 | 0.525 | 71 | 0.27 |
| 48 | 3.52 | 0.540 | 1.264 | 1.012 | 0.723 | 0.252 | 59 | 0.26 |
| 49 | 5.99 | 0.000 | 3.820 | 1.012 | 3.820 | 2.808 | 75 | 0.32 |

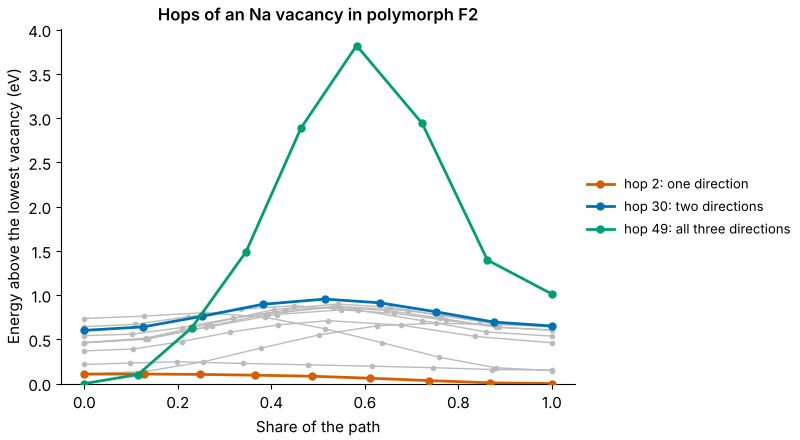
The energy along the ten lowest hops of an Na vacancy in polymorph F2, and 2 more that open a way across, with a point for each image of the band. The coloured ones are those that first open a way across the crystal.

The ends also give a vacancy's energy on each kind of site. Where the lowest and highest differ, the vacancy can relax in more than one way.

| Atoms | Lowest end (eV) | Highest end (eV) |
| --- | --- | --- |
| 15 | 0.000 | 0.000 |
| 13 | 0.107 | 0.110 |
| 31 | 0.147 | 0.153 |
| 22 | 0.217 | 0.217 |
| 14 | 0.369 | 0.370 |
| 18 | 0.461 | 0.462 |
| 28 | 0.535 | 0.536 |
| 20 | 0.540 | 0.541 |
| 16 | 0.584 | 0.585 |
| 32 | 0.590 | 0.592 |
| 25 | 0.601 | 0.602 |
| 17 | 0.601 | 0.602 |
| 33 | 0.606 | 0.607 |
| 24 | 0.639 | 0.640 |
| 26 | 0.642 | 0.643 |
| 34 | 0.647 | 0.648 |
| 35 | 0.651 | 0.652 |
| 23 | 0.718 | 0.718 |
| 30 | 0.727 | 0.728 |
| 19 | 0.735 | 0.736 |
| 36 | 0.762 | 0.762 |
| 27 | 0.833 | 0.835 |
| 21 | 0.990 | 0.991 |
| 29 | 1.011 | 1.012 |

An easy hop may only rattle a vacancy between two sites. So the hops and their copies under the symmetry were added in order of their saddles, until they joined a site to its own image in another cell. That saddle, measured from the lowest vacancy, is the barrier to crossing the crystal.

| Crosses | Barrier (eV) | Set by hop |
| --- | --- | --- |
| along [1 0 0] | 0.108 | 2 |
| within the (0 0 1) planes | 0.955 | 30 |
| in all three directions | 3.820 | 49 |

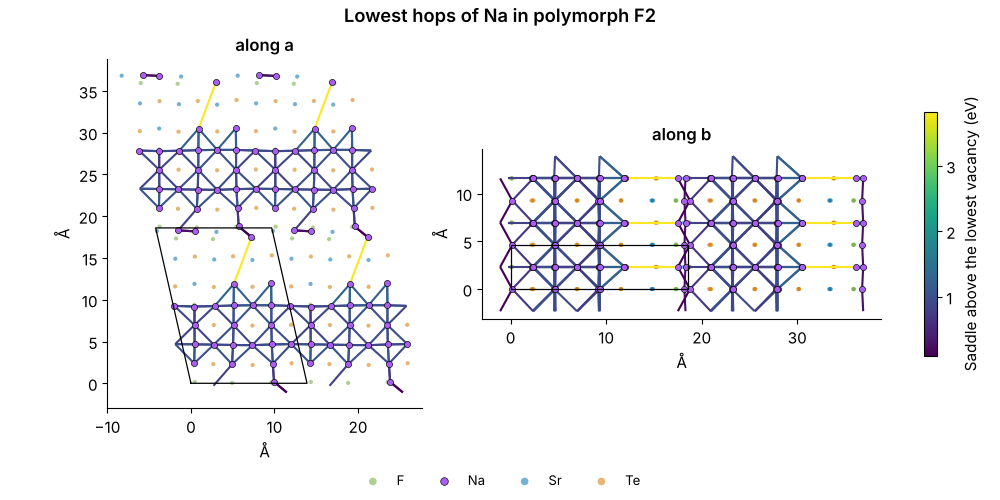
The Na sites of polymorph F2 (outlined) and the hops between them whose saddles lie at most 3.82 eV above the lowest vacancy, drawn as straight lines and coloured by that height. They cross the crystal in all three directions. The black outline is the smallest cell (a, b, c = 4.63, 13.90, 19.07 Å; α, β, γ = 103°, 90°, 90°), whose axes needn't be the conventional cell's. Hops that overlap in projection may lie at different depths.

A vacancy's strain and charge reach its images, so the limiting hops were found again in 4×2×1 cells (432 sites, 18.5 Å wide). The largest of the changes in a hop's forward barrier, its backward barrier and its saddle's height above the band's lowest point is taken as the error, or 0.01 eV if it's less.

| Hop | The band's energies in the larger box (eV) | Forward and back there (eV) | In the first box (eV) |
| --- | --- | --- | --- |
| 2 | 0.000, 0.004, 0.017, 0.021, 0.000, -0.046, -0.098, -0.133, -0.141 | 0.021, 0.162 | 0.000, 0.107 |
| 30 | 0.000, 0.038, 0.152, 0.295, 0.379, 0.301, 0.183, 0.062, 0.018 | 0.379, 0.361 | 0.353, 0.304 |
| 49 | 0.000, 0.101, 0.604, 1.446, 2.788, 3.819, 2.615, 1.212, 0.944 | 3.819, 2.875 | 3.820, 2.808 |

An Na vacancy crosses the crystal along [1 0 0] over 0.11 ± 0.05 eV, within the (0 0 1) planes over 0.95 ± 0.06 eV and in all three directions over 3.82 ± 0.07 eV. The error is the change in the limiting hop's own barrier in a larger box,
  though a way in more directions may need an earlier row's hop too, and share its error. It leaves out any change in that hop's height above the lowest vacancy, and the potential's own error.

With no vacancies put in, no diffusion of Na through the framework was resolved in 40 ps at up to 1225 K.

### Hops of an F vacancy

Taking out one F ion leaves a cell of charge +1, by the nominal charges, and that was given to the potential. The box was 3×1×1 cells, with 162 sites and a width of 13.6 Å. All energies are differences at one charge. In Pm the cell's 12 F sites are of 12 kinds, with 45 distinct hops of up to 6.5 Å. The shortest, and any others needed to join the sites, were calculated, 36 in all. A longer hop, or a way through another element's sites, can be easier, so the barriers below are upper bounds in that respect.

For each hop both ends were relaxed, and a band of seven images between them was relaxed with its highest image climbing to the saddle, until no nudged force was over 0.03 eV/Å. Each band follows, with the moving ion's fractional coordinates. Energies are measured from the lowest point of all the bands, which is the vacancy's lowest form and can lie between two sites. A band can settle on a ridge or fail to converge, so those that failed, and those within 0.25 eV of the highest crossing, were tried twice more from other starts. The lowest is kept.

Hop 1 takes the ion from the site of atom 6 in cell [0 0 −1] to that of atom 1. At the highest image its neighbours are Na at 2.09, Sr at 2.25, Na at 3.15, Te at 3.31, Na at 3.41, Te at 3.52 Å. The tries that converged had saddles at 1.123, 1.124 and 1.121 eV.

| Path (Å) | x | y | z | Energy (eV) |
| --- | --- | --- | --- | --- |
| 0.00 | -0.001 | 0.473 | -0.072 | 0.152 |
| 0.65 | 0.022 | 0.462 | -0.070 | 0.185 |
| 1.29 | 0.096 | 0.441 | -0.067 | 0.433 |
| 1.93 | 0.183 | 0.419 | -0.056 | 0.873 |
| 2.57 | 0.257 | 0.402 | -0.037 | 1.121 |
| 3.24 | 0.336 | 0.383 | -0.017 | 0.864 |
| 3.90 | 0.419 | 0.364 | -0.005 | 0.512 |
| 4.55 | 0.490 | 0.356 | -0.001 | 0.342 |
| 5.20 | 0.517 | 0.355 | 0.002 | 0.300 |

Hop 2 takes the ion from the site of atom 10 in cell [0 0 −1] to that of atom 5. At the highest image its neighbours are Na at 2.07, Sr at 2.24, Te at 3.19, Sr at 3.31, Na at 3.48, F at 3.50 Å. The tries that converged had saddles at 1.220, 1.220 and 1.219 eV.

| Path (Å) | x | y | z | Energy (eV) |
| --- | --- | --- | --- | --- |
| 0.00 | -0.016 | 0.156 | -0.068 | 0.197 |
| 0.56 | 0.038 | 0.149 | -0.068 | 0.244 |
| 1.12 | 0.097 | 0.135 | -0.069 | 0.396 |
| 1.65 | 0.163 | 0.117 | -0.067 | 0.633 |
| 2.19 | 0.236 | 0.098 | -0.059 | 0.990 |
| 2.74 | 0.305 | 0.083 | -0.043 | 1.219 |
| 3.44 | 0.397 | 0.064 | -0.023 | 0.872 |
| 4.16 | 0.470 | 0.047 | -0.002 | 0.313 |
| 4.88 | 0.503 | 0.033 | 0.009 | 0.192 |

Hop 3 takes the ion from the site of atom 9 in cell [−1 0 1] to that of atom 2. At the highest image its neighbours are Na at 2.05, Na at 2.08, Te at 3.22, Sr at 3.27, Sr at 3.38, Na at 3.51 Å. The tries that converged had saddles at 1.669, 1.669 and 1.669 eV.

| Path (Å) | x | y | z | Energy (eV) |
| --- | --- | --- | --- | --- |
| 0.00 | -0.510 | 0.688 | 1.007 | 0.398 |
| 0.69 | -0.492 | 0.694 | 1.006 | 0.420 |
| 1.38 | -0.428 | 0.701 | 0.994 | 0.664 |
| 2.07 | -0.345 | 0.713 | 0.973 | 1.280 |
| 2.77 | -0.263 | 0.735 | 0.954 | 1.669 |
| 3.49 | -0.175 | 0.762 | 0.938 | 1.300 |
| 4.21 | -0.090 | 0.796 | 0.934 | 0.720 |
| 4.93 | -0.022 | 0.822 | 0.934 | 0.259 |
| 5.64 | 0.014 | 0.832 | 0.931 | 0.140 |

Hop 4 takes the ion from the site of atom 10 in cell [0 0 −1] to that of atom 1. At the highest image its neighbours are Na at 2.05, Na at 2.06, Te at 3.08, Sr at 3.35, F at 3.40, Na at 3.49 Å. The tries that converged had saddles at 1.731, 1.731 and 1.731 eV.

| Path (Å) | x | y | z | Energy (eV) |
| --- | --- | --- | --- | --- |
| 0.00 | -0.006 | 0.149 | -0.070 | 0.151 |
| 0.58 | 0.043 | 0.155 | -0.068 | 0.193 |
| 1.17 | 0.092 | 0.173 | -0.066 | 0.415 |
| 1.76 | 0.149 | 0.203 | -0.066 | 0.868 |
| 2.36 | 0.216 | 0.236 | -0.060 | 1.417 |
| 2.95 | 0.282 | 0.268 | -0.046 | 1.731 |
| 3.75 | 0.368 | 0.311 | -0.026 | 1.139 |
| 4.57 | 0.453 | 0.347 | -0.004 | 0.347 |
| 5.40 | 0.514 | 0.360 | 0.004 | 0.192 |

Hop 5 takes the ion from the site of atom 5 in cell [−1 1 1] to that of atom 2. At the highest image its neighbours are Na at 2.04, Sr at 2.25, Na at 3.05, F at 3.28, Te at 3.34, Te at 3.35 Å. The tries that converged had saddles at 1.676, 1.676 and 1.677 eV.

| Path (Å) | x | y | z | Energy (eV) |
| --- | --- | --- | --- | --- |
| 0.00 | -0.507 | 1.046 | 1.009 | 0.399 |
| 0.82 | -0.497 | 1.020 | 1.006 | 0.468 |
| 1.63 | -0.476 | 0.981 | 1.003 | 0.683 |
| 2.42 | -0.401 | 0.941 | 0.991 | 1.254 |
| 3.21 | -0.290 | 0.905 | 0.979 | 1.676 |
| 3.90 | -0.189 | 0.873 | 0.966 | 1.328 |
| 4.59 | -0.097 | 0.847 | 0.948 | 0.683 |
| 5.26 | -0.016 | 0.828 | 0.934 | 0.263 |
| 5.92 | 0.015 | 0.820 | 0.930 | 0.197 |

Hop 6 takes the ion from the site of atom 9 in cell [−1 0 1] to that of atom 6. At the highest image its neighbours are Na at 2.06, Sr at 2.26, Na at 2.98, Te at 3.19, F at 3.24, Te at 3.46 Å. The tries that converged had saddles at 1.682, 1.683 and 1.682 eV.

| Path (Å) | x | y | z | Energy (eV) |
| --- | --- | --- | --- | --- |
| 0.00 | -0.520 | 0.698 | 1.008 | 0.300 |
| 0.84 | -0.428 | 0.679 | 0.996 | 0.545 |
| 1.67 | -0.318 | 0.650 | 0.971 | 1.239 |
| 2.48 | -0.205 | 0.612 | 0.952 | 1.682 |
| 3.10 | -0.126 | 0.581 | 0.942 | 1.403 |
| 3.72 | -0.055 | 0.551 | 0.934 | 0.845 |
| 4.34 | -0.011 | 0.521 | 0.930 | 0.449 |
| 4.97 | 0.000 | 0.488 | 0.929 | 0.236 |
| 5.61 | 0.003 | 0.463 | 0.929 | 0.139 |

Hop 7 takes the ion from the site of atom 10 in cell [0 0 0] to that of atom 6. At the highest image its neighbours are Na at 2.10, Sr at 2.51, Sr at 2.62, Te at 3.06, Te at 3.06, F at 3.29 Å.

| Path (Å) | x | y | z | Energy (eV) |
| --- | --- | --- | --- | --- |
| 0.00 | 0.000 | 0.155 | 0.934 | 0.301 |
| 0.76 | 0.000 | 0.179 | 0.931 | 0.502 |
| 1.52 | 0.000 | 0.220 | 0.918 | 1.259 |
| 2.28 | 0.000 | 0.260 | 0.903 | 2.000 |
| 3.03 | 0.000 | 0.302 | 0.890 | 2.250 |
| 3.79 | 0.000 | 0.353 | 0.899 | 1.984 |
| 4.55 | 0.000 | 0.403 | 0.912 | 1.115 |
| 5.30 | 0.000 | 0.449 | 0.924 | 0.360 |
| 6.03 | 0.000 | 0.478 | 0.929 | 0.192 |

Hop 8 takes the ion from the site of atom 5 in cell [0 0 0] to that of atom 1. At the highest image its neighbours are Na at 2.00, Na at 2.27, Na at 2.54, F at 3.06, Na at 3.10, F at 3.14 Å.

| Path (Å) | x | y | z | Energy (eV) |
| --- | --- | --- | --- | --- |
| 0.00 | 0.500 | 0.023 | 0.005 | 0.152 |
| 0.85 | 0.499 | 0.046 | 0.008 | 0.262 |
| 1.71 | 0.495 | 0.089 | 0.015 | 0.804 |
| 2.59 | 0.484 | 0.145 | 0.025 | 2.013 |
| 3.47 | 0.486 | 0.206 | 0.031 | 2.648 |
| 4.25 | 0.480 | 0.253 | 0.021 | 2.157 |
| 5.05 | 0.489 | 0.298 | 0.009 | 1.144 |
| 5.85 | 0.497 | 0.339 | 0.002 | 0.330 |
| 6.67 | 0.499 | 0.356 | 0.001 | 0.197 |

Hop 9 takes the ion from the site of atom 12 in cell [0 0 0] to that of atom 9. At the highest image its neighbours are Na at 2.00, Na at 2.19, Sr at 2.70, Te at 3.10, Te at 3.11, Na at 3.20 Å.

| Path (Å) | x | y | z | Energy (eV) |
| --- | --- | --- | --- | --- |
| 0.00 | 0.500 | 0.772 | 0.251 | 0.139 |
| 0.87 | 0.500 | 0.759 | 0.233 | 0.415 |
| 1.73 | 0.501 | 0.733 | 0.204 | 1.310 |
| 2.59 | 0.502 | 0.700 | 0.169 | 2.533 |
| 3.43 | 0.501 | 0.668 | 0.131 | 3.118 |
| 4.46 | 0.502 | 0.664 | 0.082 | 2.682 |
| 5.46 | 0.502 | 0.677 | 0.041 | 1.506 |
| 6.45 | 0.501 | 0.694 | 0.013 | 0.553 |
| 7.44 | 0.500 | 0.694 | 0.002 | 0.292 |

Hop 10 takes the ion from the site of atom 8 in cell [0 0 0] to that of atom 5. At the highest image its neighbours are Na at 1.98, Na at 2.38, Na at 2.46, Sr at 2.49, Te at 2.92, Te at 3.30 Å.

| Path (Å) | x | y | z | Energy (eV) |
| --- | --- | --- | --- | --- |
| 0.00 | 0.501 | 0.108 | 0.255 | 0.197 |
| 1.00 | 0.479 | 0.100 | 0.241 | 0.502 |
| 1.98 | 0.421 | 0.075 | 0.209 | 1.685 |
| 2.96 | 0.349 | 0.044 | 0.169 | 3.065 |
| 3.93 | 0.308 | 0.022 | 0.124 | 3.584 |
| 4.97 | 0.375 | 0.003 | 0.078 | 2.970 |
| 5.99 | 0.465 | -0.001 | 0.038 | 1.476 |
| 6.99 | 0.500 | 0.009 | 0.011 | 0.500 |
| 7.97 | 0.500 | 0.035 | 0.003 | 0.248 |

Hop 11 takes the ion from the site of atom 4 in cell [0 0 0] to that of atom 1. At the highest image its neighbours are Na at 2.02, Na at 2.29, Sr at 2.58, Na at 3.05, Te at 3.16, Na at 3.18 Å.

| Path (Å) | x | y | z | Energy (eV) |
| --- | --- | --- | --- | --- |
| 0.00 | 0.500 | 0.439 | 0.249 | 0.150 |
| 0.90 | 0.500 | 0.437 | 0.236 | 0.290 |
| 1.80 | 0.497 | 0.441 | 0.208 | 0.998 |
| 2.73 | 0.490 | 0.453 | 0.172 | 2.189 |
| 3.66 | 0.491 | 0.463 | 0.131 | 2.827 |
| 4.74 | 0.491 | 0.438 | 0.080 | 2.572 |
| 5.83 | 0.493 | 0.396 | 0.033 | 1.593 |
| 6.91 | 0.498 | 0.357 | 0.001 | 0.504 |
| 7.99 | 0.500 | 0.353 | -0.003 | 0.259 |

Hop 12 takes the ion from the site of atom 11 in cell [0 0 0] to that of atom 7. At the highest image its neighbours are Na at 1.98, Na at 2.24, Na at 2.28, Te at 3.13, Te at 3.14, Na at 3.33 Å.

| Path (Å) | x | y | z | Energy (eV) |
| --- | --- | --- | --- | --- |
| 0.00 | 0.501 | 0.512 | 0.497 | 0.001 |
| 0.88 | 0.501 | 0.527 | 0.490 | 0.254 |
| 1.77 | 0.503 | 0.564 | 0.478 | 1.152 |
| 2.68 | 0.505 | 0.613 | 0.463 | 2.311 |
| 3.59 | 0.503 | 0.668 | 0.452 | 2.759 |
| 4.51 | 0.505 | 0.731 | 0.464 | 2.300 |
| 5.42 | 0.503 | 0.789 | 0.479 | 1.126 |
| 6.32 | 0.501 | 0.832 | 0.490 | 0.238 |
| 7.20 | 0.500 | 0.852 | 0.498 | 0.000 |

Hop 13 takes the ion from the site of atom 10 in cell [0 1 0] to that of atom 2. At the highest image its neighbours are Sr at 2.24, Sr at 2.50, Sr at 2.87, Te at 3.02, Te at 3.02, F at 3.30 Å.

| Path (Å) | x | y | z | Energy (eV) |
| --- | --- | --- | --- | --- |
| 0.00 | 0.001 | 1.170 | 0.931 | 0.397 |
| 0.98 | 0.000 | 1.158 | 0.930 | 0.459 |
| 1.98 | 0.000 | 1.108 | 0.916 | 1.119 |
| 2.99 | 0.000 | 1.040 | 0.899 | 2.105 |
| 4.02 | 0.000 | 0.971 | 0.888 | 2.541 |
| 4.76 | 0.000 | 0.924 | 0.896 | 2.200 |
| 5.51 | 0.000 | 0.882 | 0.909 | 1.275 |
| 6.26 | 0.000 | 0.845 | 0.923 | 0.462 |
| 7.02 | 0.000 | 0.818 | 0.930 | 0.192 |

Hop 14 takes the ion from the site of atom 8 in cell [0 0 0] to that of atom 4. At the highest image its neighbours are Na at 1.97, Na at 2.24, Na at 2.31, Te at 3.10, Te at 3.11, Na at 3.32 Å.

| Path (Å) | x | y | z | Energy (eV) |
| --- | --- | --- | --- | --- |
| 0.00 | 0.500 | 0.103 | 0.253 | 0.259 |
| 0.88 | 0.500 | 0.122 | 0.257 | 0.546 |
| 1.78 | 0.499 | 0.165 | 0.270 | 1.563 |
| 2.68 | 0.498 | 0.223 | 0.287 | 2.885 |
| 3.59 | 0.499 | 0.284 | 0.298 | 3.434 |
| 4.49 | 0.498 | 0.338 | 0.286 | 2.972 |
| 5.41 | 0.499 | 0.386 | 0.269 | 1.666 |
| 6.35 | 0.500 | 0.423 | 0.253 | 0.587 |
| 7.29 | 0.501 | 0.443 | 0.247 | 0.248 |

Hop 15 takes the ion from the site of atom 12 in cell [0 0 0] to that of atom 7. At the highest image its neighbours are Na at 1.97, Na at 2.19, Na at 2.27, Te at 3.08, Te at 3.09, Na at 3.38 Å.

| Path (Å) | x | y | z | Energy (eV) |
| --- | --- | --- | --- | --- |
| 0.00 | 0.500 | 0.771 | 0.246 | 0.002 |
| 0.90 | 0.498 | 0.786 | 0.264 | 0.354 |
| 1.81 | 0.496 | 0.817 | 0.296 | 1.458 |
| 2.73 | 0.494 | 0.852 | 0.337 | 2.757 |
| 3.65 | 0.496 | 0.879 | 0.381 | 3.153 |
| 4.52 | 0.494 | 0.873 | 0.421 | 2.688 |
| 5.38 | 0.497 | 0.860 | 0.458 | 1.489 |
| 6.23 | 0.499 | 0.849 | 0.485 | 0.578 |
| 7.09 | 0.499 | 0.849 | 0.505 | 0.292 |

Hop 16 takes the ion from the site of atom 1 in cell [−1 0 0] to that of atom 1. At the highest image its neighbours are Na at 2.07, Sr at 2.31, Sr at 2.46, F at 2.52, Te at 3.12, Sr at 3.59 Å. The tries that converged had saddles at 1.662, 1.663 and 1.661 eV.

| Path (Å) | x | y | z | Energy (eV) |
| --- | --- | --- | --- | --- |
| 0.00 | -0.515 | 0.356 | 0.002 | 0.151 |
| 1.28 | -0.448 | 0.363 | -0.005 | 0.513 |
| 2.56 | -0.286 | 0.391 | -0.031 | 1.585 |
| 3.85 | -0.117 | 0.415 | -0.067 | 1.657 |
| 5.14 | 0.014 | 0.429 | -0.067 | 1.598 |
| 6.43 | 0.179 | 0.407 | -0.067 | 1.661 |
| 7.63 | 0.319 | 0.386 | -0.028 | 1.457 |
| 8.83 | 0.460 | 0.361 | -0.005 | 0.463 |
| 10.03 | 0.515 | 0.356 | 0.001 | 0.151 |

Hop 17 takes the ion from the site of atom 2 in cell [−1 0 0] to that of atom 2. At the highest image its neighbours are Na at 2.09, Sr at 2.57, Sr at 2.57, Te at 3.03, Te at 3.10, F at 3.12 Å.

| Path (Å) | x | y | z | Energy (eV) |
| --- | --- | --- | --- | --- |
| 0.00 | -1.006 | 0.826 | 0.933 | 0.396 |
| 0.92 | -0.966 | 0.829 | 0.932 | 0.475 |
| 1.84 | -0.825 | 0.830 | 0.922 | 1.078 |
| 2.75 | -0.667 | 0.816 | 0.905 | 2.150 |
| 3.66 | -0.500 | 0.806 | 0.890 | 2.556 |
| 4.57 | -0.331 | 0.817 | 0.905 | 2.140 |
| 5.49 | -0.171 | 0.830 | 0.922 | 1.056 |
| 6.42 | -0.030 | 0.829 | 0.932 | 0.466 |
| 7.36 | 0.004 | 0.825 | 0.932 | 0.398 |

Hop 18 takes the ion from the site of atom 3 in cell [−1 0 0] to that of atom 3. At the highest image its neighbours are Na at 1.99, Sr at 2.45, Sr at 2.45, Te at 3.02, Te at 3.05, Na at 3.52 Å.

| Path (Å) | x | y | z | Energy (eV) |
| --- | --- | --- | --- | --- |
| 0.00 | -0.513 | 0.183 | 0.505 | 0.476 |
| 0.84 | -0.434 | 0.181 | 0.516 | 0.814 |
| 1.69 | -0.308 | 0.181 | 0.533 | 1.873 |
| 2.54 | -0.160 | 0.188 | 0.552 | 3.025 |
| 3.40 | -0.001 | 0.196 | 0.566 | 3.318 |
| 4.25 | 0.159 | 0.188 | 0.552 | 3.032 |
| 5.11 | 0.307 | 0.181 | 0.533 | 1.884 |
| 5.96 | 0.433 | 0.181 | 0.516 | 0.821 |
| 6.80 | 0.512 | 0.183 | 0.505 | 0.475 |

Hop 19 takes the ion from the site of atom 4 in cell [−1 0 0] to that of atom 4. At the highest image its neighbours are Na at 1.98, Na at 2.34, Na at 2.35, Na at 2.92, Na at 2.93, Te at 3.03 Å.

| Path (Å) | x | y | z | Energy (eV) |
| --- | --- | --- | --- | --- |
| 0.00 | -0.517 | 0.439 | 0.247 | 0.258 |
| 0.96 | -0.460 | 0.443 | 0.251 | 0.578 |
| 1.90 | -0.338 | 0.458 | 0.265 | 1.611 |
| 2.83 | -0.180 | 0.476 | 0.280 | 2.813 |
| 3.75 | -0.001 | 0.478 | 0.291 | 3.382 |
| 4.69 | 0.181 | 0.475 | 0.280 | 2.800 |
| 5.62 | 0.340 | 0.457 | 0.265 | 1.582 |
| 6.56 | 0.460 | 0.443 | 0.251 | 0.562 |
| 7.49 | 0.516 | 0.438 | 0.247 | 0.258 |

Hop 20 takes the ion from the site of atom 5 in cell [−1 0 0] to that of atom 5. At the highest image its neighbours are Sr at 2.17, Na at 2.41, Na at 2.42, F at 2.60, Na at 2.63, Na at 2.65 Å.

| Path (Å) | x | y | z | Energy (eV) |
| --- | --- | --- | --- | --- |
| 0.00 | -0.515 | 0.041 | 0.010 | 0.197 |
| 1.05 | -0.490 | 0.046 | 0.012 | 0.330 |
| 2.11 | -0.387 | 0.059 | 0.022 | 1.059 |
| 3.16 | -0.205 | 0.079 | 0.040 | 2.394 |
| 4.21 | -0.001 | 0.085 | 0.050 | 3.118 |
| 5.25 | 0.199 | 0.079 | 0.040 | 2.424 |
| 6.29 | 0.382 | 0.060 | 0.023 | 1.106 |
| 7.36 | 0.490 | 0.046 | 0.012 | 0.337 |
| 8.43 | 0.516 | 0.041 | 0.010 | 0.197 |

Hop 21 takes the ion from the site of atom 6 in cell [−1 0 0] to that of atom 6. At the highest image its neighbours are Sr at 2.24, Sr at 2.53, Sr at 2.57, Te at 3.01, Te at 3.05, F at 3.18 Å.

| Path (Å) | x | y | z | Energy (eV) |
| --- | --- | --- | --- | --- |
| 0.00 | -1.019 | 0.468 | 0.927 | 0.300 |
| 0.82 | -0.953 | 0.470 | 0.922 | 0.524 |
| 1.64 | -0.821 | 0.470 | 0.908 | 1.408 |
| 2.48 | -0.669 | 0.471 | 0.892 | 2.256 |
| 3.33 | -0.508 | 0.470 | 0.880 | 2.509 |
| 4.18 | -0.344 | 0.471 | 0.891 | 2.304 |
| 5.02 | -0.190 | 0.469 | 0.907 | 1.483 |
| 5.86 | -0.053 | 0.469 | 0.922 | 0.566 |
| 6.70 | 0.019 | 0.468 | 0.927 | 0.300 |

Hop 22 takes the ion from the site of atom 7 in cell [−1 0 0] to that of atom 7. At the highest image its neighbours are Na at 1.99, Na at 2.27, Na at 2.29, Te at 3.11, Te at 3.14, Na at 3.32 Å.

| Path (Å) | x | y | z | Energy (eV) |
| --- | --- | --- | --- | --- |
| 0.00 | -0.519 | 0.847 | 0.498 | 0.002 |
| 0.89 | -0.457 | 0.845 | 0.490 | 0.276 |
| 1.79 | -0.334 | 0.843 | 0.479 | 1.154 |
| 2.69 | -0.175 | 0.840 | 0.464 | 2.312 |
| 3.59 | -0.003 | 0.834 | 0.453 | 2.805 |
| 4.51 | 0.173 | 0.840 | 0.464 | 2.319 |
| 5.42 | 0.334 | 0.843 | 0.479 | 1.149 |
| 6.32 | 0.457 | 0.845 | 0.490 | 0.272 |
| 7.20 | 0.517 | 0.847 | 0.497 | 0.002 |

Hop 23 takes the ion from the site of atom 8 in cell [−1 0 0] to that of atom 8. At the highest image its neighbours are Na at 1.96, Na at 2.20, Na at 2.22, Te at 3.01, Na at 3.05, Na at 3.07 Å.

| Path (Å) | x | y | z | Energy (eV) |
| --- | --- | --- | --- | --- |
| 0.00 | -0.516 | 0.107 | 0.253 | 0.248 |
| 0.91 | -0.454 | 0.116 | 0.250 | 0.575 |
| 1.84 | -0.333 | 0.135 | 0.241 | 1.729 |
| 2.78 | -0.175 | 0.158 | 0.230 | 3.012 |
| 3.73 | 0.003 | 0.177 | 0.234 | 3.481 |
| 4.64 | 0.172 | 0.157 | 0.230 | 3.030 |
| 5.56 | 0.327 | 0.136 | 0.240 | 1.782 |
| 6.50 | 0.451 | 0.116 | 0.250 | 0.594 |
| 7.45 | 0.515 | 0.108 | 0.253 | 0.247 |

Hop 24 takes the ion from the site of atom 9 in cell [−1 0 0] to that of atom 9. At the highest image its neighbours are Na at 2.05, Sr at 2.29, F at 2.58, Sr at 2.77, Te at 3.06, Na at 3.32 Å.

| Path (Å) | x | y | z | Energy (eV) |
| --- | --- | --- | --- | --- |
| 0.00 | -0.510 | 0.694 | 0.005 | 0.139 |
| 1.00 | -0.428 | 0.677 | -0.008 | 0.416 |
| 2.00 | -0.300 | 0.644 | -0.038 | 1.430 |
| 3.01 | -0.170 | 0.602 | -0.063 | 1.985 |
| 4.21 | -0.035 | 0.573 | -0.065 | 1.838 |
| 5.42 | 0.061 | 0.580 | -0.063 | 1.901 |
| 6.62 | 0.221 | 0.625 | -0.038 | 1.863 |
| 7.83 | 0.389 | 0.673 | -0.008 | 0.593 |
| 9.04 | 0.509 | 0.694 | 0.005 | 0.139 |

Hop 25 takes the ion from the site of atom 10 in cell [−1 0 0] to that of atom 10. At the highest image its neighbours are Na at 2.11, Sr at 2.58, Sr at 2.59, F at 3.05, Te at 3.05, Te at 3.08 Å.

| Path (Å) | x | y | z | Energy (eV) |
| --- | --- | --- | --- | --- |
| 0.00 | -1.005 | 0.155 | 0.934 | 0.192 |
| 0.74 | -0.904 | 0.146 | 0.928 | 0.344 |
| 1.49 | -0.783 | 0.132 | 0.918 | 0.871 |
| 2.25 | -0.646 | 0.134 | 0.904 | 1.763 |
| 3.02 | -0.502 | 0.137 | 0.893 | 2.118 |
| 3.79 | -0.359 | 0.134 | 0.904 | 1.784 |
| 4.56 | -0.220 | 0.132 | 0.918 | 0.889 |
| 5.31 | -0.098 | 0.146 | 0.928 | 0.349 |
| 6.06 | 0.006 | 0.155 | 0.934 | 0.193 |

Hop 26 takes the ion from the site of atom 11 in cell [−1 0 0] to that of atom 11. At the highest image its neighbours are Na at 1.99, Na at 2.33, Na at 2.36, Na at 2.94, Na at 2.96, Te at 3.03 Å.

| Path (Å) | x | y | z | Energy (eV) |
| --- | --- | --- | --- | --- |
| 0.00 | -0.516 | 0.516 | 0.497 | 0.000 |
| 0.91 | -0.462 | 0.512 | 0.490 | 0.266 |
| 1.83 | -0.340 | 0.501 | 0.480 | 1.180 |
| 2.77 | -0.180 | 0.484 | 0.466 | 2.302 |
| 3.70 | 0.002 | 0.482 | 0.456 | 2.861 |
| 4.62 | 0.180 | 0.483 | 0.466 | 2.290 |
| 5.54 | 0.338 | 0.501 | 0.480 | 1.185 |
| 6.47 | 0.460 | 0.513 | 0.491 | 0.267 |
| 7.40 | 0.517 | 0.516 | 0.497 | 0.000 |

Hop 27 takes the ion from the site of atom 12 in cell [−1 0 0] to that of atom 12. At the highest image its neighbours are Na at 2.00, Na at 2.35, Na at 2.37, Na at 2.43, Na at 2.43, Te at 2.94 Å.

| Path (Å) | x | y | z | Energy (eV) |
| --- | --- | --- | --- | --- |
| 0.00 | -0.515 | 0.773 | 0.250 | 0.292 |
| 1.11 | -0.489 | 0.769 | 0.247 | 0.485 |
| 2.22 | -0.383 | 0.745 | 0.231 | 1.339 |
| 3.34 | -0.205 | 0.712 | 0.211 | 2.644 |
| 4.45 | 0.001 | 0.695 | 0.200 | 3.106 |
| 5.54 | 0.202 | 0.712 | 0.211 | 2.658 |
| 6.64 | 0.380 | 0.744 | 0.231 | 1.375 |
| 7.76 | 0.488 | 0.768 | 0.246 | 0.494 |
| 8.89 | 0.515 | 0.773 | 0.250 | 0.292 |

Hop 28 takes the ion from the site of atom 12 in cell [0 0 0] to that of atom 4. At the highest image its neighbours are Na at 1.97, Na at 2.20, Na at 2.20, Te at 3.10, Te at 3.11, Na at 3.42 Å.

| Path (Å) | x | y | z | Energy (eV) |
| --- | --- | --- | --- | --- |
| 0.00 | 0.499 | 0.778 | 0.249 | 0.258 |
| 0.92 | 0.525 | 0.756 | 0.248 | 0.578 |
| 1.84 | 0.591 | 0.714 | 0.245 | 1.639 |
| 2.76 | 0.668 | 0.660 | 0.244 | 2.922 |
| 3.68 | 0.722 | 0.604 | 0.247 | 3.324 |
| 4.59 | 0.671 | 0.549 | 0.250 | 2.971 |
| 5.50 | 0.595 | 0.495 | 0.249 | 1.713 |
| 6.42 | 0.528 | 0.453 | 0.248 | 0.614 |
| 7.34 | 0.499 | 0.433 | 0.247 | 0.292 |

Hop 29 takes the ion from the site of atom 12 in cell [0 −1 0] to that of atom 8. At the highest image its neighbours are Na at 1.97, Na at 2.22, Na at 2.32, Te at 3.11, Te at 3.11, Na at 3.34 Å.

| Path (Å) | x | y | z | Energy (eV) |
| --- | --- | --- | --- | --- |
| 0.00 | 0.500 | -0.232 | 0.250 | 0.249 |
| 0.93 | 0.500 | -0.210 | 0.254 | 0.576 |
| 1.87 | 0.500 | -0.165 | 0.269 | 1.657 |
| 2.81 | 0.500 | -0.105 | 0.288 | 3.026 |
| 3.75 | 0.500 | -0.041 | 0.300 | 3.527 |
| 4.67 | 0.500 | 0.014 | 0.288 | 2.978 |
| 5.58 | 0.500 | 0.061 | 0.271 | 1.634 |
| 6.49 | 0.500 | 0.096 | 0.257 | 0.594 |
| 7.40 | 0.500 | 0.112 | 0.253 | 0.291 |

Hop 30 takes the ion from the site of atom 7 in cell [0 −1 0] to that of atom 3. At the highest image its neighbours are Na at 2.00, Na at 2.34, Sr at 2.42, Te at 3.03, Te at 3.04, Na at 3.39 Å.

| Path (Å) | x | y | z | Energy (eV) |
| --- | --- | --- | --- | --- |
| 0.00 | 0.499 | -0.158 | 0.498 | 0.475 |
| 0.84 | 0.501 | -0.134 | 0.517 | 0.784 |
| 1.68 | 0.502 | -0.091 | 0.537 | 1.738 |
| 2.53 | 0.503 | -0.039 | 0.556 | 2.837 |
| 3.39 | 0.502 | 0.019 | 0.569 | 3.137 |
| 4.31 | 0.503 | 0.071 | 0.553 | 2.780 |
| 5.24 | 0.503 | 0.119 | 0.532 | 1.496 |
| 6.17 | 0.501 | 0.159 | 0.514 | 0.365 |
| 7.12 | 0.500 | 0.188 | 0.505 | 0.003 |

Hop 31 takes the ion from the site of atom 11 in cell [0 0 0] to that of atom 3. At the highest image its neighbours are Na at 2.00, Na at 2.33, Sr at 2.42, Te at 3.02, Te at 3.02, Na at 3.42 Å.

| Path (Å) | x | y | z | Energy (eV) |
| --- | --- | --- | --- | --- |
| 0.00 | 0.499 | 0.522 | 0.497 | 0.475 |
| 0.84 | 0.500 | 0.509 | 0.516 | 0.784 |
| 1.68 | 0.501 | 0.477 | 0.536 | 1.775 |
| 2.53 | 0.501 | 0.436 | 0.554 | 2.912 |
| 3.39 | 0.500 | 0.386 | 0.567 | 3.221 |
| 4.30 | 0.501 | 0.325 | 0.551 | 2.839 |
| 5.23 | 0.501 | 0.265 | 0.531 | 1.513 |
| 6.15 | 0.500 | 0.213 | 0.513 | 0.362 |
| 7.09 | 0.501 | 0.179 | 0.505 | 0.001 |

Hop 32 takes the ion from the site of atom 11 in cell [0 0 0] to that of atom 4. At the highest image its neighbours are Na at 1.96, Na at 2.20, Na at 2.26, Te at 3.06, Te at 3.11, Na at 3.35 Å.

| Path (Å) | x | y | z | Energy (eV) |
| --- | --- | --- | --- | --- |
| 0.00 | 0.500 | 0.519 | 0.505 | 0.258 |
| 0.89 | 0.505 | 0.506 | 0.484 | 0.574 |
| 1.77 | 0.520 | 0.477 | 0.455 | 1.552 |
| 2.65 | 0.529 | 0.441 | 0.418 | 2.760 |
| 3.52 | 0.516 | 0.412 | 0.377 | 3.184 |
| 4.45 | 0.528 | 0.413 | 0.333 | 2.735 |
| 5.36 | 0.517 | 0.424 | 0.293 | 1.435 |
| 6.27 | 0.505 | 0.435 | 0.261 | 0.353 |
| 7.17 | 0.500 | 0.437 | 0.243 | 0.000 |

Hop 33 takes the ion from the site of atom 8 in cell [0 0 0] to that of atom 3. At the highest image its neighbours are Na at 1.96, Na at 2.25, Na at 2.25, Te at 3.09, Te at 3.09, Na at 3.31 Å.

| Path (Å) | x | y | z | Energy (eV) |
| --- | --- | --- | --- | --- |
| 0.00 | 0.500 | 0.106 | 0.248 | 0.475 |
| 0.86 | 0.500 | 0.119 | 0.264 | 0.780 |
| 1.74 | 0.499 | 0.148 | 0.293 | 1.809 |
| 2.63 | 0.499 | 0.184 | 0.332 | 3.115 |
| 3.54 | 0.499 | 0.214 | 0.375 | 3.597 |
| 4.43 | 0.499 | 0.211 | 0.416 | 3.115 |
| 5.32 | 0.499 | 0.200 | 0.456 | 1.805 |
| 6.23 | 0.500 | 0.190 | 0.488 | 0.664 |
| 7.16 | 0.500 | 0.184 | 0.508 | 0.247 |

Hop 34 takes the ion from the site of atom 9 in cell [0 0 0] to that of atom 1. At the highest image its neighbours are Sr at 2.15, Na at 2.18, Na at 2.34, Te at 3.02, Te at 3.02, F at 3.46 Å.

| Path (Å) | x | y | z | Energy (eV) |
| --- | --- | --- | --- | --- |
| 0.00 | 0.500 | 0.701 | 0.007 | 0.150 |
| 0.93 | 0.500 | 0.678 | 0.012 | 0.395 |
| 1.86 | 0.500 | 0.635 | 0.027 | 1.464 |
| 2.80 | 0.500 | 0.585 | 0.045 | 2.753 |
| 3.72 | 0.500 | 0.530 | 0.058 | 3.091 |
| 4.66 | 0.500 | 0.472 | 0.049 | 2.785 |
| 5.60 | 0.501 | 0.411 | 0.030 | 1.670 |
| 6.56 | 0.502 | 0.360 | 0.010 | 0.380 |
| 7.52 | 0.500 | 0.340 | 0.004 | 0.139 |

Hop 35 takes the ion from the site of atom 9 in cell [0 −1 0] to that of atom 5. At the highest image its neighbours are Na at 2.01, Na at 2.30, Na at 2.55, Sr at 2.62, F at 2.71, Te at 3.08 Å.

| Path (Å) | x | y | z | Energy (eV) |
| --- | --- | --- | --- | --- |
| 0.00 | 0.499 | -0.307 | 0.008 | 0.197 |
| 0.75 | 0.516 | -0.284 | 0.011 | 0.412 |
| 1.50 | 0.547 | -0.239 | 0.018 | 1.157 |
| 2.26 | 0.594 | -0.192 | 0.022 | 1.822 |
| 3.02 | 0.639 | -0.146 | 0.018 | 2.068 |
| 3.89 | 0.581 | -0.093 | 0.016 | 1.729 |
| 4.78 | 0.517 | -0.046 | 0.012 | 0.820 |
| 5.67 | 0.501 | -0.004 | 0.006 | 0.295 |
| 6.57 | 0.500 | 0.024 | 0.005 | 0.140 |

Hop 36 takes the ion from the site of atom 6 in cell [0 0 0] to that of atom 2. At the highest image its neighbours are Na at 2.08, Sr at 3.02, Na at 3.05, Sr at 3.06, Na at 3.11, F at 3.11 Å.

| Path (Å) | x | y | z | Energy (eV) |
| --- | --- | --- | --- | --- |
| 0.00 | 0.000 | 0.481 | 0.931 | 0.398 |
| 0.82 | 0.000 | 0.509 | 0.930 | 0.480 |
| 1.65 | 0.002 | 0.549 | 0.926 | 0.840 |
| 2.46 | 0.005 | 0.596 | 0.917 | 1.715 |
| 3.25 | 0.005 | 0.646 | 0.910 | 2.328 |
| 4.01 | 0.004 | 0.696 | 0.909 | 1.806 |
| 4.75 | 0.002 | 0.746 | 0.915 | 1.024 |
| 5.49 | 0.001 | 0.792 | 0.924 | 0.512 |
| 6.24 | 0.000 | 0.823 | 0.930 | 0.300 |

A hop's forward barrier is its saddle less its start, and its backward one the saddle less its end. The last column is the furthest that any other atom ends from where it began, which is large when the hop rearranges its surroundings.

| Hop | Length (Å) | Start (eV) | Saddle (eV) | End (eV) | Forward (eV) | Back (eV) | Steps | Others move (Å) |
| --- | --- | --- | --- | --- | --- | --- | --- | --- |
| 1 | 3.32 | 0.152 | 1.121 | 0.300 | 0.969 | 0.821 | 67 | 0.63 |
| 2 | 3.36 | 0.197 | 1.219 | 0.192 | 1.022 | 1.027 | 69 | 0.63 |
| 3 | 3.43 | 0.398 | 1.669 | 0.140 | 1.271 | 1.529 | 67 | 0.64 |
| 4 | 3.64 | 0.151 | 1.731 | 0.192 | 1.580 | 1.539 | 81 | 0.71 |
| 5 | 3.80 | 0.399 | 1.676 | 0.197 | 1.276 | 1.478 | 71 | 0.51 |
| 6 | 3.90 | 0.300 | 1.682 | 0.139 | 1.382 | 1.543 | 85 | 0.68 |
| 7 | 4.42 | 0.301 | 2.250 | 0.192 | 1.948 | 2.057 | 46 | 0.41 |
| 8 | 4.47 | 0.152 | 2.648 | 0.197 | 2.496 | 2.450 | 71 | 0.58 |
| 9 | 4.52 | 0.139 | 3.118 | 0.292 | 2.979 | 2.826 | 98 | 0.78 |
| 10 | 4.54 | 0.197 | 3.584 | 0.248 | 3.387 | 3.336 | 107 | 0.58 |
| 11 | 4.55 | 0.150 | 2.827 | 0.259 | 2.677 | 2.567 | 104 | 0.40 |
| 12 | 4.58 | 0.001 | 2.759 | 0.000 | 2.758 | 2.759 | 57 | 0.37 |
| 13 | 4.61 | 0.397 | 2.541 | 0.192 | 2.143 | 2.349 | 74 | 0.58 |
| 14 | 4.62 | 0.259 | 3.434 | 0.248 | 3.175 | 3.186 | 60 | 0.38 |
| 15 | 4.63 | 0.002 | 3.153 | 0.292 | 3.151 | 2.861 | 109 | 0.44 |
| 16 | 4.63 | 0.151 | 1.661 | 0.151 | 1.511 | 1.510 | 208 | 0.55 |
| 17 | 4.63 | 0.396 | 2.556 | 0.398 | 2.159 | 2.158 | 45 | 0.52 |
| 18 | 4.63 | 0.476 | 3.318 | 0.475 | 2.842 | 2.842 | 32 | 0.35 |
| 19 | 4.63 | 0.258 | 3.382 | 0.258 | 3.123 | 3.123 | 55 | 0.40 |
| 20 | 4.63 | 0.197 | 3.118 | 0.197 | 2.921 | 2.921 | 90 | 0.52 |
| 21 | 4.63 | 0.300 | 2.509 | 0.300 | 2.209 | 2.208 | 42 | 0.50 |
| 22 | 4.63 | 0.002 | 2.805 | 0.002 | 2.803 | 2.803 | 53 | 0.44 |
| 23 | 4.63 | 0.248 | 3.481 | 0.247 | 3.234 | 3.234 | 304 | 0.39 |
| 24 | 4.63 | 0.139 | 1.985 | 0.139 | 1.846 | 1.846 | 91 | 0.72 |
| 25 | 4.63 | 0.192 | 2.118 | 0.193 | 1.926 | 1.926 | 44 | 0.47 |
| 26 | 4.63 | 0.000 | 2.861 | 0.000 | 2.860 | 2.861 | 59 | 0.42 |
| 27 | 4.63 | 0.292 | 3.106 | 0.292 | 2.814 | 2.814 | 83 | 0.39 |
| 28 | 4.64 | 0.258 | 3.324 | 0.292 | 3.066 | 3.033 | 64 | 0.40 |
| 29 | 4.64 | 0.249 | 3.527 | 0.291 | 3.278 | 3.236 | 60 | 0.40 |
| 30 | 4.65 | 0.475 | 3.137 | 0.003 | 2.662 | 3.134 | 162 | 0.38 |
| 31 | 4.67 | 0.475 | 3.221 | 0.001 | 2.746 | 3.220 | 199 | 0.39 |
| 32 | 4.67 | 0.258 | 3.184 | 0.000 | 2.926 | 3.184 | 55 | 0.46 |
| 33 | 4.70 | 0.475 | 3.597 | 0.247 | 3.122 | 3.350 | 79 | 0.41 |
| 34 | 4.71 | 0.150 | 3.091 | 0.139 | 2.941 | 2.952 | 52 | 0.73 |
| 35 | 4.72 | 0.197 | 2.068 | 0.140 | 1.871 | 1.929 | 75 | 0.74 |
| 36 | 4.86 | 0.398 | 2.328 | 0.300 | 1.930 | 2.028 | 53 | 0.54 |

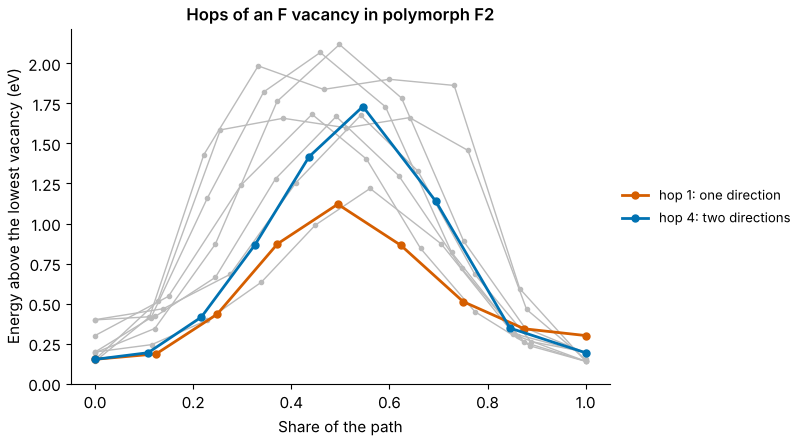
The energy along the ten lowest hops of an F vacancy in polymorph F2, with a point for each image of the band. The coloured ones are those that first open a way across the crystal.

The ends also give a vacancy's energy on each kind of site. Where the lowest and highest differ, the vacancy can relax in more than one way.

| Atoms | Lowest end (eV) | Highest end (eV) |
| --- | --- | --- |
| 11 | 0.000 | 0.001 |
| 7 | 0.001 | 0.003 |
| 9 | 0.139 | 0.140 |
| 1 | 0.150 | 0.152 |
| 10 | 0.192 | 0.193 |
| 5 | 0.197 | 0.197 |
| 8 | 0.247 | 0.249 |
| 4 | 0.258 | 0.259 |
| 12 | 0.291 | 0.292 |
| 6 | 0.300 | 0.301 |
| 2 | 0.396 | 0.399 |
| 3 | 0.475 | 0.476 |

An easy hop may only rattle a vacancy between two sites. So the hops and their copies under the symmetry were added in order of their saddles, until they joined a site to its own image in another cell. That saddle, measured from the lowest vacancy, is the barrier to crossing the crystal.

| Crosses | Barrier (eV) | Set by hop |
| --- | --- | --- |
| along [1 0 0] | 1.121 | 1 |
| within the (0 0 1) planes | 1.731 | 4 |

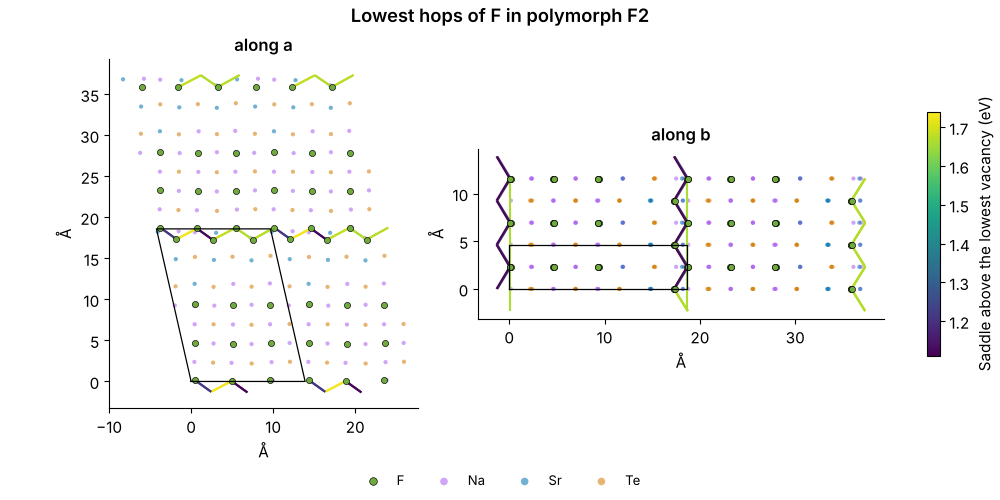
The F sites of polymorph F2 (outlined) and the hops between them whose saddles lie at most 1.73 eV above the lowest vacancy, drawn as straight lines and coloured by that height. They cross the crystal within the (0 0 1) planes. The black outline is the smallest cell (a, b, c = 4.63, 13.90, 19.07 Å; α, β, γ = 103°, 90°, 90°), whose axes needn't be the conventional cell's. Hops that overlap in projection may lie at different depths.

A vacancy's strain and charge reach its images, so the limiting hops were found again in 4×2×1 cells (432 sites, 18.5 Å wide). The largest of the changes in a hop's forward barrier, its backward barrier and its saddle's height above the band's lowest point is taken as the error, or 0.01 eV if it's less.

| Hop | The band's energies in the larger box (eV) | Forward and back there (eV) | In the first box (eV) |
| --- | --- | --- | --- |
| 1 | 0.000, 0.039, 0.284, 0.694, 0.938, 0.706, 0.305, 0.110, 0.065 | 0.938, 0.873 | 0.969, 0.821 |
| 4 | 0.000, 0.078, 0.505, 1.158, 1.592, 1.221, 0.472, 0.104, 0.038 | 1.592, 1.554 | 1.580, 1.539 |

An F vacancy crosses the crystal along [1 0 0] over 1.12 ± 0.05 eV and within the (0 0 1) planes over 1.73 ± 0.02 eV. The error is the change in the limiting hop's own barrier in a larger box,
  though a way in more directions may need an earlier row's hop too, and share its error. It leaves out any change in that hop's height above the lowest vacancy, and the potential's own error. No chain of the hops tried crosses it in the third direction.

With no vacancies put in, no diffusion of F through the framework was resolved in 40 ps at up to 1225 K.

### Diffusion of Na with vacancies

A perfect crystal this small has no vacancies, so 3 of its 144 Na ions were taken out, the first at random and the rest far from it, and the cell was given a charge of -3. That stands for a doped sample whose dopants don't trap the vacancies. Each run had the lattice of the perfect crystal at its temperature, settled for 10 ps and was followed for 120 ps. D is a sixth of the slope of the mean squared displacement, between a tenth and four tenths of the run, with an error from resampling the ions. A hop is a move of over 1.8 Å in 2 ps. A run counts if under a tenth of the other atoms ended over 2 Å from where they began, and either D is over three times its error with ten ions beyond 2 Å, or over twice its error with five beyond 6 Å.

| Time (ps) | 300 K (Å²) | 530 K (Å²) | 760 K (Å²) | 990 K (Å²) | 1220 K (Å²) |
| --- | --- | --- | --- | --- | --- |
| 0.1 | 0.153 | 0.278 | 0.416 | 0.546 | 0.690 |
| 0.2 | 0.154 | 0.298 | 0.470 | 0.656 | 0.908 |
| 0.3 | 0.141 | 0.275 | 0.432 | 0.614 | 0.900 |
| 0.6 | 0.141 | 0.282 | 0.450 | 0.633 | 0.950 |
| 1.1 | 0.165 | 0.324 | 0.497 | 0.679 | 1.019 |
| 2.0 | 0.175 | 0.361 | 0.565 | 0.751 | 1.153 |
| 3.6 | 0.193 | 0.415 | 0.654 | 0.824 | 1.363 |
| 6.6 | 0.222 | 0.519 | 0.808 | 0.948 | 1.723 |
| 12.0 | 0.267 | 0.673 | 1.051 | 1.144 | 2.314 |
| 18.0 | 0.290 | 0.771 | 1.285 | 1.368 | 2.922 |
| 24.0 | 0.314 | 0.842 | 1.539 | 1.586 | 3.484 |
| 30.0 | 0.351 | 0.890 | 1.906 | 1.625 | 4.187 |
| 36.0 | 0.382 | 0.903 | 2.266 | 1.682 | 4.871 |
| 42.0 | 0.387 | 0.904 | 2.741 | 1.712 | 5.482 |
| 48.0 | 0.391 | 0.921 | 3.144 | 1.699 | 5.998 |

The Nernst–Einstein conductivity is σ = n q² D / kT, which takes the ions to move independently. The second conductivity uses the displacement of all the ions together over 5 ps, which includes their correlations but is noisier, and counts hops that are later undone. Where under two ions went beyond 6 Å, the motion may be only local, and both are upper limits.

| T (K) | Hops | Ions beyond 2 Å | Beyond 6 Å | Other atoms moved (%) | D (cm²/s) | Principal values of D (cm²/s) | σ, independent (S/cm) | σ, together (S/cm) |
| --- | --- | --- | --- | --- | --- | --- | --- | --- |
| 300 | 27 | 2 | 0 | 0 | not resolved |  |  |  |
| 530 | 71 | 11 | 0 | 0 | at most 1.06e-7 ± 3.48e-8 | 3.18e-7, 1.47e-8, 0 | 6.97e-3 | 1.14e-1 ± 2.28e-2 |
| 760 | 130 | 16 | 5 | 0 | 9.84e-7 ± 3.56e-7 | 2.93e-6, 6.45e-8, 0 | 4.39e-2 | 1.97e-1 ± 4.51e-2 |
| 990 | 143 | 20 | 7 | 0 | 2.43e-7 ± 5.50e-8 | 6.58e-7, 5.50e-8, 1.63e-8 | 8.11e-3 | 9.22e-2 ± 2.31e-2 |
| 1220 | 255 | 81 | 12 | 0 | 1.74e-6 ± 1.92e-7 | 2.01e-6, 1.63e-6, 1.58e-6 | 4.58e-2 | 1.35e-1 ± 3.57e-2 |

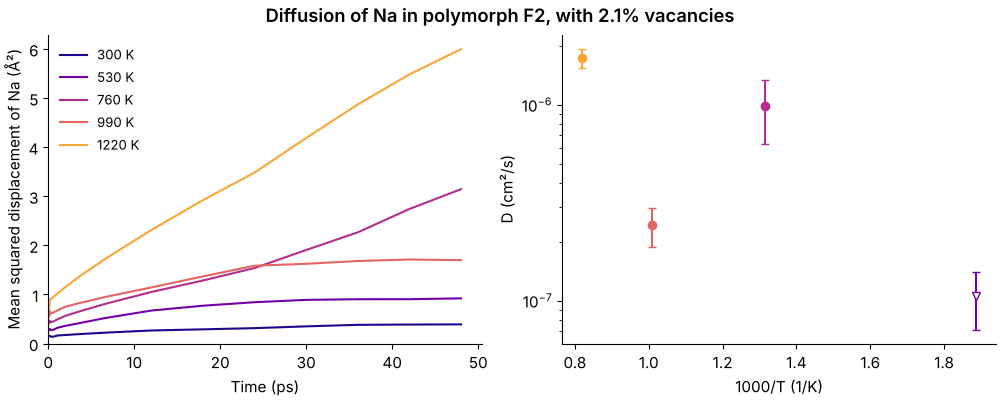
The mean squared displacement of Na in polymorph F2 with 2.1% of its sites empty, and its diffusion coefficient against inverse temperature in the runs with a resolved D and an intact framework. Open triangles are upper limits, from runs in which under two ions went 6 Å, and no line is fitted to them.

At 1220 K the slope is 0.1045 Å²/ps, so D = 0.1045/6 Å²/ps = 1.74 × 10⁻⁶ cm²/s. There n = 141/8165 Å³ = 1.73 × 10²² cm⁻³, q = e and kT = 0.1051 eV. So σ = 1.73 × 10²² × 1.602 × 10⁻¹⁹ × 1.74 × 10⁻⁶ / 0.1051 = 4.58 × 10⁻² S/cm.

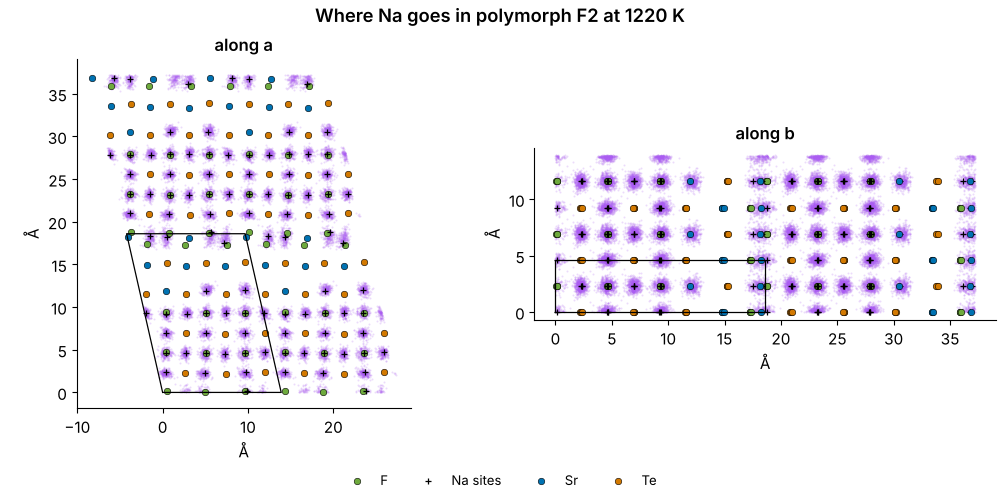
The positions that Na took in polymorph F2 at 1220 K (small dots), from 40 frames folded into one cell and repeated. Crosses are its sites at rest, and circles the other atoms.

With 3 vacancies on 144 Na sites (2.1%), Na has a D of 1.7 × 10⁻⁶ cm²/s at 1220 K, which by Nernst and Einstein is a conductivity of 4.6 × 10⁻² S/cm. The runs don't lie on one Arrhenius line, so no activation energy is given. The number of vacancies was chosen and not calculated, and an undoped crystal would usually have far fewer and conduct less.
